# Simulated properties of Cr2SnCl10, polymorph S2 (part 2 of 2)

The nominal charges in Cr2SnCl10 are Cr +3, Sn +4 and Cl -1. A structure search gave the polymorphs and their orderings their names. “The learned potential” is the interatomic potential of that search. PET-MAD and PET-OMat are open learned potentials, and are named wherever they're used. Our DFT code, like VASP, is a plane-wave DFT code. These logs supplement a report on the compound, whose other calculations supply the inputs that aren't derived here.

S2, an ordered state, as relaxed in r²SCAN+rVV10 with no U, in fractional coordinates:
C2; a 24.323, b 10.254, c 11.901, α 90.0, β 103.8, γ 90.0
Cr 4c 0.001 0.683 0.250
Cr 2b 0.000 0.848 0.500
Cr 4c 0.001 0.349 0.750
Cr 2a 0.000 0.184 0.000
Cr 2a 0.000 0.850 0.000
Cr 2b 0.000 0.181 0.500
Sn 4c 0.226 0.831 0.448
Sn 4c 0.227 0.202 0.948
Cl 4c 0.443 0.517 0.900
Cl 4c 0.057 0.515 0.351
Cl 4c 0.057 0.015 0.600
Cl 4c 0.443 0.016 0.149
Cl 4c 0.296 0.154 0.674
Cl 4c 0.193 0.796 0.611
Cl 4c 0.296 0.879 0.174
Cl 4c 0.323 0.179 0.001
Cl 4c 0.323 0.855 0.501
Cl 4c 0.312 0.519 0.643
Cl 4c 0.193 0.236 0.110
Cl 4c 0.445 0.342 0.136
Cl 4c 0.057 0.839 0.367
Cl 4c 0.055 0.189 0.364
Cl 4c 0.443 0.693 0.133
Cl 4c 0.444 0.841 0.883
Cl 4c 0.057 0.339 0.616
Cl 4c 0.056 0.691 0.617
Cl 4c 0.443 0.193 0.884
Cl 4c 0.188 0.014 0.856
Cr has 6 Cl at 2.34–2.35 Å; Sn has 4 Cl at 2.29–2.31 Å.
By those neighbours, the Cr polyhedra share edges with one another and form sheets; no two Sn share an anion. All the bonds between cations and anions together form isolated groups and sheets.

A calculation below may use another cell or other axes, or relax the structure again.

## Band edges against the vacuum of Cr₂SnCl₁₀, polymorph S2

### Set-up

The slabs are cut from polymorph S2, as DFT relaxed it. All the spins start parallel, as in the crystal's lowest order. No other order or filling of the orbitals was tried in the slabs. U is 2.3 eV on Cr, as calculated for this crystal. The crystal's cell and atoms were relaxed without U, and are kept. The slabs are those of the surface energies, with the same indices.

A crystal's levels have no zero of their own, so a slab ties them to the vacuum. A thin slab's own levels are moved by its faces and by confinement, so the crystal's edges are carried into it instead, by the potential at the cores of the atoms in its middle. The ionisation energy runs from the valence top to the vacuum, and the electron affinity from the conduction bottom. Both depend on the face, through its dipole.

### The crystal

In r²SCAN+rVV10+U on a 2×2×2 mesh, VASP printed the potential at each atom's core, and the levels at the k-points of the two edges:

```
 average (electrostatic) potential at core
       1-152.2402       2-152.2489       3-152.2404       4-152.2483       5-152.2331
       6-152.1336       7-152.2326       8-152.1115       9-152.2328      10-152.1125
      11-152.1848      12-152.1326      13-152.2390      14-152.2976      15-152.2391
      16-152.2978      17-152.2440      18-152.2318      19-152.2440      20-152.2318
      21-152.2405      22-152.2486      23-152.2402      24-152.2491      25-152.1840
      26-152.1116      27-152.2331      28-152.1337      29-152.1847      30-152.1841
      31-152.1326      32-152.1125      33-152.2975      34-152.2389      35-152.2976
      36-152.2390      37-152.2318      38-152.2440      39-152.2318      40-152.2440
      41-102.9517      42-102.9867      43-102.9516      44-102.9867      45-102.9518
      46-102.9528      47-102.9515      48-102.9530      49 -85.6191      50 -85.6185
      51 -85.6185      52 -85.6193

 spin component 1
 k-point     2 :       0.5000    0.0000    0.0000
  band No.  band energies     occupation 
    234      -0.3430      1.00000
    235      -0.3157      1.00000
    236      -0.3018      1.00000
    237       3.0230      0.00000
    238       3.0530      0.00000
    239       3.0571      0.00000

 spin component 1
 k-point     4 :       0.5000    0.5000    0.0000
  band No.  band energies     occupation 
    234      -0.3338      1.00000
    235      -0.3225      1.00000
    236      -0.3223      1.00000
    237       2.9990      0.00000
    238       2.9996      0.00000
    239       3.0185      0.00000
```

The highest filled level is −0.302 eV and the lowest empty one 2.999, on the crystal's own zero. The gap on this mesh is 3.301 eV.

### The (100) face

The slab has 52 atoms in 1 repeat of the crystal, and as cut is 9.0 Å thick. No thicker one was run in DFT.

This is VASP's electrostatic energy of an electron, averaged over planes, on the slab's own zero. Each pair is a height above the slab's middle in Å and the energy in eV.

```
−11.13 3.898; −10.63 3.898; −10.13 3.898; −9.63 3.898; −9.13 3.898; −8.63 3.899; −8.13 3.899; −7.63 3.899; −7.13 3.898; −6.63 3.891; −6.13 3.854; −5.63 3.629; −5.13 2.329; −4.63 −3.326; −4.13 −7.459; −3.63 −4.639; −3.13 −1.774; −2.63 −1.314; −2.13 −2.732; −1.63 −7.376; −1.13 −6.279; −0.63 0.581; −0.13 3.268; 0.37 3.475; 0.87 1.992; 1.37 −6.725; 1.87 −15.990; 2.37 −6.135; 2.87 −7.068; 3.37 −7.314; 3.87 −5.605; 4.37 −15.693; 4.87 −7.967; 5.37 1.735; 5.87 3.490; 6.37 3.793; 6.87 3.845; 7.37 3.854; 7.87 3.856; 8.37 3.856; 8.87 3.856; 9.37 3.856; 9.87 3.856; 10.37 3.856; 10.87 3.856; 11.37 3.856
```

The vacuum level, read 1.5 Å from the cell's edge, is 3.898 eV below the slab and 3.856 above it. It changes by 0.000 eV over the next 0.7 Å inward.

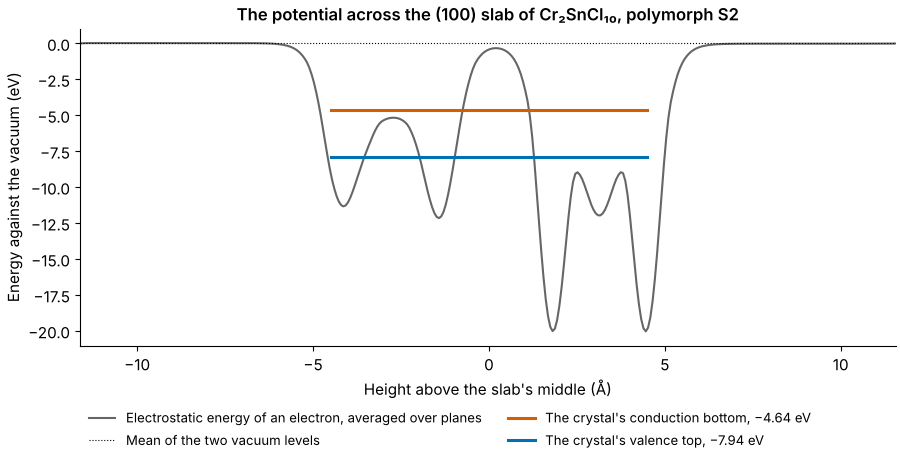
The potential across the (100) slab in r²SCAN+rVV10+U, with the crystal's band edges placed on it.

VASP printed the potential at each atom's core, and the levels at the k-points of the slab's highest filled one and its lowest empty one:

```
 average (electrostatic) potential at core
       1-155.8065       2-155.8065       3-155.8970       4-155.8970       5-155.8594
       6-155.8593       7-155.9479       8-155.9479       9-155.9627      10-155.9627
      11-155.8801      12-155.8801      13-155.9505      14-155.9505      15-155.8642
      16-155.8642      17-156.0612      18-156.0613      19-156.0086      20-156.0086
      21-156.0052      22-156.0051      23-156.0137      24-156.0137      25-156.0145
      26-156.0146      27-156.0079      28-156.0078      29-156.0129      30-156.0129
      31-156.0143      32-156.0142      33-156.0149      34-156.0149      35-156.0020
      36-156.0021      37-156.0124      38-156.0124      39-156.0149      40-156.0148
      41-106.7423      42-106.7421      43-106.7424      44-106.7424      45-106.7315
      46-106.7316      47-106.7243      48-106.7245      49 -89.3495      50 -89.3495
      51 -89.3687      52 -89.3687

 spin component 1
 k-point     2 :       0.5000    0.0000    0.0000
  band No.  band energies     occupation 
    234      -4.1178      1.00000
    235      -4.0924      1.00000
    236      -4.0876      1.00000
    237      -0.7213      0.00000
    238      -0.7191      0.00000
    239      -0.7091      0.00000

 spin component 1
 k-point     4 :       0.5000    0.5000    0.0000
  band No.  band energies     occupation 
    234      -4.1087      1.00000
    235      -4.0990      1.00000
    236      -4.0990      1.00000
    237      -0.7574      0.00000
    238      -0.7574      0.00000
    239      -0.7523      0.00000
```

The potential at each atom's core, in eV, is compared with that at the same site of the crystal. The atoms marked as inner give the shift between the two zeros, and the others show how far the face's influence reaches.

| Atom | Height (Å) | In the slab | In the crystal | Shift | Inner |
| --- | --- | --- | --- | --- | --- |
| Cl 1 | −4.50 | −155.806 | −152.112 | −3.695 |  |
| Cl 2 | −4.50 | −155.806 | −152.113 | −3.694 |  |
| Cl 3 | −4.29 | −155.897 | −152.185 | −3.712 |  |
| Cl 4 | −4.29 | −155.897 | −152.184 | −3.713 |  |
| Cl 5 | −4.15 | −155.859 | −152.133 | −3.727 |  |
| Cl 6 | −4.15 | −155.859 | −152.134 | −3.726 |  |
| Cl 7 | −3.74 | −155.948 | −152.233 | −3.715 |  |
| Cl 8 | −3.74 | −155.948 | −152.233 | −3.715 |  |
| Sn 49 | −3.31 | −89.350 | −85.619 | −3.730 |  |
| Sn 50 | −3.31 | −89.350 | −85.618 | −3.731 |  |
| Sn 51 | −2.21 | −89.369 | −85.618 | −3.750 | yes |
| Sn 52 | −2.21 | −89.369 | −85.619 | −3.749 | yes |
| Cl 9 | −1.68 | −155.963 | −152.233 | −3.730 | yes |
| Cl 10 | −1.68 | −155.963 | −152.233 | −3.730 | yes |
| Cl 11 | −1.43 | −155.880 | −152.134 | −3.746 | yes |
| Cl 12 | −1.43 | −155.880 | −152.133 | −3.748 | yes |
| Cl 13 | −1.30 | −155.951 | −152.184 | −3.766 | yes |
| Cl 14 | −1.30 | −155.951 | −152.185 | −3.766 | yes |
| Cl 15 | −1.04 | −155.864 | −152.113 | −3.752 | yes |
| Cl 16 | −1.04 | −155.864 | −152.112 | −3.753 | yes |
| Cl 17 | 1.78 | −156.061 | −152.298 | −3.764 | yes |
| Cl 18 | 1.78 | −156.061 | −152.298 | −3.763 | yes |
| Cl 19 | 1.78 | −156.009 | −152.240 | −3.768 | yes |
| Cl 20 | 1.78 | −156.009 | −152.240 | −3.768 | yes |
| Cl 21 | 1.79 | −156.005 | −152.232 | −3.773 | yes |
| Cl 22 | 1.79 | −156.005 | −152.232 | −3.773 | yes |
| Cl 23 | 1.79 | −156.014 | −152.248 | −3.765 | yes |
| Cl 24 | 1.79 | −156.014 | −152.249 | −3.765 | yes |
| Cl 25 | 1.81 | −156.014 | −152.244 | −3.770 | yes |
| Cl 26 | 1.81 | −156.015 | −152.244 | −3.771 | yes |
| Cl 27 | 1.83 | −156.008 | −152.239 | −3.769 | yes |
| Cl 28 | 1.83 | −156.008 | −152.239 | −3.769 | yes |
| Cr 41 | 3.13 | −106.742 | −102.951 | −3.791 |  |
| Cr 42 | 3.13 | −106.742 | −102.952 | −3.790 |  |
| Cr 43 | 3.13 | −106.742 | −102.987 | −3.756 |  |
| Cr 44 | 3.13 | −106.742 | −102.987 | −3.756 |  |
| Cr 45 | 3.14 | −106.731 | −102.953 | −3.779 |  |
| Cr 46 | 3.14 | −106.732 | −102.953 | −3.779 |  |
| Cr 47 | 3.15 | −106.724 | −102.952 | −3.773 |  |
| Cr 48 | 3.15 | −106.725 | −102.952 | −3.773 |  |
| Cl 29 | 4.46 | −156.013 | −152.239 | −3.774 |  |
| Cl 30 | 4.46 | −156.013 | −152.239 | −3.774 |  |
| Cl 31 | 4.47 | −156.014 | −152.244 | −3.770 |  |
| Cl 32 | 4.47 | −156.014 | −152.244 | −3.770 |  |
| Cl 37 | 4.48 | −156.012 | −152.240 | −3.772 |  |
| Cl 38 | 4.48 | −156.012 | −152.240 | −3.772 |  |
| Cl 33 | 4.48 | −156.015 | −152.249 | −3.766 |  |
| Cl 34 | 4.48 | −156.015 | −152.249 | −3.766 |  |
| Cl 35 | 4.48 | −156.002 | −152.232 | −3.770 |  |
| Cl 36 | 4.48 | −156.002 | −152.232 | −3.770 |  |
| Cl 39 | 4.49 | −156.015 | −152.298 | −3.717 |  |
| Cl 40 | 4.49 | −156.015 | −152.298 | −3.717 |  |

The 22 inner atoms' mean shift is −3.759 eV, with a scatter of 0.008 about a slope that, if it went on, would drop 0.03 eV from the middle to a side.

So the crystal's valence top lies at −0.302 + (−3.759) = −4.061 eV on the slab's zero. The ionisation energy is 3.877 − (−4.061) = 7.938 eV, as the mean of 7.96 below and 7.92 above. The electron affinity is that less the gap, 7.938 − 3.301 = 4.637 eV.

To test the mesh, the slab's starting geometry is run on 2×2×1 and on 3×3×1. The cores' potentials and the planar averages, on each in turn:

```
 average (electrostatic) potential at core
       1-155.8017       2-155.8017       3-155.8920       4-155.8920       5-155.8523
       6-155.8523       7-155.9376       8-155.9376       9-155.9788      10-155.9788
      11-155.8841      12-155.8841      13-155.9475      14-155.9475      15-155.8786
      16-155.8786      17-156.0660      18-156.0660      19-156.0135      20-156.0135
      21-156.0157      22-156.0157      23-156.0224      24-156.0224      25-156.0178
      26-156.0178      27-156.0167      28-156.0167      29-156.0094      30-156.0095
      31-156.0110      32-156.0109      33-156.0128      34-156.0128      35-156.0001
      36-156.0001      37-156.0096      38-156.0096      39-156.0077      40-156.0077
      41-106.7495      42-106.7494      43-106.7506      44-106.7505      45-106.7402
      46-106.7403      47-106.7305      48-106.7306      49 -89.3539      50 -89.3539
      51 -89.3730      52 -89.3730

−10.13 3.898; −8.63 3.899; −7.13 3.900; −5.63 3.636; −4.13 −8.048; −2.63 −1.250; −1.13 −6.284; 0.37 3.469; 1.87 −15.994; 3.37 −7.308; 4.87 −8.174; 6.37 3.794; 7.87 3.859; 9.37 3.860; 10.87 3.861

 average (electrostatic) potential at core
       1-155.8109       2-155.8109       3-155.9062       4-155.9062       5-155.8664
       6-155.8663       7-155.9511       8-155.9511       9-155.9862      10-155.9862
      11-155.8904      12-155.8903      13-155.9538      14-155.9537      15-155.8889
      16-155.8889      17-156.0491      18-156.0491      19-155.9962      20-155.9962
      21-155.9989      22-155.9988      23-156.0055      24-156.0056      25-156.0006
      26-156.0006      27-156.0001      28-156.0001      29-155.9944      30-155.9944
      31-155.9958      32-155.9958      33-155.9977      34-155.9977      35-155.9850
      36-155.9850      37-155.9943      38-155.9943      39-155.9926      40-155.9926
      41-106.7341      42-106.7340      43-106.7348      44-106.7346      45-106.7246
      46-106.7246      47-106.7149      48-106.7150      49 -89.3683      50 -89.3683
      51 -89.3816      52 -89.3816

−10.13 3.877; −8.63 3.878; −7.13 3.881; −5.63 3.624; −4.13 −8.055; −2.63 −1.255; −1.13 −6.287; 0.37 3.474; 1.87 −15.986; 3.37 −7.299; 4.87 −8.164; 6.37 3.807; 7.87 3.876; 9.37 3.879; 10.87 3.879
```

The vacuum level less the inner cores' mean is 3.879 − (−149.929) = 153.808 eV on the first, and 3.878 − (−149.923) = 153.801 on the second.

At each point of the relaxation the driver returned the mean vacuum level and the held cores' mean potential, in eV.

| Point | Vacuum | Cores | Difference |
| --- | --- | --- | --- |
| 1 | 3.879 | −149.929 | 153.808 |
| 2 | 3.877 | −149.922 | 153.799 |

For both energies the error in eV is 0.008 for the inner cores' scatter, 0.026 for the field inside, 0.009 for the last step of the relaxation and 0.007 for the mesh, which combine as √(0.008² + 0.026² + 0.009² + 0.007²) = 0.029. The slab's highest filled level lies 0.03 eV below the crystal's valence top. Within the atoms' spheres it is 52% Cr d and 48% Cl p, with 74% on the 62% of the atoms that lie within 2.5 Å of the outermost. The slab's lowest empty level lies 0.00 eV above the crystal's conduction bottom. Within the atoms' spheres it is 81% Cr d and 17% Cl p, with 91% on the 62% of the atoms that lie within 2.5 Å of the outermost.

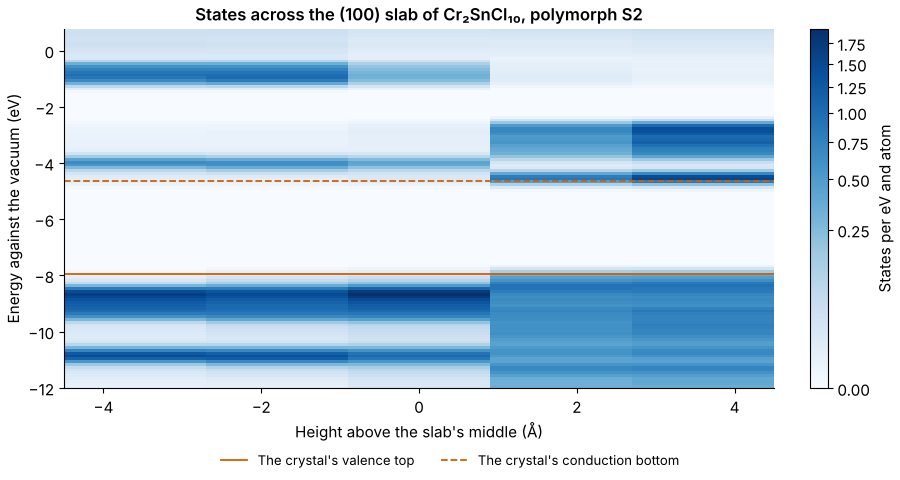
The density of states in slices across the (100) slab in r²SCAN+rVV10+U, counting only what lies within the atoms' spheres, with each atom shared between its two nearest slices. It comes from a 2×2×1 mesh with each level broadened by a Gaussian of 0.1 eV, so edges are blurred and a wide band can show false dips. The colour scale is stretched at its low end, so that faint states show.

These are the states per eV and atom near the edges, by slices of height in Å. Energies are in eV from the crystal's valence top.

| Energy | −4.5 to −2.7 | −2.7 to −0.9 | −0.9 to 0.9 | 0.9 to 2.7 | 2.7 to 4.5 |
| --- | --- | --- | --- | --- | --- |
| −2.43 | 0.027 | 0.031 | 0.049 | 0.445 | 0.495 |
| −2.23 | 0.012 | 0.022 | 0.039 | 0.555 | 0.638 |
| −2.03 | 0.015 | 0.033 | 0.055 | 0.595 | 0.719 |
| −1.83 | 0.026 | 0.066 | 0.096 | 0.604 | 0.787 |
| −1.63 | 0.274 | 0.396 | 0.456 | 0.637 | 0.746 |
| −1.43 | 0.849 | 0.858 | 0.894 | 0.667 | 0.781 |
| −1.23 | 1.108 | 1.014 | 1.129 | 0.669 | 0.760 |
| −1.03 | 1.241 | 1.122 | 1.312 | 0.632 | 0.650 |
| −0.83 | 1.536 | 1.367 | 1.763 | 0.627 | 0.654 |
| −0.63 | 1.462 | 1.314 | 1.734 | 0.814 | 0.842 |
| −0.43 | 0.283 | 0.355 | 0.508 | 0.913 | 0.928 |
| −0.23 | 0.018 | 0.059 | 0.099 | 0.573 | 0.622 |
| −0.03 | 0.002 | 0.010 | 0.024 | 0.332 | 0.368 |
| 0.17 | 0.000 | 0.000 | 0.001 | 0.024 | 0.027 |
| 0.37 | 0.000 | 0.000 | 0.000 | 0.000 | 0.000 |
| 0.57 | 0.000 | 0.000 | 0.000 | 0.000 | 0.000 |
| 0.77 | 0.000 | 0.000 | 0.000 | 0.000 | 0.000 |
| 0.97 | 0.000 | 0.000 | 0.000 | 0.000 | 0.000 |
| 1.97 | 0.000 | 0.000 | 0.000 | 0.000 | 0.000 |
| 2.17 | 0.000 | 0.000 | 0.000 | 0.000 | 0.000 |
| 2.37 | 0.000 | 0.000 | 0.000 | 0.000 | 0.000 |
| 2.57 | 0.000 | 0.000 | 0.000 | 0.000 | 0.000 |
| 2.77 | 0.000 | 0.000 | 0.000 | 0.000 | 0.000 |
| 2.97 | 0.000 | 0.000 | 0.000 | 0.000 | 0.001 |
| 3.17 | 0.002 | 0.001 | 0.002 | 0.117 | 0.211 |
| 3.37 | 0.008 | 0.007 | 0.015 | 0.864 | 1.557 |
| 3.57 | 0.026 | 0.043 | 0.028 | 0.392 | 0.696 |
| 3.77 | 0.265 | 0.361 | 0.213 | 0.015 | 0.025 |
| 3.97 | 0.650 | 0.616 | 0.421 | 0.027 | 0.051 |
| 4.17 | 0.148 | 0.117 | 0.089 | 0.202 | 0.421 |
| 4.37 | 0.006 | 0.005 | 0.006 | 0.374 | 0.781 |
| 4.57 | 0.003 | 0.003 | 0.005 | 0.465 | 0.954 |
| 4.77 | 0.003 | 0.003 | 0.006 | 0.534 | 1.083 |
| 4.97 | 0.002 | 0.003 | 0.007 | 0.619 | 1.235 |
| 5.17 | 0.002 | 0.002 | 0.005 | 0.709 | 1.421 |
| 5.37 | 0.000 | 0.000 | 0.001 | 0.184 | 0.374 |
| 5.57 | 0.000 | 0.000 | 0.000 | 0.002 | 0.004 |
| 5.77 | 0.000 | 0.000 | 0.000 | 0.000 | 0.000 |

### The (2 0 −1) face

The slab has 52 atoms in 1 repeat of the crystal, and as cut is 9.3 Å thick. No thicker one was run in DFT.

This is VASP's electrostatic energy of an electron, averaged over planes, on the slab's own zero. Each pair is a height above the slab's middle in Å and the energy in eV.

```
−11.31 3.037; −10.81 3.037; −10.31 3.037; −9.81 3.037; −9.31 3.037; −8.81 3.037; −8.31 3.037; −7.81 3.037; −7.31 3.037; −6.81 3.036; −6.31 3.028; −5.81 2.981; −5.31 2.711; −4.81 1.703; −4.31 1.271; −3.81 −0.776; −3.31 −4.732; −2.81 −9.289; −2.31 −7.517; −1.81 −2.450; −1.31 −0.590; −0.81 −2.178; −0.31 −8.456; 0.19 −5.476; 0.69 −0.856; 1.19 −1.329; 1.69 −6.119; 2.19 −11.987; 2.69 −5.933; 3.19 −1.016; 3.69 −0.500; 4.19 −3.612; 4.69 −6.029; 5.19 −1.920; 5.69 1.872; 6.19 2.804; 6.69 2.983; 7.19 3.015; 7.69 3.022; 8.19 3.023; 8.69 3.023; 9.19 3.023; 9.69 3.023; 10.19 3.023; 10.69 3.023; 11.19 3.023
```

The vacuum level, read 1.5 Å from the cell's edge, is 3.037 eV below the slab and 3.023 above it. It changes by 0.000 eV over the next 0.7 Å inward.

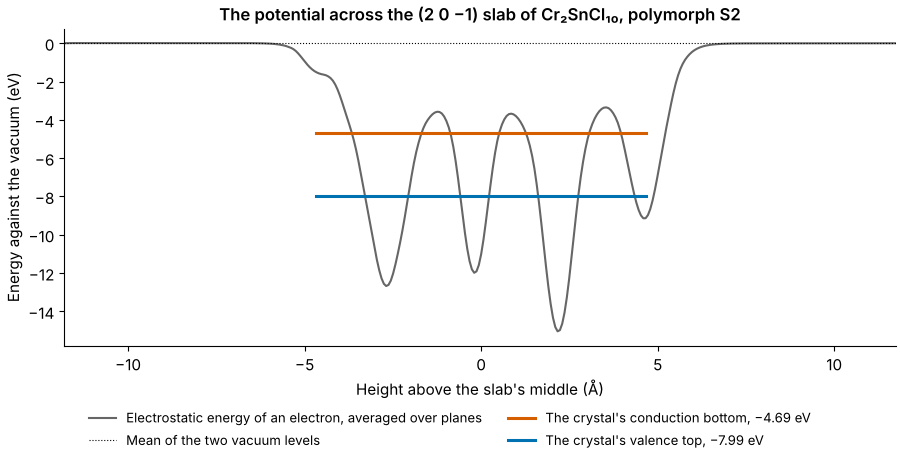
The potential across the (2 0 −1) slab in r²SCAN+rVV10+U, with the crystal's band edges placed on it.

VASP printed the potential at each atom's core, and the levels at the k-points of the slab's highest filled one and its lowest empty one:

```
 average (electrostatic) potential at core
       1-156.6008       2-156.6543       3-156.7020       4-156.7141       5-156.8537
       6-155.6896       7-155.6776       8-156.8513       9-156.8515      10-156.9212
      11-156.6603      12-156.6772      13-156.6606      14-156.6809      15-156.9998
      16-157.2063      17-157.2510      18-156.9918      19-156.9741      20-156.9165
      21-156.6098      22-156.5357      23-156.6794      24-156.5892      25-156.9293
      26-156.9886      27-156.9813      28-157.1996      29-157.2121      30-157.0226
      31-156.6810      32-156.6570      33-156.5948      34-156.5223      35-156.9516
      36-156.8850      37-156.8938      38-155.7039      39-155.7156      40-156.8739
      41-107.5210      42-107.5042      43-107.7186      44-107.7248      45-107.7605
      46-107.7484      47-107.5106      48-107.5179      49 -90.1557      50 -90.1102
      51 -90.0464      52 -90.0887

 spin component 1
 k-point     3 :       0.0000    0.5000    0.0000
  band No.  band energies     occupation 
    234      -4.5881      1.00000
    235      -4.3280      1.00000
    236      -4.3066      1.00000
    237      -2.3144      0.00000
    238      -2.3007      0.00000
    239      -2.2232      0.00000

 spin component 1
 k-point     4 :       0.5000    0.5000    0.0000
  band No.  band energies     occupation 
    234      -4.5225      1.00000
    235      -4.3657      1.00000
    236      -4.3458      1.00000
    237      -2.3281      0.00000
    238      -2.3213      0.00000
    239      -2.2026      0.00000
```

The potential at each atom's core, in eV, is compared with that at the same site of the crystal. The atoms marked as inner give the shift between the two zeros, and the others show how far the face's influence reaches.

| Atom | Height (Å) | In the slab | In the crystal | Shift | Inner |
| --- | --- | --- | --- | --- | --- |
| Cl 1 | −4.67 | −156.601 | −152.134 | −4.467 |  |
| Cl 2 | −3.76 | −156.654 | −152.113 | −4.542 |  |
| Cl 3 | −3.55 | −156.702 | −152.233 | −4.469 |  |
| Cl 6 | −3.05 | −155.690 | −152.244 | −3.446 |  |
| Cl 7 | −3.01 | −155.678 | −152.232 | −3.446 |  |
| Cl 4 | −2.95 | −156.714 | −152.185 | −4.529 |  |
| Cl 5 | −2.90 | −156.854 | −152.240 | −4.614 |  |
| Sn 49 | −2.68 | −90.156 | −85.619 | −4.537 |  |
| Cl 8 | −2.54 | −156.851 | −152.232 | −4.620 |  |
| Cl 10 | −2.52 | −156.921 | −152.240 | −4.681 |  |
| Cl 9 | −2.52 | −156.851 | −152.244 | −4.607 |  |
| Cr 42 | −2.49 | −107.504 | −102.953 | −4.551 |  |
| Cr 41 | −2.49 | −107.521 | −102.987 | −4.534 |  |
| Sn 50 | −2.46 | −90.110 | −85.619 | −4.491 |  |
| Cl 11 | −2.23 | −156.660 | −152.185 | −4.476 |  |
| Cl 12 | −1.78 | −156.677 | −152.233 | −4.444 | yes |
| Cl 13 | −1.18 | −156.661 | −152.113 | −4.548 | yes |
| Cl 14 | −0.43 | −156.681 | −152.134 | −4.547 | yes |
| Cl 15 | −0.30 | −157.000 | −152.249 | −4.751 | yes |
| Cl 16 | −0.22 | −157.206 | −152.239 | −4.967 | yes |
| Cl 17 | −0.20 | −157.251 | −152.298 | −4.953 | yes |
| Cr 43 | −0.19 | −107.719 | −102.952 | −4.767 | yes |
| Cr 44 | −0.17 | −107.725 | −102.951 | −4.773 | yes |
| Cl 18 | −0.16 | −156.992 | −152.298 | −4.694 | yes |
| Cl 19 | −0.15 | −156.974 | −152.239 | −4.735 | yes |
| Cl 20 | −0.06 | −156.917 | −152.248 | −4.668 | yes |
| Cl 21 | 0.06 | −156.610 | −152.133 | −4.477 | yes |
| Cl 22 | 0.81 | −156.536 | −152.112 | −4.424 | yes |
| Cl 23 | 1.41 | −156.679 | −152.233 | −4.447 | yes |
| Cl 24 | 1.98 | −156.589 | −152.184 | −4.405 |  |
| Cl 25 | 2.06 | −156.929 | −152.240 | −4.689 |  |
| Sn 51 | 2.14 | −90.046 | −85.618 | −4.428 |  |
| Cl 26 | 2.15 | −156.989 | −152.244 | −4.745 |  |
| Cl 27 | 2.17 | −156.981 | −152.232 | −4.750 |  |
| Cl 28 | 2.18 | −157.200 | −152.232 | −4.968 |  |
| Cr 45 | 2.19 | −107.760 | −102.987 | −4.774 |  |
| Cr 46 | 2.19 | −107.748 | −102.953 | −4.795 |  |
| Cl 29 | 2.20 | −157.212 | −152.244 | −4.968 |  |
| Sn 52 | 2.24 | −90.089 | −85.618 | −4.470 |  |
| Cl 30 | 2.34 | −157.023 | −152.240 | −4.782 |  |
| Cl 31 | 2.37 | −156.681 | −152.184 | −4.497 |  |
| Cl 32 | 2.91 | −156.657 | −152.233 | −4.424 |  |
| Cl 33 | 3.61 | −156.595 | −152.112 | −4.483 |  |
| Cl 34 | 4.31 | −156.522 | −152.133 | −4.390 |  |
| Cr 47 | 4.45 | −107.511 | −102.952 | −4.559 |  |
| Cr 48 | 4.48 | −107.518 | −102.952 | −4.566 |  |
| Cl 37 | 4.53 | −156.894 | −152.298 | −4.596 |  |
| Cl 36 | 4.53 | −156.885 | −152.239 | −4.646 |  |
| Cl 35 | 4.54 | −156.952 | −152.249 | −4.703 |  |
| Cl 40 | 4.87 | −156.874 | −152.249 | −4.625 |  |
| Cl 38 | 4.96 | −155.704 | −152.298 | −3.406 |  |
| Cl 39 | 5.08 | −155.716 | −152.239 | −3.477 |  |

The 14 inner atoms' mean shift is −4.657 eV, with a scatter of 0.174 about a slope that, if it went on, would drop 0.10 eV from the middle to a side.

So the crystal's valence top lies at −0.302 + (−4.657) = −4.959 eV on the slab's zero. The ionisation energy is 3.030 − (−4.959) = 7.989 eV, as the mean of 8.00 below and 7.98 above. The electron affinity is that less the gap, 7.989 − 3.301 = 4.688 eV.

At each point of the relaxation the driver returned the mean vacuum level and the held cores' mean potential, in eV.

| Point | Vacuum | Cores | Difference |
| --- | --- | --- | --- |
| 1 | 3.034 | −149.841 | 152.875 |
| 2 | 3.030 | −149.830 | 152.860 |

For both energies the error in eV is 0.174 for the inner cores' scatter, 0.103 for the field inside, 0.015 for the last step of the relaxation and 0.007 for the mesh, which combine as √(0.174² + 0.103² + 0.015² + 0.007²) = 0.203, with the mesh's taken from (100). The slab's highest filled level lies 0.65 eV above the crystal's valence top. Within the atoms' spheres it is 76% Cl p and 24% Cr d, with 99% on the 50% of the atoms that lie within 2.5 Å of the outermost. The slab's lowest empty level lies 0.67 eV below the crystal's conduction bottom. Within the atoms' spheres it is 84% Cr d and 14% Cl p, with 90% on the 50% of the atoms that lie within 2.5 Å of the outermost.

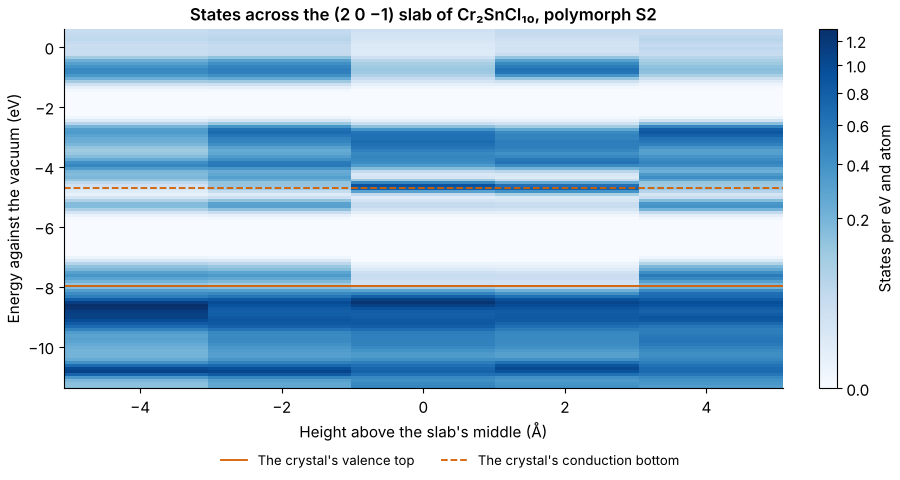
The density of states in slices across the (2 0 −1) slab in r²SCAN+rVV10+U, counting only what lies within the atoms' spheres, with each atom shared between its two nearest slices. It comes from a 2×2×1 mesh with each level broadened by a Gaussian of 0.1 eV, so edges are blurred and a wide band can show false dips. The colour scale is stretched at its low end, so that faint states show.

These are the states per eV and atom near the edges, by slices of height in Å. Energies are in eV from the crystal's valence top.

| Energy | −5.1 to −3.0 | −3.0 to −1.0 | −1.0 to 1.0 | 1.0 to 3.0 | 3.0 to 5.1 |
| --- | --- | --- | --- | --- | --- |
| −2.35 | 0.205 | 0.320 | 0.345 | 0.305 | 0.426 |
| −2.15 | 0.207 | 0.333 | 0.394 | 0.345 | 0.446 |
| −1.95 | 0.254 | 0.406 | 0.505 | 0.438 | 0.569 |
| −1.75 | 0.300 | 0.451 | 0.521 | 0.452 | 0.590 |
| −1.55 | 0.339 | 0.474 | 0.548 | 0.472 | 0.534 |
| −1.35 | 0.691 | 0.773 | 0.799 | 0.652 | 0.591 |
| −1.15 | 0.985 | 0.875 | 0.846 | 0.828 | 0.845 |
| −0.95 | 1.105 | 0.805 | 0.786 | 0.834 | 0.822 |
| −0.75 | 1.260 | 0.827 | 0.916 | 0.874 | 0.800 |
| −0.55 | 1.123 | 0.978 | 1.221 | 1.045 | 0.946 |
| −0.35 | 0.533 | 0.598 | 0.774 | 0.635 | 0.694 |
| −0.15 | 0.321 | 0.315 | 0.293 | 0.217 | 0.445 |
| 0.05 | 0.135 | 0.112 | 0.025 | 0.020 | 0.196 |
| 0.25 | 0.292 | 0.270 | 0.033 | 0.031 | 0.469 |
| 0.45 | 0.300 | 0.281 | 0.027 | 0.021 | 0.417 |
| 0.65 | 0.139 | 0.121 | 0.003 | 0.003 | 0.184 |
| 0.85 | 0.013 | 0.011 | 0.000 | 0.000 | 0.011 |
| 1.85 | 0.000 | 0.000 | 0.000 | 0.000 | 0.000 |
| 2.05 | 0.000 | 0.000 | 0.000 | 0.000 | 0.000 |
| 2.25 | 0.000 | 0.000 | 0.000 | 0.000 | 0.000 |
| 2.45 | 0.017 | 0.031 | 0.004 | 0.004 | 0.046 |
| 2.65 | 0.166 | 0.301 | 0.041 | 0.036 | 0.393 |
| 2.85 | 0.076 | 0.138 | 0.019 | 0.016 | 0.168 |
| 3.05 | 0.002 | 0.008 | 0.046 | 0.088 | 0.016 |
| 3.25 | 0.019 | 0.106 | 0.788 | 0.751 | 0.124 |
| 3.45 | 0.052 | 0.135 | 0.475 | 0.251 | 0.127 |
| 3.65 | 0.187 | 0.319 | 0.016 | 0.009 | 0.427 |
| 3.85 | 0.192 | 0.240 | 0.046 | 0.058 | 0.225 |
| 4.05 | 0.482 | 0.577 | 0.338 | 0.460 | 0.436 |
| 4.25 | 0.252 | 0.417 | 0.474 | 0.576 | 0.435 |
| 4.45 | 0.124 | 0.274 | 0.460 | 0.409 | 0.316 |
| 4.65 | 0.134 | 0.307 | 0.602 | 0.529 | 0.385 |
| 4.85 | 0.229 | 0.492 | 0.695 | 0.543 | 0.594 |
| 5.05 | 0.296 | 0.606 | 0.641 | 0.507 | 0.761 |
| 5.25 | 0.329 | 0.640 | 0.383 | 0.264 | 0.804 |
| 5.45 | 0.063 | 0.120 | 0.032 | 0.023 | 0.158 |
| 5.65 | 0.000 | 0.001 | 0.000 | 0.000 | 0.001 |

### The (110) face

The slab has 52 atoms in 1 repeat of the crystal, and as cut is 9.1 Å thick. No thicker one was run in DFT.

This is VASP's electrostatic energy of an electron, averaged over planes, on the slab's own zero. Each pair is a height above the slab's middle in Å and the energy in eV.

```
−11.20 3.136; −10.70 3.136; −10.20 3.136; −9.70 3.136; −9.20 3.136; −8.70 3.136; −8.20 3.136; −7.70 3.136; −7.20 3.133; −6.70 3.117; −6.20 3.029; −5.70 2.540; −5.20 0.255; −4.70 −2.914; −4.20 −2.711; −3.70 −2.657; −3.20 −2.470; −2.70 −3.650; −2.20 −4.864; −1.70 −6.228; −1.20 −5.485; −0.70 −4.229; −0.20 −3.906; 0.30 −4.047; 0.80 −4.300; 1.30 −5.961; 1.80 −6.008; 2.30 −4.734; 2.80 −3.165; 3.30 −2.607; 3.80 −2.522; 4.30 −3.123; 4.80 −2.229; 5.30 0.952; 5.80 2.679; 6.30 3.054; 6.80 3.122; 7.30 3.134; 7.80 3.136; 8.30 3.136; 8.80 3.136; 9.30 3.136; 9.80 3.136; 10.30 3.136; 10.80 3.136; 11.30 3.136
```

The vacuum level, read 1.5 Å from the cell's edge, is 3.136 eV below the slab and 3.136 above it. It changes by 0.000 eV over the next 0.7 Å inward.

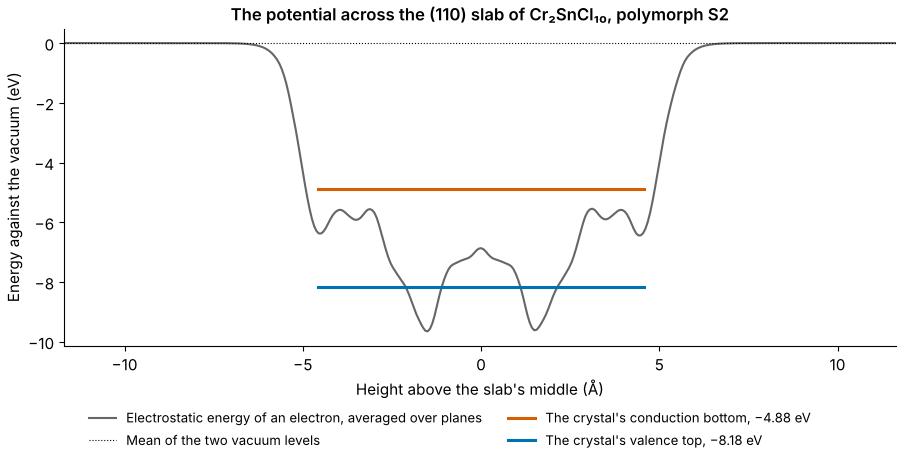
The potential across the (110) slab in r²SCAN+rVV10+U, with the crystal's band edges placed on it.

VASP printed the potential at each atom's core, and the levels at the k-points of the slab's highest filled one and its lowest empty one:

```
 average (electrostatic) potential at core
       1-156.6951       2-155.7715       3-155.7627       4-156.7224       5-156.7258
       6-156.9695       7-156.9536       8-156.9944       9-156.9959      10-157.0049
      11-157.0020      12-156.7539      13-156.7510      14-156.6929      15-156.7778
      16-157.3436      17-157.2890      18-157.0855      19-157.0793      20-156.7398
      21-156.7397      22-157.0790      23-157.0862      24-157.2865      25-157.3445
      26-156.7704      27-156.6922      28-156.7505      29-156.7543      30-157.0000
      31-157.0050      32-156.9984      33-156.9930      34-156.9543      35-156.9690
      36-156.7265      37-156.7310      38-155.7589      39-155.7727      40-156.6963
      41-107.5836      42-107.6082      43-107.8070      44-107.7911      45-107.7904
      46-107.8069      47-107.6091      48-107.5828      49 -90.1873      50 -90.2015
      51 -90.2028      52 -90.1909

 spin component 1
 k-point     4 :       0.5000    0.5000    0.0000
  band No.  band energies     occupation 
    234      -4.5700      1.00000
    235      -4.5534      1.00000
    236      -4.5520      1.00000
    237      -2.3468      0.00000
    238      -2.3404      0.00000
    239      -2.3155      0.00000

 spin component 1
 k-point     1 :       0.0000    0.0000    0.0000
  band No.  band energies     occupation 
    234      -4.5864      1.00000
    235      -4.5693      1.00000
    236      -4.5627      1.00000
    237      -2.3525      0.00000
    238      -2.3356      0.00000
    239      -2.3172      0.00000
```

The potential at each atom's core, in eV, is compared with that at the same site of the crystal. The atoms marked as inner give the shift between the two zeros, and the others show how far the face's influence reaches.

| Atom | Height (Å) | In the slab | In the crystal | Shift | Inner |
| --- | --- | --- | --- | --- | --- |
| Cl 5 | −5.00 | −156.726 | −152.134 | −4.592 |  |
| Cl 4 | −4.83 | −156.722 | −152.233 | −4.490 |  |
| Cl 2 | −4.54 | −155.772 | −152.249 | −3.523 |  |
| Cl 3 | −4.53 | −155.763 | −152.249 | −3.514 |  |
| Cl 1 | −4.29 | −156.695 | −152.113 | −4.583 |  |
| Sn 49 | −3.99 | −90.187 | −85.619 | −4.568 |  |
| Cl 6 | −3.59 | −156.970 | −152.244 | −4.726 |  |
| Cl 7 | −3.58 | −156.954 | −152.232 | −4.722 |  |
| Cr 41 | −3.12 | −107.584 | −102.952 | −4.632 |  |
| Cr 42 | −3.10 | −107.608 | −102.952 | −4.656 |  |
| Cl 8 | −2.60 | −156.994 | −152.244 | −4.750 |  |
| Cl 9 | −2.56 | −156.996 | −152.232 | −4.764 |  |
| Cl 10 | −2.30 | −157.005 | −152.298 | −4.707 |  |
| Cl 11 | −2.27 | −157.002 | −152.239 | −4.763 |  |
| Cl 12 | −1.79 | −156.754 | −152.184 | −4.570 | yes |
| Cl 13 | −1.74 | −156.751 | −152.185 | −4.566 | yes |
| Cr 43 | −1.59 | −107.807 | −102.987 | −4.820 | yes |
| Cr 44 | −1.57 | −107.791 | −102.953 | −4.838 | yes |
| Cl 14 | −1.52 | −156.693 | −152.112 | −4.581 | yes |
| Cl 15 | −1.49 | −156.778 | −152.233 | −4.545 | yes |
| Cl 16 | −1.13 | −157.344 | −152.298 | −5.046 | yes |
| Cl 17 | −1.12 | −157.289 | −152.239 | −5.050 | yes |
| Cl 18 | −0.56 | −157.085 | −152.240 | −4.845 | yes |
| Cl 19 | −0.54 | −157.079 | −152.240 | −4.839 | yes |
| Sn 50 | −0.39 | −90.201 | −85.618 | −4.583 | yes |
| Cl 20 | −0.25 | −156.740 | −152.134 | −4.606 | yes |
| Cl 21 | 0.25 | −156.740 | −152.133 | −4.607 | yes |
| Sn 51 | 0.38 | −90.203 | −85.619 | −4.584 | yes |
| Cl 22 | 0.52 | −157.079 | −152.240 | −4.839 | yes |
| Cl 23 | 0.54 | −157.086 | −152.240 | −4.846 | yes |
| Cl 24 | 1.11 | −157.286 | −152.239 | −5.047 | yes |
| Cl 25 | 1.12 | −157.345 | −152.298 | −5.047 | yes |
| Cl 26 | 1.49 | −156.770 | −152.233 | −4.538 | yes |
| Cl 27 | 1.51 | −156.692 | −152.113 | −4.580 | yes |
| Cr 45 | 1.55 | −107.790 | −102.953 | −4.837 | yes |
| Cr 46 | 1.57 | −107.807 | −102.987 | −4.820 | yes |
| Cl 28 | 1.74 | −156.750 | −152.184 | −4.566 | yes |
| Cl 29 | 1.79 | −156.754 | −152.185 | −4.570 | yes |
| Cl 30 | 2.26 | −157.000 | −152.239 | −4.761 |  |
| Cl 31 | 2.29 | −157.005 | −152.298 | −4.707 |  |
| Cl 32 | 2.55 | −156.998 | −152.232 | −4.767 |  |
| Cl 33 | 2.59 | −156.993 | −152.244 | −4.749 |  |
| Cr 47 | 3.09 | −107.609 | −102.951 | −4.658 |  |
| Cr 48 | 3.10 | −107.583 | −102.952 | −4.631 |  |
| Cl 34 | 3.57 | −156.954 | −152.232 | −4.722 |  |
| Cl 35 | 3.58 | −156.969 | −152.244 | −4.725 |  |
| Sn 52 | 3.99 | −90.191 | −85.618 | −4.572 |  |
| Cl 40 | 4.29 | −156.696 | −152.112 | −4.585 |  |
| Cl 39 | 4.52 | −155.773 | −152.248 | −3.524 |  |
| Cl 38 | 4.52 | −155.759 | −152.249 | −3.510 |  |
| Cl 37 | 4.71 | −156.731 | −152.233 | −4.498 |  |
| Cl 36 | 5.10 | −156.726 | −152.133 | −4.594 |  |

The 24 inner atoms' mean shift is −4.740 eV, with a scatter of 0.181 about a slope that, if it went on, would drop 0.00 eV from the middle to a side.

So the crystal's valence top lies at −0.302 + (−4.740) = −5.042 eV on the slab's zero. The ionisation energy is 3.136 − (−5.042) = 8.178 eV, as the mean of 8.18 below and 8.18 above. The electron affinity is that less the gap, 8.178 − 3.301 = 4.877 eV.

At each point of the relaxation the driver returned the mean vacuum level and the held cores' mean potential, in eV.

| Point | Vacuum | Cores | Difference |
| --- | --- | --- | --- |
| 1 | 3.136 | −143.195 | 146.331 |
| 2 | 3.136 | −143.192 | 146.328 |

For both energies the error in eV is 0.181 for the inner cores' scatter, 0.003 for the field inside, 0.003 for the last step of the relaxation and 0.007 for the mesh, which combine as √(0.181² + 0.003² + 0.003² + 0.007²) = 0.181, with the mesh's taken from (100). The slab's highest filled level lies 0.49 eV above the crystal's valence top. Within the atoms' spheres it is 69% Cl p and 31% Cr d, with 93% on the 42% of the atoms that lie within 2.5 Å of the outermost. The slab's lowest empty level lies 0.61 eV below the crystal's conduction bottom. Within the atoms' spheres it is 83% Cr d and 15% Cl p, with 87% on the 42% of the atoms that lie within 2.5 Å of the outermost.

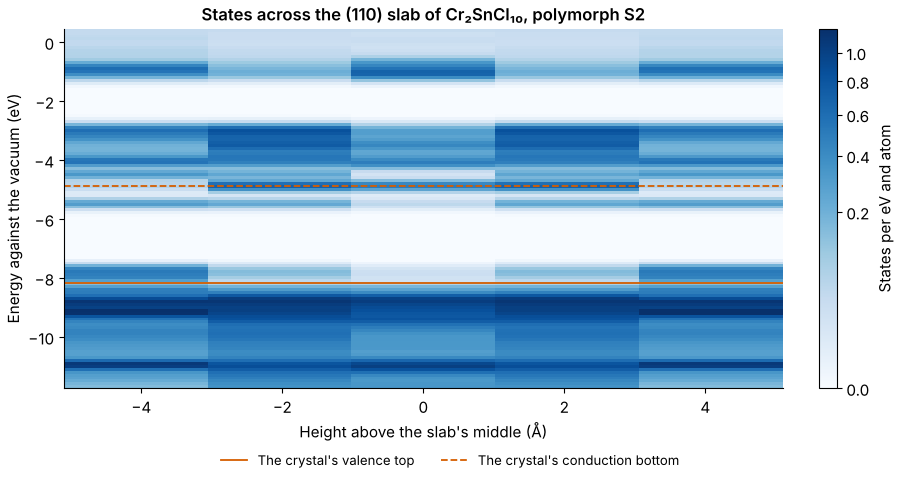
The density of states in slices across the (110) slab in r²SCAN+rVV10+U, counting only what lies within the atoms' spheres, with each atom shared between its two nearest slices. It comes from a 2×2×1 mesh with each level broadened by a Gaussian of 0.1 eV, so edges are blurred and a wide band can show false dips. The colour scale is stretched at its low end, so that faint states show.

These are the states per eV and atom near the edges, by slices of height in Å. Energies are in eV from the crystal's valence top.

| Energy | −5.1 to −3.1 | −3.1 to −1.0 | −1.0 to 1.0 | 1.0 to 3.1 | 3.1 to 5.1 |
| --- | --- | --- | --- | --- | --- |
| −2.31 | 0.284 | 0.402 | 0.295 | 0.402 | 0.283 |
| −2.11 | 0.319 | 0.462 | 0.332 | 0.463 | 0.317 |
| −1.91 | 0.391 | 0.533 | 0.337 | 0.533 | 0.388 |
| −1.71 | 0.458 | 0.587 | 0.364 | 0.586 | 0.454 |
| −1.51 | 0.411 | 0.557 | 0.497 | 0.556 | 0.408 |
| −1.31 | 0.452 | 0.736 | 0.735 | 0.735 | 0.456 |
| −1.11 | 0.822 | 0.885 | 0.786 | 0.878 | 0.828 |
| −0.91 | 1.188 | 1.018 | 0.856 | 1.015 | 1.185 |
| −0.71 | 1.047 | 1.053 | 0.958 | 1.056 | 1.056 |
| −0.51 | 0.896 | 1.052 | 0.999 | 1.056 | 0.891 |
| −0.31 | 0.499 | 0.477 | 0.404 | 0.478 | 0.497 |
| −0.11 | 0.287 | 0.189 | 0.177 | 0.189 | 0.285 |
| 0.09 | 0.290 | 0.049 | 0.021 | 0.049 | 0.287 |
| 0.29 | 0.487 | 0.139 | 0.028 | 0.141 | 0.492 |
| 0.49 | 0.438 | 0.111 | 0.017 | 0.111 | 0.439 |
| 0.69 | 0.035 | 0.007 | 0.001 | 0.008 | 0.036 |
| 0.89 | 0.000 | 0.000 | 0.000 | 0.000 | 0.000 |
| 1.89 | 0.000 | 0.000 | 0.000 | 0.000 | 0.000 |
| 2.09 | 0.000 | 0.000 | 0.000 | 0.000 | 0.000 |
| 2.29 | 0.000 | 0.000 | 0.000 | 0.000 | 0.000 |
| 2.49 | 0.026 | 0.021 | 0.004 | 0.022 | 0.027 |
| 2.69 | 0.300 | 0.237 | 0.047 | 0.240 | 0.298 |
| 2.89 | 0.070 | 0.055 | 0.011 | 0.055 | 0.069 |
| 3.09 | 0.008 | 0.088 | 0.061 | 0.086 | 0.008 |
| 3.29 | 0.062 | 0.705 | 0.506 | 0.698 | 0.061 |
| 3.49 | 0.063 | 0.247 | 0.157 | 0.247 | 0.062 |
| 3.69 | 0.333 | 0.248 | 0.018 | 0.250 | 0.330 |
| 3.89 | 0.146 | 0.145 | 0.149 | 0.147 | 0.154 |
| 4.09 | 0.553 | 0.476 | 0.491 | 0.478 | 0.560 |
| 4.29 | 0.333 | 0.540 | 0.306 | 0.537 | 0.320 |
| 4.49 | 0.187 | 0.489 | 0.246 | 0.487 | 0.185 |
| 4.69 | 0.195 | 0.754 | 0.433 | 0.750 | 0.194 |
| 4.89 | 0.360 | 0.680 | 0.299 | 0.679 | 0.356 |
| 5.09 | 0.520 | 0.787 | 0.292 | 0.787 | 0.514 |
| 5.29 | 0.465 | 0.600 | 0.188 | 0.603 | 0.464 |
| 5.49 | 0.031 | 0.038 | 0.011 | 0.039 | 0.031 |
| 5.69 | 0.000 | 0.000 | 0.000 | 0.000 | 0.000 |

### The hybrid's correction

A semilocal functional usually puts a crystal's filled levels too high and its gap too narrow. The effect of the hybrid HSE06 is found on a thin slab of 52 atoms cut on (100) and relaxed in PET-OMat, and on the crystal. Each is run in both functionals at one geometry, cutoff (500 eV) and mesh, so that those errors cancel. The slab gives the move of the valence top against the vacuum, and the crystal the change of the gap. The hybrid has no U.

The thin slab in r²SCAN+rVV10+U, with its cycles, its levels at the two edges and its planar average:

```
       N       E                     dE             d eps       ncg     rms          rms(c)
DAV:   1    -0.520682005432E+03   -0.52068E+03   -0.24181E-02  1995   0.335E+00    0.260E-01
DAV:   2    -0.520683534441E+03   -0.15290E-02   -0.38311E-02  2130   0.598E-01    0.202E-01
DAV:   3    -0.520682063478E+03    0.14710E-02   -0.27164E-03  2040   0.380E-01    0.163E-01
DAV:   4    -0.520678928546E+03    0.31349E-02   -0.13785E-03  2055   0.354E-01    0.888E-02
DAV:   5    -0.520677806448E+03    0.11221E-02   -0.41443E-03  1905   0.270E-01    0.547E-02
DAV:   6    -0.520677757528E+03    0.48920E-04   -0.15002E-03  1995   0.171E-01    0.641E-02
DAV:   7    -0.520677767910E+03   -0.10383E-04   -0.10709E-04  1635   0.678E-02
   1 F= -.52067777E+03 E0= -.52067777E+03  d E =-.364400E-12  mag=    24.0000

 spin component 1
 k-point     1 :       0.0000    0.0000    0.0000
  band No.  band energies     occupation 
    234      -4.1630      1.00000
    235      -4.1605      1.00000
    236      -4.1551      1.00000
    237      -0.8092      0.00000
    238      -0.8013      0.00000
    239      -0.7698      0.00000

−11.13 3.997; −10.63 3.997; −10.13 3.997; −9.63 3.997; −9.13 3.997; −8.63 3.997; −8.13 3.997; −7.63 3.996; −7.13 3.994; −6.63 3.987; −6.13 3.947; −5.63 3.721; −5.13 2.426; −4.63 −3.239; −4.13 −7.977; −3.63 −4.392; −3.13 −1.456; −2.63 −1.199; −2.13 −2.680; −1.63 −7.345; −1.13 −6.257; −0.63 0.590; −0.13 3.262; 0.37 3.451; 0.87 1.952; 1.37 −6.778; 1.87 −16.047; 2.37 −6.188; 2.87 −7.124; 3.37 −7.374; 3.87 −5.548; 4.37 −15.675; 4.87 −8.244; 5.37 1.615; 5.87 3.403; 6.37 3.707; 6.87 3.757; 7.37 3.765; 7.87 3.766; 8.37 3.766; 8.87 3.766; 9.37 3.766; 9.87 3.767; 10.37 3.767; 10.87 3.767; 11.37 3.767
```

The crystal in r²SCAN+rVV10+U:

```
       N       E                     dE             d eps       ncg     rms          rms(c)
DAV:   1    -0.522000691896E+03   -0.52200E+03   -0.10687E+01  3720   0.188E+01    0.570E+00
DAV:   2    -0.521880796681E+03    0.11990E+00   -0.15325E+00  4545   0.114E+01    0.461E+00
DAV:   3    -0.521895820857E+03   -0.15024E-01   -0.32328E-01  4560   0.510E+00    0.344E+00
DAV:   4    -0.521896096941E+03   -0.27608E-03   -0.10063E-01  4440   0.211E+00    0.126E+00
DAV:   5    -0.521896103566E+03   -0.66253E-05   -0.37211E-02  4530   0.138E+00    0.508E-01
DAV:   6    -0.521897742517E+03   -0.16390E-02   -0.94439E-03  4560   0.592E-01    0.306E-01
DAV:   7    -0.521895754394E+03    0.19881E-02   -0.18408E-03  4320   0.345E-01    0.222E-01
DAV:   8    -0.521895276506E+03    0.47789E-03   -0.18259E-03  4410   0.189E-01    0.864E-02
DAV:   9    -0.521894329632E+03    0.94687E-03   -0.32790E-04  3555   0.242E-01    0.545E-02
DAV:  10    -0.521894047319E+03    0.28231E-03   -0.89974E-04  3840   0.137E-01    0.688E-02
DAV:  11    -0.521893957354E+03    0.89965E-04   -0.49748E-04  3840   0.100E-01    0.523E-02
DAV:  12    -0.521893832210E+03    0.12514E-03   -0.29922E-05  2040   0.105E-01    0.421E-02
DAV:  13    -0.521893872838E+03   -0.40628E-04   -0.29857E-04  3345   0.935E-02    0.236E-02
DAV:  14    -0.521893891891E+03   -0.19053E-04   -0.17052E-04  3210   0.608E-02    0.214E-02
DAV:  15    -0.521893895912E+03   -0.40215E-05   -0.78716E-06  1500   0.366E-02
   1 F= -.52189390E+03 E0= -.52189390E+03  d E =-.147840E-22  mag=    24.0000

 spin component 1
 k-point     2 :       0.5000    0.0000    0.0000
  band No.  band energies     occupation 
    234      -0.3516      1.00000
    235      -0.3240      1.00000
    236      -0.3097      1.00000
    237       3.0122      0.00000
    238       3.0429      0.00000
    239       3.0471      0.00000

 spin component 1
 k-point     1 :       0.0000    0.0000    0.0000
  band No.  band energies     occupation 
    234      -0.3405      1.00000
    235      -0.3396      1.00000
    236      -0.3253      1.00000
    237       2.9987      0.00000
    238       3.0440      0.00000
    239       3.0475      0.00000
```

The thin slab in HSE06, with its cycles, its levels at the two edges and its planar average:

```
       N       E                     dE             d eps       ncg     rms          rms(c)
DAV:   1    -0.301194596252E+03   -0.30119E+03   -0.89243E+00  2040   0.311E+01    0.827E+00
DAV:   2    -0.301027637938E+03    0.16696E+00   -0.28297E+00  2190   0.130E+01    0.676E+00
DAV:   3    -0.301044470395E+03   -0.16832E-01   -0.11585E+00  2280   0.111E+01    0.487E+00
DAV:   4    -0.301097279785E+03   -0.52809E-01   -0.48299E-01  1890   0.112E+01    0.360E+00
DAV:   5    -0.301050239121E+03    0.47041E-01   -0.87920E-02  2190   0.326E+00    0.209E+00
DAV:   6    -0.301039851999E+03    0.10387E-01   -0.12810E-01  1980   0.548E+00    0.726E-01
DAV:   7    -0.301043768994E+03   -0.39170E-02   -0.28596E-02  2160   0.158E+00    0.408E-01
DAV:   8    -0.301041825754E+03    0.19432E-02   -0.35740E-03  2250   0.565E-01    0.204E-01
DAV:   9    -0.301041734916E+03    0.90838E-04   -0.23870E-03  2160   0.440E-01    0.713E-02
DAV:  10    -0.301042218972E+03   -0.48406E-03   -0.61888E-04  2190   0.235E-01    0.870E-02
DAV:  11    -0.301042054054E+03    0.16492E-03   -0.23740E-04  1980   0.220E-01    0.322E-02
DAV:  12    -0.301042161701E+03   -0.10765E-03   -0.41257E-04  2190   0.164E-01    0.600E-02
DAV:  13    -0.301042165967E+03   -0.42659E-05   -0.33190E-05  1650   0.647E-02
   1 F= -.30104217E+03 E0= -.30104217E+03  d E =-.492433E-25  mag=    24.0000

 spin component 1
 k-point     1 :       0.0000    0.0000    0.0000
  band No.  band energies     occupation 
    234      -4.6497      1.00000
    235      -4.6483      1.00000
    236      -4.6288      1.00000
    237      -0.4854      0.00000
    238      -0.4789      0.00000
    239      -0.4431      0.00000

−11.13 3.918; −10.63 3.918; −10.13 3.918; −9.63 3.918; −9.13 3.918; −8.63 3.917; −8.13 3.917; −7.63 3.916; −7.13 3.913; −6.63 3.905; −6.13 3.866; −5.63 3.640; −5.13 2.350; −4.63 −3.307; −4.13 −8.047; −3.63 −4.468; −3.13 −1.542; −2.63 −1.281; −2.13 −2.743; −1.63 −7.395; −1.13 −6.304; −0.63 0.535; −0.13 3.202; 0.37 3.407; 0.87 1.947; 1.37 −6.727; 1.87 −15.956; 2.37 −6.069; 2.87 −6.996; 3.37 −7.242; 3.87 −5.414; 4.37 −15.558; 4.87 −8.148; 5.37 1.690; 5.87 3.471; 6.37 3.778; 6.87 3.830; 7.37 3.838; 7.87 3.838; 8.37 3.837; 8.87 3.836; 9.37 3.835; 9.87 3.835; 10.37 3.835; 10.87 3.834; 11.37 3.834
```

The crystal in HSE06:

```
       N       E                     dE             d eps       ncg     rms          rms(c)
DAV:   1    -0.301100054106E+03   -0.30110E+03   -0.85837E+00  4140   0.322E+01    0.839E+00
DAV:   2    -0.300856988758E+03    0.24307E+00   -0.27283E+00  4320   0.133E+01    0.672E+00
DAV:   3    -0.300880901964E+03   -0.23913E-01   -0.13245E+00  4530   0.127E+01    0.480E+00
DAV:   4    -0.300926482229E+03   -0.45580E-01   -0.59090E-01  3960   0.127E+01    0.384E+00
DAV:   5    -0.300878898489E+03    0.47584E-01   -0.10563E-01  4290   0.339E+00    0.240E+00
DAV:   6    -0.300855225212E+03    0.23673E-01   -0.13130E-01  3990   0.573E+00    0.595E-01
DAV:   7    -0.300864373700E+03   -0.91485E-02   -0.31408E-02  4350   0.124E+00    0.495E-01
DAV:   8    -0.300862387734E+03    0.19860E-02   -0.21582E-03  4470   0.446E-01    0.273E-01
DAV:   9    -0.300861271230E+03    0.11165E-02   -0.39010E-03  4410   0.766E-01    0.630E-02
DAV:  10    -0.300861930238E+03   -0.65901E-03   -0.14728E-03  4620   0.190E-01    0.124E-01
DAV:  11    -0.300861741616E+03    0.18862E-03   -0.10552E-04  4380   0.107E-01    0.903E-02
DAV:  12    -0.300861569177E+03    0.17244E-03   -0.42035E-04  4470   0.259E-01    0.298E-02
DAV:  13    -0.300861593347E+03   -0.24170E-04   -0.12283E-04  3930   0.724E-02    0.268E-02
DAV:  14    -0.300861573186E+03    0.20161E-04   -0.38978E-05  2640   0.367E-02    0.194E-02
DAV:  15    -0.300861564663E+03    0.85230E-05   -0.11203E-04  4140   0.117E-01    0.304E-02
DAV:  16    -0.300861549874E+03    0.14789E-04   -0.33992E-05  2790   0.717E-02    0.202E-02
DAV:  17    -0.300861553223E+03   -0.33484E-05   -0.42305E-05  3390   0.726E-02
   1 F= -.30086155E+03 E0= -.30086155E+03  d E =-.216025E-68  mag=    24.0000

 spin component 1
 k-point     2 :       0.5000    0.0000    0.0000
  band No.  band energies     occupation 
    234      -0.8697      1.00000
    235      -0.8385      1.00000
    236      -0.8250      1.00000
    237       3.3008      0.00000
    238       3.3242      0.00000
    239       3.3294      0.00000

 spin component 1
 k-point     1 :       0.0000    0.0000    0.0000
  band No.  band energies     occupation 
    234      -0.8735      1.00000
    235      -0.8696      1.00000
    236      -0.8405      1.00000
    237       3.2805      0.00000
    238       3.3240      0.00000
    239       3.3318      0.00000
```

| eV | r²SCAN+rVV10+U | HSE06 |
| --- | --- | --- |
| Slab (1×1×1): vacuum level | 3.882 | 3.877 |
| Slab: highest filled level | −4.155 | −4.629 |
| Slab: their difference | 8.037 | 8.506 |
| Crystal (2×1×1): highest filled level | −0.310 | −0.825 |
| Crystal: lowest empty level | 2.999 | 3.280 |
| Crystal: gap on that mesh | 3.309 | 4.105 |

HSE06 changes the ionisation energy by 8.506 − 8.037 = +0.469 eV, and the gap by +0.796 eV, to 4.10. The electron affinity therefore changes by −0.327 eV. These changes are applied to every face, which assumes that the thin slab's levels respond as the crystal's do. As a test, the thin slab's own gap goes from 3.346 to 4.144 eV, a change that differs from the crystal's by 0.002 eV. That is taken as the error of the shift, though it tests the gap and not the valence top alone.

### The alignment

| Face | Ionisation energy, r²SCAN+rVV10+U (eV) | Electron affinity (eV) | Ionisation energy, shifted by HSE06 (eV) | Electron affinity (eV) |
| --- | --- | --- | --- | --- |
| (100) | 7.94 | 4.64 | 8.41 | 4.31 |
| (2 0 −1) | 7.99 | 4.69 | 8.46 | 4.36 |
| (110) | 8.18 | 4.88 | 8.65 | 4.55 |

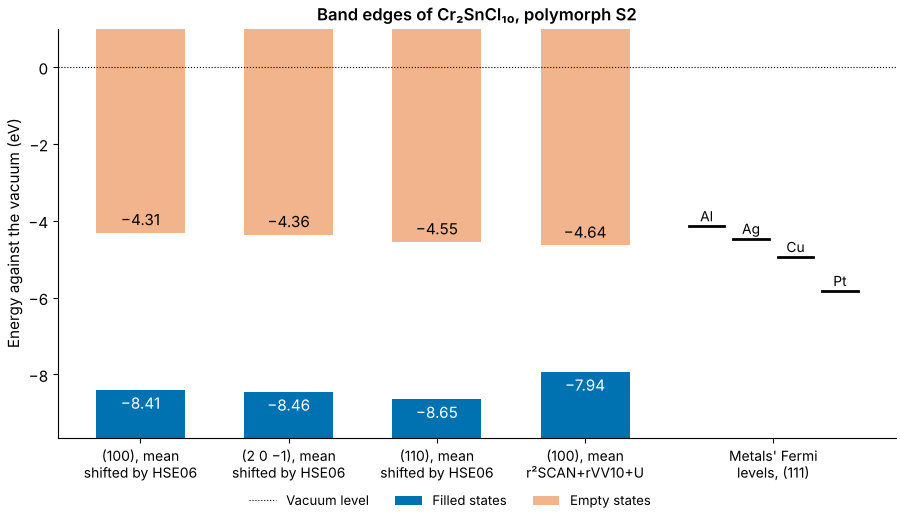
The band edges against the vacuum, face by face, beside the Fermi levels of metals as calculated in r²SCAN+rVV10. A mean is that of a slab's two unlike sides.

In r²SCAN+rVV10+U the (100) slab has no state as much as 0.15 eV inside the crystal's gap, on its k-mesh.

By the Schottky–Mott rule a metal of work function Φ has a barrier of Φ less the affinity for electrons, and of the ionisation energy less Φ for holes. A negative barrier means that carriers spill in. Real interfaces have states of their own, which draw the barriers toward a common value. The metals' work functions come from (111) slabs, calculated in r²SCAN+rVV10 by the same method. For each, the Fermi level and the planar average were:

```
Al, 9 layers, 20×20×1 mesh

 E-fermi :   4.0038     XC(G=0):  -7.6679     alpha+bet : -9.9940

−14.64 8.146; −13.14 8.146; −11.64 8.032; −10.14 3.371; −8.64 −3.695; −7.14 −11.490; −5.64 3.044; −4.14 −6.661; −2.64 −9.401; −1.14 3.188; 0.36 −9.142; 1.86 −6.858; 3.36 3.047; 4.86 −11.383; 6.36 −4.547; 7.86 2.814; 9.36 −13.411; 10.86 7.278; 12.36 8.130; 13.86 8.147; 15.36 8.145
```

So Al has 8.146 − (4.004) = 4.14 eV.

```
Ag, 9 layers, 20×20×1 mesh

 E-fermi :   3.0705     XC(G=0):  -8.9833     alpha+bet : -6.3007

−15.12 7.538; −13.62 7.537; −12.12 7.489; −10.62 5.384; −9.12 −10.134; −7.62 −4.396; −6.12 2.654; −4.62 −13.264; −3.12 0.235; −1.62 −0.237; −0.12 −13.071; 1.38 2.918; 2.88 −5.026; 4.38 −9.917; 5.88 3.656; 7.38 −9.875; 8.88 −4.741; 10.38 3.585; 11.88 7.450; 13.38 7.536; 14.88 7.538
```

So Ag has 7.538 − (3.070) = 4.47 eV.

```
Cu, 10 layers, 22×22×1 mesh

 E-fermi :   1.7365     XC(G=0):  -9.4817     alpha+bet : -7.3724

−14.81 6.679; −13.31 6.674; −11.81 6.627; −10.31 4.255; −8.81 −5.879; −7.31 −8.695; −5.81 −1.137; −4.31 0.255; −2.81 −7.567; −1.31 −7.301; 0.19 0.661; 1.69 −1.623; 3.19 −9.003; 4.69 −5.147; 6.19 1.355; 7.69 −3.765; 9.19 −9.046; 10.69 5.743; 12.19 6.656; 13.69 6.675; 15.19 6.680
```

So Cu has 6.679 − (1.736) = 4.94 eV.

```
Pt, 9 layers, 20×20×1 mesh

 E-fermi :   4.3449     XC(G=0): -10.1580     alpha+bet : -9.2344

−14.69 10.172; −13.19 10.170; −11.69 10.127; −10.19 6.765; −8.69 −10.223; −7.19 −10.721; −5.69 3.965; −4.19 −12.144; −2.69 −10.215; −1.19 3.995; 0.31 −12.902; 1.81 −9.117; 3.31 3.831; 4.81 −13.684; 6.31 −8.427; 7.81 4.113; 9.31 −14.334; 10.81 9.616; 12.31 10.164; 13.81 10.171; 15.31 10.172
```

So Pt has 10.172 − (4.345) = 5.83 eV.

The barriers are those on (100), as the mean of its two sides, in the HSE06-shifted levels, whose ionisation energy is 8.41 eV and affinity 4.31 eV. Another face's differ as its edges do.

| Metal | Φ on (111) (eV) | Barrier for electrons (eV) | Barrier for holes (eV) |
| --- | --- | --- | --- |
| Al | 4.14 | −0.17 | 4.26 |
| Ag | 4.47 | 0.16 | 3.94 |
| Cu | 4.94 | 0.63 | 3.46 |
| Pt | 5.83 | 1.52 | 2.58 |

### Wall times

VASP, r²SCAN+rVV10+U: the crystal of 52 atoms on a 2×2×2 mesh took 41 minutes on a machine with 16 CPU cores. VASP, HSE06 and r²SCAN+rVV10+U together: the crystal of 52 atoms on a 2×1×1 mesh took 35 minutes on a machine with 60 CPU cores. VASP, HSE06 and r²SCAN+rVV10+U together: the thin slab of 52 atoms on a 1×1×1 mesh took 34 minutes on half of a machine with 60 CPU cores.

### Result

On (100), the lowest of the faces that give band edges in DFT, the ionisation energy is 8.41 ± 0.03 eV and the electron affinity 4.31 ± 0.03 eV in the HSE06-shifted levels, with a gap of 4.10 eV. These are the means of its two unlike sides. The error in eV is 0.008 for the inner cores' scatter, 0.026 for the field inside, 0.009 for the last step of the relaxation, 0.007 for the mesh and 0.002 for the hybrid's shift, which combine as √(0.008² + 0.026² + 0.009² + 0.007² + 0.002²) = 0.030, and leaves out the functional's own. In r²SCAN+rVV10+U they are 7.94 and 4.64 eV. In the HSE06-shifted levels they are 8.46 and 4.36 eV on (2 0 −1) and 8.65 and 4.55 eV on (110).

By the Schottky–Mott rule, which ignores the interface's own states, the barrier for electrons from Al is none, and that for holes from Pt is 2.58 eV. Water's redox levels weren't simulated, so nothing is claimed about splitting it.

### Limits

The faces are clean and in vacuum. Water, adsorbates or another termination add dipoles, which would move these levels. Spin–orbit coupling is left out, and would move an edge that lies on a heavy element. An edge that lies in a shell with a U moves with that U, whose own error isn't in the bar, and multiplets are left out.

## Adsorption of small molecules on Cr₂SnCl₁₀, polymorph S2

### Set-up

The slabs are cut from polymorph S2, as DFT relaxed it. Its indices are those of the surface energies.

The adsorption energy is E = E_both − E_slab − E_molecule, which is negative where the molecule binds. It bears on how the crystal takes to air, and on its use as a sensor or a catalyst.

The face is (100), on its best cut. It is the upper side of the (100) slab, whose other side differs and isn't searched. It is in a slab of 52 atoms whose surface cell is 10.25 by 11.90 Å at 90.0°, with one molecule in it. The sites are searched in PET-MAD, an open machine-learned potential trained on r²SCAN, with the D3 dispersion correction added. D3 alone treats Cr as Cu. In each try the molecule is turned at random, lowered at a random place until it touches, and relaxed together with 0 of the slab's atoms. Those over 4 Å under the top are held. So are the magnetic atoms and their nearest neighbours, out to 1.15 times each one's shortest distance, where PET-OMat had relaxed them, since PET-MAD has no spin. Any binding to them is therefore unsure, in either direction. Water is also started split, as OH and H. A molecule counts as split if its own bonds have changed. After each try the molecule is taken away and the face relaxed again. If that lies over 0.05 eV under the clean face, the molecule has also set off a change of the face, and E_slab is the changed face's energy. A try doesn't count if it gains over 6 eV, if it only swaps an H with the slab, or if the molecule or a piece of it ends over 4.5 Å from the slab.

### The search

PET-MAD returned −229.0960 eV for the clean slab, and the following for the molecules alone.

| Molecule | Energy (eV) | Bonds (Å) |
| --- | --- | --- |
| H₂O | −15.3019 | O–H 0.96, O–H 0.96 |
| CO₂ | −24.7570 | C–O 1.16, C–O 1.16 |
| CO | −16.0395 | O–C 1.13 |
| NH₃ | −20.7768 | N–H 1.01, N–H 1.01, N–H 1.01 |

#### H₂O

The contacts are the shortest distance from each of the molecule's elements to the slab, and name the molecule's atom first. The height is its mean above the face's outermost atom.

| Started | Ended | Energy (eV) | E_slab (eV) | Adsorption energy (eV) | Its bonds (Å) | Closest contacts (Å) | Height (Å) | Face's largest move (Å) | Counts |
| --- | --- | --- | --- | --- | --- | --- | --- | --- | --- |
| whole | whole | −244.4861 | −229.0960 | −0.088 | O–H 0.96, O–H 0.96 | H–Cl 3.01, O–Cl 3.49 | 2.75 | 0.00 | yes |
| whole | whole | −244.4850 | −229.0960 | −0.087 | O–H 0.96, O–H 0.96 | H–Cl 2.86, O–Cl 3.54 | 2.85 | 0.00 | yes |
| whole | whole | −244.4824 | −229.0960 | −0.084 | O–H 0.96, O–H 0.96 | H–Cl 2.62, O–Cl 3.50 | 2.64 | 0.00 | yes |
| split | whole | −244.4804 | −229.0960 | −0.083 | O–H 0.96, O–H 0.96 | H–Cl 3.02, O–Cl 3.43 | 2.53 | 0.00 | yes |
| whole | whole | −244.4800 | −229.0960 | −0.082 | O–H 0.96, O–H 0.96 | H–Cl 2.61, O–Cl 3.52 | 2.63 | 0.00 | yes |
| split | whole | −244.4781 | −229.0960 | −0.080 | O–H 0.96, O–H 0.96 | H–Cl 2.66, O–Cl 3.52 | 2.76 | 0.00 | yes |
| split | whole | −244.4774 | −229.0960 | −0.079 | O–H 0.96, O–H 0.96 | H–Cl 2.81, O–Cl 3.49 | 2.72 | 0.00 | yes |
| split | whole | −244.4767 | −229.0960 | −0.079 | O–H 0.96, O–H 0.96 | H–Cl 2.90, O–Cl 3.49 | 2.85 | 0.00 | yes |
| whole | whole | −244.4767 | −229.0960 | −0.079 | O–H 0.96, O–H 0.96 | H–Cl 2.67, O–Cl 3.51 | 2.70 | 0.00 | yes |
| split | whole | −244.4704 | −229.0960 | −0.073 | O–H 0.96, O–H 0.96 | H–Cl 2.84, O–Cl 3.62 | 2.77 | 0.00 | yes |
| whole | whole | −244.4703 | −229.0960 | −0.072 | O–H 0.96, O–H 0.96 | H–Cl 2.73, O–Cl 3.45 | 2.71 | 0.00 | yes |
| whole | whole | −244.4697 | −229.0960 | −0.072 | O–H 0.96, O–H 0.96 | H–Cl 2.80, O–Cl 3.53 | 2.73 | 0.00 | yes |
| whole | whole | −244.4668 | −229.0960 | −0.069 | O–H 0.96, O–H 0.96 | H–Cl 2.86, O–Cl 3.45 | 2.91 | 0.00 | yes |
| split | whole | −244.4660 | −229.0960 | −0.068 | O–H 0.96, O–H 0.96 | H–Cl 2.88, O–Cl 3.57 | 2.80 | 0.00 | yes |
| whole | whole | −244.4649 | −229.0960 | −0.067 | O–H 0.96, O–H 0.96 | H–Cl 2.76, O–Cl 3.46 | 2.70 | 0.00 | yes |
| whole | whole | −244.4642 | −229.0960 | −0.066 | O–H 0.96, O–H 0.96 | H–Cl 2.73, O–Cl 3.48 | 2.62 | 0.00 | yes |
| split | whole | −244.4621 | −229.0960 | −0.064 | O–H 0.96, O–H 0.96 | H–Cl 2.58, O–Cl 3.42 | 2.72 | 0.00 | yes |
| split | whole | −244.4575 | −229.0960 | −0.060 | O–H 0.96, O–H 0.96 | H–Cl 2.78, O–Cl 3.43 | 2.62 | 0.00 | yes |
| split | whole | −244.4565 | −229.0960 | −0.059 | O–H 0.96, O–H 0.96 | H–Cl 2.85, O–Cl 3.35 | 2.59 | 0.00 | yes |
| whole | whole | −244.4562 | −229.0960 | −0.058 | O–H 0.96, O–H 0.96 | H–Cl 2.88, O–Cl 3.54 | 2.71 | 0.00 | yes |
| whole | whole | −244.4358 | −229.0960 | −0.038 | O–H 0.96, O–H 0.96 | H–Cl 2.67, O–Cl 3.38 | 2.68 | 0.00 | yes |
| whole | whole | −244.4311 | −229.0960 | −0.033 | O–H 0.96, O–H 0.96 | H–Cl 2.84, O–Cl 3.37 | 2.93 | 0.00 | yes |
| whole | whole | −244.4303 | −229.0960 | −0.032 | O–H 0.96, O–H 0.96 | H–Cl 2.48, O–Cl 3.43 | 3.14 | 0.00 | yes |
| split | split | −240.7010 | −229.0960 | 3.697 | O–H 0.97 | H–Cl 1.33, O–Cl 2.08 | 1.30 | 0.00 | yes |
| split | split | −240.6849 | −229.0960 | 3.713 | O–H 0.97 | H–Cl 1.37, O–Cl 2.21 | 1.87 | 0.00 | yes, though still falling |
| split | split | −240.6707 | −229.0960 | 3.727 | O–H 0.97 | H–Cl 1.35, O–Cl 2.23 | 1.79 | 0.00 | yes, though still falling |
| split | split | −240.6573 | −229.0960 | 3.741 | O–H 0.97 | H–Cl 1.33, O–Cl 1.93 | 0.30 | 0.00 | yes |
| split | split | −240.6440 | −229.0960 | 3.754 | O–H 0.97 | H–Cl 1.33, O–Cl 1.97 | 0.41 | 0.00 | yes |

#### CO₂

| Started | Ended | Energy (eV) | E_slab (eV) | Adsorption energy (eV) | Its bonds (Å) | Closest contacts (Å) | Height (Å) | Face's largest move (Å) | Counts |
| --- | --- | --- | --- | --- | --- | --- | --- | --- | --- |
| whole | whole | −254.0886 | −229.0960 | −0.236 | C–O 1.16, C–O 1.16 | O–Cl 3.37, C–Cl 3.39 | 2.96 | 0.00 | yes |
| whole | whole | −254.0878 | −229.0960 | −0.235 | C–O 1.16, C–O 1.16 | O–Cl 3.36, C–Cl 3.54 | 3.01 | 0.00 | yes |
| whole | whole | −254.0837 | −229.0960 | −0.231 | C–O 1.16, C–O 1.16 | O–Cl 3.43, C–Cl 3.55 | 3.05 | 0.00 | yes |
| whole | whole | −254.0815 | −229.0960 | −0.229 | C–O 1.16, C–O 1.16 | C–Cl 3.40, O–Cl 3.47 | 3.08 | 0.00 | yes |
| whole | whole | −254.0806 | −229.0960 | −0.228 | C–O 1.16, C–O 1.16 | O–Cl 3.32, C–Cl 3.37 | 3.04 | 0.00 | yes |
| whole | whole | −254.0747 | −229.0960 | −0.222 | C–O 1.16, C–O 1.16 | C–Cl 3.37, O–Cl 3.52 | 3.09 | 0.00 | yes |
| whole | whole | −254.0711 | −229.0960 | −0.218 | C–O 1.16, C–O 1.16 | C–Cl 3.39, O–Cl 3.41 | 3.01 | 0.00 | yes |
| whole | whole | −254.0702 | −229.0960 | −0.217 | C–O 1.16, C–O 1.16 | C–Cl 3.30, O–Cl 3.47 | 3.19 | 0.00 | yes |
| whole | whole | −254.0699 | −229.0960 | −0.217 | C–O 1.16, C–O 1.16 | C–Cl 3.31, O–Cl 3.40 | 3.15 | 0.00 | yes |
| whole | whole | −254.0660 | −229.0960 | −0.213 | C–O 1.16, C–O 1.16 | O–Cl 3.40, C–Cl 3.70 | 3.28 | 0.00 | yes |
| whole | whole | −254.0648 | −229.0960 | −0.212 | C–O 1.16, C–O 1.16 | O–Cl 3.40, C–Cl 3.55 | 3.38 | 0.00 | yes |
| whole | whole | −254.0637 | −229.0960 | −0.211 | C–O 1.16, C–O 1.16 | O–Cl 3.28, C–Cl 3.65 | 3.20 | 0.00 | yes |
| whole | whole | −254.0569 | −229.0960 | −0.204 | C–O 1.16, C–O 1.16 | C–Cl 3.27, O–Cl 3.44 | 3.23 | 0.00 | yes |
| whole | whole | −254.0532 | −229.0960 | −0.200 | C–O 1.16, C–O 1.16 | C–Cl 3.24, O–Cl 3.42 | 3.20 | 0.00 | yes |

#### CO

| Started | Ended | Energy (eV) | E_slab (eV) | Adsorption energy (eV) | Its bonds (Å) | Closest contacts (Å) | Height (Å) | Face's largest move (Å) | Counts |
| --- | --- | --- | --- | --- | --- | --- | --- | --- | --- |
| whole | whole | −245.2266 | −229.0960 | −0.091 | O–C 1.12 | O–Cl 3.43, C–Cl 3.62 | 3.10 | 0.00 | yes |
| whole | whole | −245.2198 | −229.0960 | −0.084 | O–C 1.12 | O–Cl 3.46, C–Cl 3.49 | 3.11 | 0.00 | yes |
| whole | whole | −245.2187 | −229.0960 | −0.083 | O–C 1.12 | O–Cl 3.33, C–Cl 3.65 | 3.05 | 0.00 | yes |
| whole | whole | −245.2160 | −229.0960 | −0.081 | O–C 1.13 | O–Cl 3.41, C–Cl 3.51 | 3.12 | 0.00 | yes |
| whole | whole | −245.2160 | −229.0960 | −0.081 | O–C 1.13 | O–Cl 3.32, C–Cl 3.49 | 3.16 | 0.00 | yes |
| whole | whole | −245.2154 | −229.0960 | −0.080 | O–C 1.12 | O–Cl 3.44, C–Cl 3.46 | 3.04 | 0.00 | yes |
| whole | whole | −245.2139 | −229.0960 | −0.078 | O–C 1.12 | O–Cl 3.41, C–Cl 3.59 | 3.08 | 0.00 | yes |
| whole | whole | −245.1995 | −229.0960 | −0.064 | O–C 1.13 | C–Cl 3.43, O–Cl 3.44 | 3.11 | 0.00 | yes |
| whole | whole | −245.1994 | −229.0960 | −0.064 | O–C 1.12 | O–Cl 3.39, C–Cl 3.71 | 2.99 | 0.00 | yes |
| whole | whole | −245.1928 | −229.0960 | −0.057 | O–C 1.12 | O–Cl 3.36, C–Cl 3.48 | 2.91 | 0.00 | yes |
| whole | whole | −245.1919 | −229.0960 | −0.056 | O–C 1.13 | O–Cl 3.35, C–Cl 3.52 | 3.18 | 0.00 | yes |
| whole | whole | −245.1915 | −229.0960 | −0.056 | O–C 1.12 | C–Cl 3.37, O–Cl 3.38 | 3.29 | 0.00 | yes |
| whole | whole | −245.1893 | −229.0960 | −0.054 | O–C 1.13 | C–Cl 3.39, O–Cl 3.45 | 3.33 | 0.00 | yes |
| whole | whole | −245.1873 | −229.0960 | −0.052 | O–C 1.13 | C–Cl 3.46, O–Cl 3.51 | 2.92 | 0.00 | yes |

#### NH₃

| Started | Ended | Energy (eV) | E_slab (eV) | Adsorption energy (eV) | Its bonds (Å) | Closest contacts (Å) | Height (Å) | Face's largest move (Å) | Counts |
| --- | --- | --- | --- | --- | --- | --- | --- | --- | --- |
| whole | whole | −250.0018 | −229.0960 | −0.129 | N–H 1.01, N–H 1.01, N–H 1.01 | H–Cl 2.91, N–Cl 3.47 | 2.96 | 0.00 | yes |
| whole | whole | −249.9941 | −229.0960 | −0.121 | N–H 1.01, N–H 1.01, N–H 1.01 | H–Cl 2.92, N–Cl 3.65 | 3.17 | 0.00 | yes |
| whole | whole | −249.9873 | −229.0960 | −0.115 | N–H 1.01, N–H 1.01, N–H 1.01 | H–Cl 2.93, N–Cl 3.64 | 3.23 | 0.00 | yes |
| whole | whole | −249.9867 | −229.0960 | −0.114 | N–H 1.01, N–H 1.01, N–H 1.01 | H–Cl 3.21, N–Cl 3.94 | 3.18 | 0.00 | yes |
| whole | whole | −249.9821 | −229.0960 | −0.109 | N–H 1.01, N–H 1.01, N–H 1.01 | H–Cl 3.16, N–Cl 3.75 | 3.14 | 0.00 | yes |
| whole | whole | −249.9814 | −229.0960 | −0.109 | N–H 1.01, N–H 1.01, N–H 1.01 | H–Cl 3.21, N–Cl 3.70 | 3.15 | 0.00 | yes |
| whole | whole | −249.9801 | −229.0960 | −0.107 | N–H 1.01, N–H 1.01, N–H 1.01 | H–Cl 3.02, N–Cl 3.61 | 3.33 | 0.00 | yes |
| whole | whole | −249.9791 | −229.0960 | −0.106 | N–H 1.01, N–H 1.01, N–H 1.01 | H–Cl 3.14, N–Cl 3.28 | 3.20 | 0.00 | yes |
| whole | whole | −249.9715 | −229.0960 | −0.099 | N–H 1.01, N–H 1.01, N–H 1.01 | H–Cl 2.71, N–Cl 3.63 | 3.08 | 0.00 | yes |
| whole | whole | −249.9693 | −229.0960 | −0.097 | N–H 1.01, N–H 1.01, N–H 1.01 | H–Cl 3.15, N–Cl 3.74 | 3.16 | 0.00 | yes |
| whole | whole | −249.9688 | −229.0960 | −0.096 | N–H 1.01, N–H 1.01, N–H 1.01 | H–Cl 3.12, N–Cl 3.34 | 3.43 | 0.00 | yes |
| whole | whole | −249.9664 | −229.0960 | −0.094 | N–H 1.01, N–H 1.01, N–H 1.01 | H–Cl 2.94, N–Cl 3.61 | 3.25 | 0.00 | yes |
| whole | whole | −249.9649 | −229.0960 | −0.092 | N–H 1.01, N–H 1.01, N–H 1.01 | H–Cl 3.08, N–Cl 3.58 | 2.89 | 0.00 | yes |
| whole | whole | −249.9593 | −229.0960 | −0.087 | N–H 1.01, N–H 1.01, N–H 1.01 | H–Cl 2.76, N–Cl 3.53 | 3.38 | 0.00 | yes |

For the most strongly bound try, CO₂, E = −254.0886 − (−229.0960) − (−24.7570) = −0.236 eV. The whole search took 3 minutes on a machine with 60 CPU cores.

### The check in DFT

These lowest tries are run as they are in r²SCAN+rVV10+U, with a dipole correction, a 600 eV cutoff and a 2×2×1 mesh. Forces remain, since DFT relaxes nothing here and the held atoms never moved. All the spins start parallel, as in the crystal's lowest order. No other order or filling of the orbitals was tried in the slabs. U is 2.3 eV on Cr, as calculated for this crystal. The crystal's cell and atoms were relaxed without U, and are kept. For the clean slab VASP printed:

```
       N       E                     dE             d eps       ncg     rms          rms(c)
DAV:   1    -0.521121994933E+03   -0.52112E+03   -0.10336E+01  7896   0.233E+01    0.537E+00
DAV:   2    -0.521081581206E+03    0.40414E-01   -0.26212E+00  9020   0.127E+01    0.460E+00
DAV:   3    -0.521097323035E+03   -0.15742E-01   -0.35508E-01  9048   0.555E+00    0.383E+00
DAV:   4    -0.521082196507E+03    0.15127E-01   -0.10170E-01  9024   0.292E+00    0.164E+00
DAV:   5    -0.521082710470E+03   -0.51396E-03   -0.12784E-01  8912   0.210E+00    0.676E-01
DAV:   6    -0.521083151675E+03   -0.44121E-03   -0.36261E-02  8872   0.105E+00    0.456E-01
DAV:   7    -0.521079250228E+03    0.39014E-02   -0.50336E-03  8328   0.581E-01    0.317E-01
DAV:   8    -0.521075584818E+03    0.36654E-02   -0.42357E-03  8024   0.497E-01    0.136E-01
DAV:   9    -0.521073142351E+03    0.24425E-02   -0.26756E-03  8040   0.432E-01    0.919E-02
DAV:  10    -0.521072501928E+03    0.64042E-03   -0.31356E-03  7352   0.279E-01    0.110E-01
DAV:  11    -0.521072489101E+03    0.12827E-04   -0.10057E-03  6944   0.160E-01    0.110E-01
DAV:  12    -0.521072429657E+03    0.59444E-04   -0.36653E-05  3144   0.923E-02    0.107E-01
DAV:  13    -0.521071210155E+03    0.12195E-02   -0.56685E-04  5104   0.378E-01    0.152E-01
DAV:  14    -0.521070912062E+03    0.29809E-03   -0.20053E-03  6328   0.299E-01    0.215E-01
DAV:  15    -0.521070709184E+03    0.20288E-03   -0.11092E-03  5640   0.205E-01    0.182E-01
DAV:  16    -0.521070776031E+03   -0.66847E-04   -0.89571E-04  5792   0.134E-01    0.169E-01
DAV:  17    -0.521070799853E+03   -0.23822E-04   -0.43684E-05  2944   0.907E-02
   1 F= -.52107080E+03 E0= -.52107080E+03  d E =-.185367E-48  mag=    24.0000

  FREE ENERGIE OF THE ION-ELECTRON SYSTEM (eV)
  ---------------------------------------------------
  free  energy   TOTEN  =      -521.07079985 eV

  energy  without entropy=     -521.07079985  energy(sigma->0) =     -521.07079985

 dipolmoment           0.000000      0.000000     -0.014018 electrons x Angstroem
```

With CO₂:

```
       N       E                     dE             d eps       ncg     rms          rms(c)
DAV:   1    -0.546477911167E+03   -0.54648E+03   -0.10648E+01  8080   0.235E+01    0.540E+00
DAV:   2    -0.546425398562E+03    0.52513E-01   -0.27251E+00  9312   0.127E+01    0.462E+00
DAV:   3    -0.546440354215E+03   -0.14956E-01   -0.39525E-01  9424   0.548E+00    0.385E+00
DAV:   4    -0.546424634674E+03    0.15720E-01   -0.10715E-01  9360   0.288E+00    0.171E+00
DAV:   5    -0.546424006622E+03    0.62805E-03   -0.12931E-01  9304   0.210E+00    0.680E-01
DAV:   6    -0.546424430651E+03   -0.42403E-03   -0.41287E-02  9216   0.105E+00    0.458E-01
DAV:   7    -0.546421000705E+03    0.34299E-02   -0.57014E-03  9104   0.572E-01    0.337E-01
DAV:   8    -0.546416684763E+03    0.43159E-02   -0.32545E-03  8136   0.501E-01    0.138E-01
DAV:   9    -0.546414401802E+03    0.22830E-02   -0.37574E-03  8792   0.408E-01    0.947E-02
DAV:  10    -0.546413912490E+03    0.48931E-03   -0.30903E-03  7664   0.251E-01    0.111E-01
DAV:  11    -0.546413825889E+03    0.86601E-04   -0.57749E-04  6712   0.146E-01    0.106E-01
DAV:  12    -0.546413550419E+03    0.27547E-03   -0.24184E-05  3336   0.112E-01    0.965E-02
DAV:  13    -0.546411516517E+03    0.20339E-02   -0.92334E-04  5600   0.646E-01    0.146E-01
DAV:  14    -0.546411496945E+03    0.19572E-04   -0.36327E-03  7432   0.243E-01    0.167E-01
DAV:  15    -0.546411555745E+03   -0.58800E-04   -0.13148E-03  7352   0.155E-01    0.120E-01
DAV:  16    -0.546411551899E+03    0.38459E-05   -0.42111E-05  3312   0.893E-02
   1 F= -.54641155E+03 E0= -.54641155E+03  d E =-.617733E-12  mag=    24.0000

  FREE ENERGIE OF THE ION-ELECTRON SYSTEM (eV)
  ---------------------------------------------------
  free  energy   TOTEN  =      -546.41155190 eV

  energy  without entropy=     -546.41155190  energy(sigma->0) =     -546.41155190

 dipolmoment           0.000000      0.000000     -0.020326 electrons x Angstroem

 POSITION                                       TOTAL-FORCE (eV/Angst)
 -----------------------------------------------------------------------------------
      4.75472      0.09700     19.34160        -0.022261      0.024677     -0.040840
      4.06438     11.06949     19.25918        -0.113999     -0.158316      0.027226
      5.44174      1.02782     19.42205         0.116037      0.134663      0.025674
      6.97385     10.85531      7.38344         0.005099      0.003066      0.047011
      3.62400      4.91012      7.38441        -0.009039     -0.002082      0.046835
      0.18021      3.16439      7.62215        -0.033278      0.012667      0.025690
      0.15870      9.10427      7.63114         0.034968      0.011501      0.021810
      2.43215      0.18199      7.73836         0.009169     -0.039112      0.025009
      8.14903      6.13371      7.74098        -0.006931     -0.033475      0.023554
      6.70481      2.68706      8.04282         0.014316      0.015427      0.034088
      3.89127      8.64026      8.04265        -0.010768      0.014948      0.034170
      9.01416      0.34476     10.20700        -0.010661     -0.004814      0.000082
      1.58175      6.29766     10.20955         0.010494     -0.006535     -0.001571
      3.03578      2.84867     10.45250         0.003726      0.004857     -0.010174
      7.54647      8.80189     10.45632        -0.003533      0.004771     -0.010472
      5.26967     11.79961     10.57752         0.013438     -0.011896     -0.029299
      5.32395      5.83762     10.58142        -0.013105     -0.010327     -0.025394
      8.76337      4.07946     10.83971         0.007926      0.024772     -0.041485
      1.83049     10.03197     10.84032        -0.003488      0.025008     -0.036363
      3.47282      4.95695     13.66448         0.059881      0.064867     -0.118435
      7.10534     10.90742     13.66451        -0.054833      0.073535     -0.123282
      5.30134      8.13116     13.66701        -0.038005     -0.104599     -0.137570
      5.27690      2.18066     13.66721         0.036127     -0.107875     -0.137024
      8.59880      1.99373     13.67499         0.081375      0.027839     -0.130784
      1.97948      7.94414     13.67518        -0.076861      0.030562     -0.129709
      0.16884     11.09610     13.67863        -0.000846     -0.081357     -0.117593
      0.15557      5.14580     13.67912         0.014205     -0.085484     -0.122533
      1.95681      1.97993     13.69324        -0.080849      0.046809     -0.139001
      8.62152      7.93029     13.69354         0.086721      0.045898     -0.144953
      7.06994      4.98293     13.71545        -0.067406      0.048186     -0.153579
      3.50898     10.93370     13.71591         0.068478      0.058089     -0.151067
      3.48613      7.06624     16.35315         0.083400     -0.051323      0.116882
      7.09076      1.11485     16.35213        -0.071394     -0.058886      0.121101
      8.61280     10.05066     16.35673         0.073716     -0.045423      0.135864
      1.96563      4.10058     16.35695        -0.071329     -0.053987      0.130020
      0.15528      0.93298     16.37111         0.000302      0.098812      0.125851
      0.16849      6.88307     16.37182         0.010082      0.095497      0.119008
      1.97639     10.03943     16.37137        -0.055345     -0.037280      0.103742
      8.60177      4.08846     16.37148         0.062384     -0.049328      0.115863
      5.27833      3.91152     16.36695        -0.000898      0.068163      0.123233
      5.29997      9.86175     16.36710         0.020566      0.073751      0.118398
      7.10447      7.07811     16.37992        -0.072583     -0.029348      0.105153
      3.47253      1.12846     16.38082         0.088245     -0.038680      0.128933
      8.70701      0.07002     15.01217        -0.021856      0.002481      0.037299
      1.87131      6.02064     15.01250         0.004991      0.007366      0.046695
      3.57004      3.03903     15.01958         0.010920      0.044140      0.017597
      7.00866      8.98926     15.01951        -0.000747     -0.004918      0.022716
      3.58775      8.99342     15.02120        -0.018911     -0.007060      0.058620
      6.99091      3.04273     15.02122        -0.016336      0.002183      0.053686
      1.87389      0.06375     15.03493        -0.032754     -0.044120      0.049653
      8.70439      6.01388     15.03494        -0.008077      0.001918      0.062856
      8.51544      4.01908      8.56180        -0.015691     -0.004421     -0.009750
      2.07763      9.96698      8.56267         0.007192      0.005700     -0.011626
      7.19721     10.93037      9.67081         0.010210     -0.001825     -0.141224
      3.39413      4.97716      9.67132        -0.002183      0.000318     -0.140591
 -----------------------------------------------------------------------------------
    total drift:                               -0.033820      0.006716     -0.471131
```

For CO₂ alone:

```
  FREE ENERGIE OF THE ION-ELECTRON SYSTEM (eV)
  ---------------------------------------------------
  free  energy   TOTEN  =       -25.19075556 eV

  energy  without entropy=      -25.19075556  energy(sigma->0) =      -25.19075556
```

So E = −546.4116 − (−521.0708) − (−25.1908) = −0.150 eV, against PET-MAD's −0.236. The largest force on the molecule's atoms is 0.20 eV/Å.

With NH₃:

```
       N       E                     dE             d eps       ncg     rms          rms(c)
DAV:   1    -0.541426943074E+03   -0.54143E+03   -0.10444E+01  8008   0.232E+01    0.537E+00
DAV:   2    -0.541387404785E+03    0.39538E-01   -0.26445E+00  9252   0.128E+01    0.459E+00
DAV:   3    -0.541405639463E+03   -0.18235E-01   -0.37870E-01  9344   0.546E+00    0.383E+00
DAV:   4    -0.541392174206E+03    0.13465E-01   -0.98942E-02  9292   0.290E+00    0.166E+00
DAV:   5    -0.541391793330E+03    0.38088E-03   -0.12339E-01  9168   0.203E+00    0.664E-01
DAV:   6    -0.541392311990E+03   -0.51866E-03   -0.37921E-02  9140   0.104E+00    0.448E-01
DAV:   7    -0.541389158731E+03    0.31533E-02   -0.54383E-03  8832   0.544E-01    0.334E-01
DAV:   8    -0.541385081139E+03    0.40776E-02   -0.28162E-03  8028   0.485E-01    0.136E-01
DAV:   9    -0.541382891130E+03    0.21900E-02   -0.34834E-03  8608   0.397E-01    0.921E-02
DAV:  10    -0.541382433507E+03    0.45762E-03   -0.28750E-03  7652   0.247E-01    0.108E-01
DAV:  11    -0.541382399197E+03    0.34310E-04   -0.52950E-04  6544   0.146E-01
   1 F= -.54138240E+03 E0= -.54138240E+03  d E =-.282173E-47  mag=    24.0000

  FREE ENERGIE OF THE ION-ELECTRON SYSTEM (eV)
  ---------------------------------------------------
  free  energy   TOTEN  =      -541.38239920 eV

  energy  without entropy=     -541.38239920  energy(sigma->0) =     -541.38239920

 dipolmoment           0.000000      0.000000     -0.060594 electrons x Angstroem

 POSITION                                       TOTAL-FORCE (eV/Angst)
 -----------------------------------------------------------------------------------
      4.64710     11.72707     18.70545        -0.042075     -0.071677      0.025197
      5.16498      0.23234     20.20247        -0.031979     -0.068105      0.066349
      6.11256     11.22575     19.22410        -0.020656     -0.079478      0.038000
      5.45847      0.09585     19.24503         0.098465      0.212654     -0.090355
      6.97385     10.85531      7.38344         0.004522      0.002915      0.037382
      3.62400      4.91012      7.38441        -0.008956     -0.001406      0.037410
      0.18021      3.16439      7.62215        -0.035235      0.014309      0.021864
      0.15870      9.10427      7.63114         0.037174      0.013115      0.018582
      2.43215      0.18199      7.73836         0.008726     -0.042554      0.021810
      8.14903      6.13371      7.74098        -0.006911     -0.035942      0.019866
      6.70481      2.68706      8.04282         0.017134      0.017866      0.032414
      3.89127      8.64026      8.04265        -0.013866      0.017126      0.032812
      9.01416      0.34476     10.20700        -0.018920     -0.010598     -0.002652
      1.58175      6.29766     10.20955         0.016894     -0.010181     -0.003243
      3.03578      2.84867     10.45250         0.005099      0.017963     -0.013562
      7.54647      8.80189     10.45632        -0.005138      0.014457     -0.013150
      5.26967     11.79961     10.57752         0.023852     -0.017758     -0.033433
      5.32395      5.83762     10.58142        -0.023939     -0.015113     -0.029355
      8.76337      4.07946     10.83971         0.004765      0.023921     -0.061671
      1.83049     10.03197     10.84032        -0.001160      0.024161     -0.054758
      3.47282      4.95695     13.66448         0.058706      0.080073     -0.127293
      7.10534     10.90742     13.66451        -0.069070      0.058745     -0.129024
      5.30134      8.13116     13.66701        -0.044882     -0.106956     -0.134150
      5.27690      2.18066     13.66721         0.027782     -0.111434     -0.147244
      8.59880      1.99373     13.67499         0.096367      0.028689     -0.147101
      1.97948      7.94414     13.67518        -0.077287      0.042984     -0.129204
      0.16884     11.09610     13.67863         0.014203     -0.103523     -0.133588
      0.15557      5.14580     13.67912         0.017222     -0.086718     -0.123734
      1.95681      1.97993     13.69324        -0.093419      0.041605     -0.147697
      8.62152      7.93029     13.69354         0.084175      0.059353     -0.146244
      7.06994      4.98293     13.71545        -0.064058      0.077375     -0.167517
      3.50898     10.93370     13.71591         0.079975      0.045571     -0.152445
      3.48613      7.06624     16.35315         0.093364     -0.047613      0.122742
      7.09076      1.11485     16.35213        -0.042213     -0.048490      0.077230
      8.61280     10.05066     16.35673         0.068577     -0.066809      0.151589
      1.96563      4.10058     16.35695        -0.078804     -0.041637      0.127146
      0.15528      0.93298     16.37111         0.008916      0.097614      0.126130
      0.16849      6.88307     16.37182         0.013629      0.103351      0.124499
      1.97639     10.03943     16.37137        -0.063603     -0.059720      0.141950
      8.60177      4.08846     16.37148         0.071056     -0.032915      0.113797
      5.27833      3.91152     16.36695        -0.009289      0.069819      0.112215
      5.29997      9.86175     16.36710        -0.006280      0.094154      0.139874
      7.10447      7.07811     16.37992        -0.080590     -0.025916      0.109885
      3.47253      1.12846     16.38082         0.063963     -0.048722      0.096044
      8.70701      0.07002     15.01217        -0.080828      0.084134      0.066257
      1.87131      6.02064     15.01250        -0.000606     -0.021424      0.042682
      3.57004      3.03903     15.01958         0.032858      0.018768      0.039793
      7.00866      8.98926     15.01951         0.035300     -0.010381     -0.000317
      3.58775      8.99342     15.02120        -0.011387     -0.025971      0.015630
      6.99091      3.04273     15.02122        -0.014718     -0.072306      0.096765
      1.87389      0.06375     15.03493        -0.022185      0.040286      0.039445
      8.70439      6.01388     15.03494        -0.016044     -0.030573      0.058672
      8.51544      4.01908      8.56180        -0.013859     -0.005743      0.023302
      2.07763      9.96698      8.56267         0.005488      0.005609      0.017799
      7.19721     10.93037      9.67081         0.007484     -0.001214     -0.103618
      3.39413      4.97716      9.67132         0.002264     -0.005740     -0.103777
 -----------------------------------------------------------------------------------
    total drift:                               -0.028004      0.007905     -0.516774
```

For NH₃ alone:

```
  FREE ENERGIE OF THE ION-ELECTRON SYSTEM (eV)
  ---------------------------------------------------
  free  energy   TOTEN  =       -20.19720939 eV

  energy  without entropy=      -20.19720939  energy(sigma->0) =      -20.19720939
```

So E = −541.3824 − (−521.0708) − (−20.1972) = −0.114 eV, against PET-MAD's −0.129. The largest force on the molecule's atoms is 0.25 eV/Å.

With H₂O:

```
       N       E                     dE             d eps       ncg     rms          rms(c)
DAV:   1    -0.536270809088E+03   -0.53627E+03   -0.10364E+01  8224   0.236E+01    0.531E+00
DAV:   2    -0.536247114984E+03    0.23694E-01   -0.27357E+00  9104   0.122E+01    0.456E+00
DAV:   3    -0.536262582262E+03   -0.15467E-01   -0.38191E-01  9304   0.509E+00    0.383E+00
DAV:   4    -0.536242750040E+03    0.19832E-01   -0.93729E-02  9276   0.295E+00    0.175E+00
DAV:   5    -0.536239480308E+03    0.32697E-02   -0.13420E-01  9128   0.225E+00    0.693E-01
DAV:   6    -0.536240527415E+03   -0.10471E-02   -0.46285E-02  8972   0.110E+00    0.482E-01
DAV:   7    -0.536236367167E+03    0.41602E-02   -0.57834E-03  8648   0.641E-01    0.344E-01
DAV:   8    -0.536232164188E+03    0.42030E-02   -0.44693E-03  8132   0.521E-01    0.154E-01
DAV:   9    -0.536229259638E+03    0.29045E-02   -0.33621E-03  8608   0.478E-01    0.967E-02
DAV:  10    -0.536228591907E+03    0.66773E-03   -0.38059E-03  7740   0.293E-01    0.122E-01
DAV:  11    -0.536228592292E+03   -0.38541E-06   -0.11346E-03  7168   0.165E-01    0.125E-01
DAV:  12    -0.536228554868E+03    0.37424E-04   -0.39080E-05  3268   0.920E-02
   1 F= -.53622855E+03 E0= -.53622855E+03  d E =-.690200E-21  mag=    24.0000

  FREE ENERGIE OF THE ION-ELECTRON SYSTEM (eV)
  ---------------------------------------------------
  free  energy   TOTEN  =      -536.22855487 eV

  energy  without entropy=     -536.22855487  energy(sigma->0) =     -536.22855487

 dipolmoment           0.000000      0.000000      0.447132 electrons x Angstroem

 POSITION                                       TOTAL-FORCE (eV/Angst)
 -----------------------------------------------------------------------------------
      3.23340     11.21693     18.84355         0.027265     -0.037375     -0.005098
      1.93744      0.06984     19.03123        -0.057942      0.022377      0.001175
      2.71965     11.68297     19.50717         0.022527      0.002150      0.027985
      6.97385     10.85531      7.38344         0.004649      0.003329      0.038838
      3.62400      4.91012      7.38441        -0.008787     -0.001711      0.037679
      0.18021      3.16439      7.62215        -0.035340      0.014172      0.023437
      0.15870      9.10427      7.63114         0.037113      0.013186      0.020402
      2.43215      0.18199      7.73836         0.008639     -0.042463      0.023719
      8.14903      6.13371      7.74098        -0.006791     -0.036079      0.021383
      6.70481      2.68706      8.04282         0.017194      0.017693      0.033795
      3.89127      8.64026      8.04265        -0.014324      0.017671      0.034591
      9.01416      0.34476     10.20700        -0.018480     -0.009945     -0.002214
      1.58175      6.29766     10.20955         0.017935     -0.011141     -0.004198
      3.03578      2.84867     10.45250         0.005092      0.016891     -0.014272
      7.54647      8.80189     10.45632        -0.005200      0.016721     -0.013761
      5.26967     11.79961     10.57752         0.024244     -0.017499     -0.033938
      5.32395      5.83762     10.58142        -0.024186     -0.015688     -0.030835
      8.76337      4.07946     10.83971         0.004953      0.024057     -0.062726
      1.83049     10.03197     10.84032        -0.000964      0.023935     -0.055473
      3.47282      4.95695     13.66448         0.065568      0.074603     -0.132869
      7.10534     10.90742     13.66451        -0.057564      0.081600     -0.130662
      5.30134      8.13116     13.66701        -0.050231     -0.104647     -0.137880
      5.27690      2.18066     13.66721         0.038942     -0.115882     -0.149625
      8.59880      1.99373     13.67499         0.095988      0.023233     -0.137308
      1.97948      7.94414     13.67518        -0.078978      0.050800     -0.134330
      0.16884     11.09610     13.67863         0.000996     -0.093130     -0.121045
      0.15557      5.14580     13.67912         0.015247     -0.091762     -0.132389
      1.95681      1.97993     13.69324        -0.099488      0.032602     -0.146576
      8.62152      7.93029     13.69354         0.084363      0.059552     -0.152451
      7.06994      4.98293     13.71545        -0.073243      0.052764     -0.165151
      3.50898     10.93370     13.71591         0.067731      0.058280     -0.153735
      3.48613      7.06624     16.35315         0.086340     -0.036982      0.109962
      7.09076      1.11485     16.35213        -0.071101     -0.060480      0.114252
      8.61280     10.05066     16.35673         0.073749     -0.040899      0.122891
      1.96563      4.10058     16.35695        -0.066624     -0.045803      0.118505
      0.15528      0.93298     16.37111         0.022927      0.116432      0.160407
      0.16849      6.88307     16.37182         0.011734      0.092384      0.111017
      1.97639     10.03943     16.37137        -0.089632     -0.060279      0.151320
      8.60177      4.08846     16.37148         0.060360     -0.046897      0.107919
      5.27833      3.91152     16.36695         0.003021      0.067241      0.108482
      5.29997      9.86175     16.36710        -0.023205      0.095758      0.144924
      7.10447      7.07811     16.37992        -0.070131     -0.020223      0.092302
      3.47253      1.12846     16.38082         0.063411     -0.039155      0.093583
      8.70701      0.07002     15.01217        -0.065228     -0.015375      0.043602
      1.87131      6.02064     15.01250        -0.006914     -0.016347      0.071921
      3.57004      3.03903     15.01958         0.009175      0.032746      0.047509
      7.00866      8.98926     15.01951         0.035003     -0.034768      0.035932
      3.58775      8.99342     15.02120         0.029953     -0.060318      0.019218
      6.99091      3.04273     15.02122        -0.025015      0.011685      0.074867
      1.87389      0.06375     15.03493         0.022399      0.043095     -0.001648
      8.70439      6.01388     15.03494        -0.007442     -0.002407      0.086457
      8.51544      4.01908      8.56180        -0.014061     -0.005384      0.024818
      2.07763      9.96698      8.56267         0.005895      0.005032      0.018142
      7.19721     10.93037      9.67081         0.006666     -0.004274     -0.103658
      3.39413      4.97716      9.67132         0.001793     -0.003076     -0.099193
 -----------------------------------------------------------------------------------
    total drift:                               -0.028165      0.009640     -0.593708
```

For H₂O alone:

```
  FREE ENERGIE OF THE ION-ELECTRON SYSTEM (eV)
  ---------------------------------------------------
  free  energy   TOTEN  =       -15.06444121 eV

  energy  without entropy=      -15.06444121  energy(sigma->0) =      -15.06444121
```

So E = −536.2286 − (−521.0708) − (−15.0644) = −0.093 eV, against PET-MAD's −0.088. The largest force on the molecule's atoms is 0.06 eV/Å.

### Result

| Molecule | PET-MAD (eV) | DFT at that geometry, where checked (eV) | Closest contacts (Å) |
| --- | --- | --- | --- |
| CO₂ | −0.24 | −0.15 | O–Cl 3.37, C–Cl 3.39 |
| NH₃ | −0.13 | −0.11 | H–Cl 2.91, N–Cl 3.47 |
| CO | −0.09 |  | O–Cl 3.43, C–Cl 3.62 |
| H₂O | −0.09 | −0.09 | H–Cl 3.01, O–Cl 3.49 |
| H₂O, split | 3.70 |  | H–Cl 1.33, O–Cl 2.08 |

DFT differs from PET-MAD by +0.09, +0.01 and −0.01 eV. The largest in size, 0.09 eV, is taken as PET-MAD's error bar for the molecules that were checked.

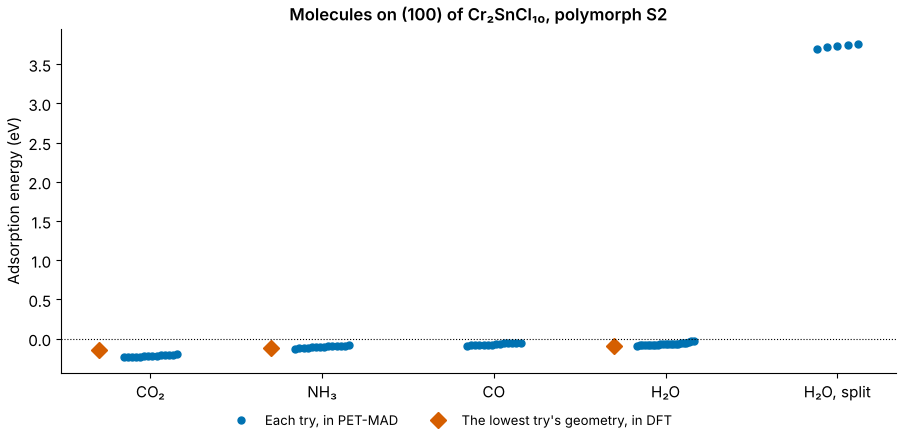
The adsorption energy at the end of each try that counts. Below zero the molecule is bound.

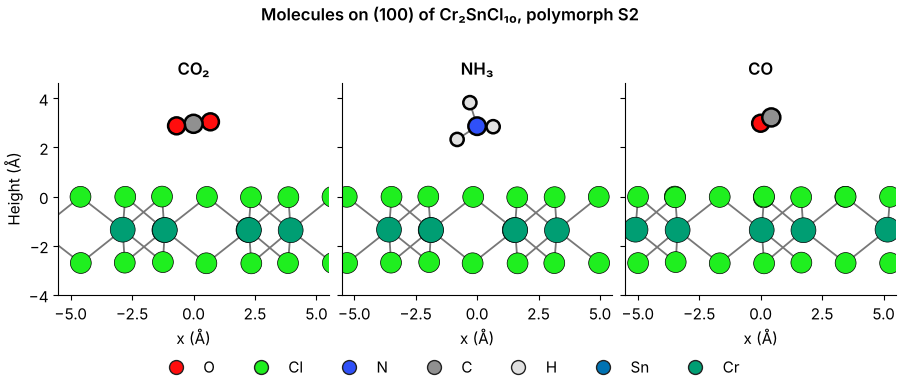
The geometries of the most strongly bound molecules in PET-MAD, seen along y, with a slice of the slab 7.2 Å deep. The molecule's atoms have heavy outlines and are drawn in front, and heights are from the face's outermost atom, which can lie outside the slice.

### Limits

These are static energies at 0 K for one molecule in each cell, with no zero-point energy or entropy. No barrier to splitting was calculated, and a search from random starts can miss the lowest site. Molecules with a spin, such as O₂, were left out, as PET-MAD has none. CO₂ was only started straight, and its lowest try stayed nearly so. Bent and bonded to the face, it might bind far more strongly.

## Native point defects in polymorph S2 of Cr₂SnCl₁₀

### The set-up

The host is state S2. Its space group is C2/c, with 52 atoms in its smallest cell.

Each defect is put in a supercell of 104 atoms, whose edges are 13.20, 15.70 and 15.71 Å and whose angles are 102.7°, 95.0° and 65.2°. A defect lies 13.20 Å from its nearest image. The supercell's vectors are the rows (0, 0, −1), (−1, −1, −1) and (−1, 1, 0) in the small cell's. The cell is held at the perfect crystal's size and shape, as suits a dilute defect, and all the atoms move, with no symmetry imposed.

The energies are from VASP in r²SCAN+rVV10, with plane waves to 330 eV and lighter PAW datasets than the crystal's own relaxation had, as is usual for supercells. The supercell has one k-point, (0.230, −0.105, −0.250), chosen so that the waves of the shortest lattice vectors are small there, which is meant to average a defect level's dispersion. A second point, (0.147, −0.397, 0.375), is used to measure the error of that choice. VASP's output for the small cell, with these settings, ended as follows.

```
       N       E                     dE             d eps       ncg     rms          rms(c)
...
DAV:  12    -0.507647413007E+03   -0.20729E-02   -0.55314E-02 14230   0.618E-01    0.126E+00
DAV:  13    -0.507646963149E+03    0.44986E-03   -0.15650E-02 12980   0.402E-01    0.502E-01
DAV:  14    -0.507647754966E+03   -0.79182E-03   -0.36432E-03 14300   0.175E-01    0.236E-01
DAV:  15    -0.507648221940E+03   -0.46697E-03   -0.62080E-04 12320   0.672E-02    0.145E-01
DAV:  16    -0.507648276382E+03   -0.54442E-04   -0.34465E-04 12690   0.634E-02    0.709E-02
DAV:  17    -0.507648342701E+03   -0.66319E-04   -0.22211E-04 10800   0.472E-02    0.318E-02
DAV:  18    -0.507648298911E+03    0.43790E-04   -0.10031E-04  8370   0.325E-02    0.216E-02
DAV:  19    -0.507648300855E+03   -0.19442E-05   -0.19362E-05  6200   0.231E-02
   1 F= -.50764830E+03 E0= -.50764830E+03  d E =-.990558E-48  mag=    24.0000

  free  energy   TOTEN  =      -507.64830086 eV
  energy  without entropy=     -507.64830086  energy(sigma->0) =     -507.64830086
```

The perfect supercell's runs took 32 min of wall time on 16 CPU cores. VASP's last iterations for it, and its energy in eV, were these.

```
       N       E                     dE             d eps       ncg     rms          rms(c)
...
DAV:   3    -0.101533318274E+04    0.50561E-01   -0.36161E-02  2936   0.103E+00    0.107E+00
DAV:   4    -0.101530964390E+04    0.23539E-01   -0.74293E-02  2944   0.119E+00    0.406E-01
DAV:   5    -0.101531315237E+04   -0.35085E-02   -0.30765E-02  2360   0.384E-01    0.377E-01
DAV:   6    -0.101531338460E+04   -0.23223E-03   -0.50505E-03  2888   0.179E-01    0.264E-01
DAV:   7    -0.101531303849E+04    0.34611E-03   -0.91022E-04  1536   0.107E-01    0.140E-01
DAV:   8    -0.101531306548E+04   -0.26994E-04   -0.14596E-03  2112   0.101E-01
   1 F= -.10153131E+04 E0= -.10153131E+04  d E =-.111904E-84  mag=    48.0000

  free  energy   TOTEN  =     -1015.31306548 eV
  energy  without entropy=    -1015.31306548  energy(sigma->0) =    -1015.31306548
```

With the second sampling of k, which measures the error of the first, it gave this.

```
   1 F= -.10154622E+04 E0= -.10154622E+04  d E =-.107182E-13  mag=    48.0001
```

Its levels round the gap, in eV, were these.

```
 spin component 1
 k-point     1 :       0.2300   -0.1050   -0.2500
  band No.  band energies     occupation
    467      -0.3753      1.00000
    468      -0.3684      1.00000
    469      -0.3640      1.00000
    470      -0.3608      1.00000
    471      -0.3594      1.00000
    472      -0.3485      1.00000
    473       2.8720      0.00000
    474       2.8811      0.00000
    475       2.8918      0.00000
    476       2.9102      0.00000
    477       2.9138      0.00000
    478       2.9159      0.00000
 spin component 2
 k-point     1 :       0.2300   -0.1050   -0.2500
  band No.  band energies     occupation
    419      -0.6899      1.00000
    420      -0.6771      1.00000
    421      -0.6750      1.00000
    422      -0.6558      1.00000
    423      -0.6539      1.00000
    424      -0.6338      1.00000
    425       3.4490      0.00000
    426       3.5756      0.00000
    427       3.5925      0.00000
    428       3.6211      0.00000
    429       3.6419      0.00000
    430       3.6811      0.00000
```

It printed this electrostatic potential at each atom, as an electron's energy in eV. Its atoms are Cl 1 to 80, Cr 81 to 96 and Sn 97 to 104.

```
       1 -97.3427       2 -97.3517       3 -97.3377       4 -97.3450       5 -97.2991
       6 -97.1999       7 -97.2905       8 -97.1677       9 -97.2960      10 -97.1756
      11 -97.2492      12 -97.1846      13 -97.3223      14 -97.3840      15 -97.3359
      16 -97.3948      17 -97.3333      18 -97.3323      19 -97.3418      20 -97.3254
      21 -97.3296      22 -97.3470      23 -97.3405      24 -97.3490      25 -97.2487
      26 -97.1715      27 -97.3020      28 -97.1944      29 -97.2452      30 -97.2421
      31 -97.1950      32 -97.1785      33 -97.4020      34 -97.3394      35 -97.3889
      36 -97.3293      37 -97.3271      38 -97.3338      39 -97.3196      40 -97.3383
      41 -97.3437      42 -97.3510      43 -97.3355      44 -97.3443      45 -97.2989
      46 -97.2004      47 -97.2927      48 -97.1703      49 -97.2939      50 -97.1757
      51 -97.2500      52 -97.1873      53 -97.3228      54 -97.3842      55 -97.3369
      56 -97.3950      57 -97.3335      58 -97.3304      59 -97.3426      60 -97.3267
      61 -97.3313      62 -97.3474      63 -97.3437      64 -97.3495      65 -97.2452
      66 -97.1743      67 -97.3009      68 -97.1959      69 -97.2466      70 -97.2418
      71 -97.1936      72 -97.1789      73 -97.4043      74 -97.3430      75 -97.3864
      76 -97.3271      77 -97.3265      78 -97.3345      79 -97.3166      80 -97.3392
      81-160.9867      82-161.0271      83-160.9897      84-161.0235      85-160.9895
      86-160.9907      87-160.9859      88-160.9929      89-160.9863      90-161.0284
      91-160.9888      92-161.0251      93-160.9911      94-160.9889      95-160.9860
      96-160.9913      97-111.7818      98-111.7740      99-111.7749     100-111.7798
     101-111.7826     102-111.7705     103-111.7728     104-111.7806
```

With these settings the largest force in the small cell was 0.188 eV/Å, so its atoms were relaxed again, which left 0.016 eV/Å on a 3×2×2 mesh. All the work on the small cell took 26 min of wall time on 60 CPU cores. The perfect supercell's energy is −1015.3131 eV, or −9.7626 eV per atom, against −507.6483/52 = −9.7625 from the small cell on that mesh. Defects are compared with the perfect supercell, and the second sampling shows how much of that difference cancels. The ions' moments start parallel. A Hubbard term is added, with U − J = 2.3 eV on the d shell of Cr (fitted so that the shell has HSE06's moment), in the crystal and in every phase that holds that element.

A defect's formation energy is

E_f = E_defect − E_perfect + E_corr − Σ n_i μ_i + q (E_v + E_F),

where n_i atoms of element i are added from a reservoir at the chemical potential μ_i, q is the defect's charge, E_v is the top of the valence band, E_F is the Fermi level above it, and E_corr removes what the charge owes to the cell's finite size. The sections that follow find each term.

### The band edges and the screening

These are the small cell's levels, in eV, at the k-points that hold the valence band's top and the conduction band's bottom.

```
 spin component 1
 k-point     6 :       0.3333    0.0000    0.5000
  band No.  band energies     occupation
    233      -0.3987      1.00000
    234      -0.3693      1.00000
    235      -0.3626      1.00000
    236      -0.3462      1.00000
    237       2.8610      0.00000
    238       2.9016      0.00000
    239       2.9076      0.00000

 spin component 1
 k-point     5 :       0.0000    0.0000    0.5000
  band No.  band energies     occupation
    234      -0.3738      1.00000
    235      -0.3636      1.00000
    236      -0.3496      1.00000
    237       2.8509      0.00000
    238       2.8855      0.00000
    239       2.9067      0.00000
    240       2.9172      0.00000
```

In the small cell the valence band's top is at −0.346 eV and the conduction band's bottom at 2.851 eV, from the cell's mean electrostatic potential. That is a gap of 3.20 eV with the Hubbard term, against 2.61 eV with the fuller PAW datasets and cutoff of the crystal's own relaxation and no such term.

The edges aren't shifted to a hybrid functional's here, so E_v = −0.346 eV and the gap of 3.20 eV are those of r²SCAN+rVV10+U. The calculation of the optical properties, which has its error bar, gave this polymorph an HSE06 gap of 4.11 eV, 0.91 eV wider than the one used here. So a level's distance from an edge may be off by about that much, and the free carriers are probably overcounted.

A charged defect is screened by both the electrons and the relaxed ions, so its correction needs the static permittivity.

The tensor is the one that DFT gave for this polymorph's dielectric response, and its principal values are 3.2, 4.4 and 4.4.

| Static permittivity | x | y | z |
|---|---|---|---|
| x | 3.29 | 0.00 | −0.32 |
| y | 0.00 | 4.36 | 0.00 |
| z | −0.32 | 0.00 | 4.25 |

### The chemical potentials

The potentials must add up to the crystal's energy, and mustn't be so high that another phase would grow instead. From the competing phases that the structure search had relaxed in its learned potential, those that bound this region were picked, with the pure elements, and calculated with the supercells' settings. Each takes the form that that potential puts lowest at 0 K, or a nearly equal one, so molecular elements are solids or lone molecules with no thermal energy. A U suits ions and not metals, so the pure metals that have one, and their alloys, may be far too high, the more so if they ran without moments. That shifts their Δμ and every value against the pure elements, but cancels under any condition that those phases don't bound. A phase whose cell had already been relaxed in DFT, for the crystal's stability, keeps that cell, and only its atoms move.

VASP's last line for each phase is this, with the cell that it's for.

```
Cl4             1 F= -.23795499E+02 E0= -.23795499E+02  d E =-.137388E-20
Cl6Cr2          1 F= -.73953897E+02 E0= -.73953897E+02  d E =-.525434E-54  mag=     6.0000
Sn4Cl16         1 F= -.21261795E+03 E0= -.21261795E+03  d E =-.200888E-19
Sn4Cl8          1 F= -.15770099E+03 E0= -.15770099E+03  d E =-.200256E-21
Cr1             1 F= -.11849155E+02 E0= -.11848589E+02  d E =-.113263E-02
Sn2             1 F= -.48671378E+02 E0= -.48671125E+02  d E =-.505416E-03
```

A phase's energy is its E0 over its atoms, and its formation energy is that less the pure elements' in the same proportions. For the crystal that is −9.7625 − (0.1538 × (−11.8486) + 0.0769 × (−24.3356) + 0.7692 × (−5.9489)) = −1.492 eV per atom.

| Phase | Space group | Energy (eV/atom) | Formation energy (eV/atom) | In the learned potential | Source |
|---|---|---|---|---|---|
| Cl | Cmce | −5.9489 | 0.000 | 0.000 | DFT |
| CrCl₃ | R-3 | −9.2442 | −1.820 | −1.297 | DFT |
| SnCl₄ | P2_1/c | −10.6309 | −1.005 | −1.012 | DFT |
| SnCl₂ | Pnma | −13.1417 | −1.064 | −1.060 | DFT |
| Cr | Im-3m | −11.8486 | 0.000 | 0.000 | DFT |
| Sn | Fd-3m | −24.3356 | 0.000 | 0.000 | DFT |
| Cr₂SnCl₁₀ | C2/c | −9.7625 | −1.492 |  | DFT |

With these settings the crystal lies 15 meV per atom above a mixture of CrCl₃ and SnCl₄, so no chemical potentials make it stable. A choice has to be made, and the one made here is to raise every other phase by those 15 meV per atom. The crystal then just touches that mixture, and the potentials can move only as far as the mixture's own can. This describes a metastable crystal that is kept from splitting, and a potential can exceed its pure element's by that much.

Writing Δμ for a potential less the pure element's, the crystal requires 0.1538 Δμ(Cr) + 0.0769 Δμ(Sn) + 0.7692 Δμ(Cl) = −1.492 eV. The region's corners are these, in eV.

| Δμ(Cr) | Δμ(Sn) | Δμ(Cl) | Phases that it touches |
|---|---|---|---|
| −7.27 | −5.01 | 0.02 | Cl, CrCl₃, SnCl₄ |
| −4.52 | −1.35 | −0.90 | CrCl₃, SnCl₄, SnCl₂ |

Two conditions are followed in full, each the mean of the corners at one extreme. Cl-rich, where the crystal touches Cl, CrCl₃ and SnCl₄, has Δμ = −7.27 eV for Cr, −5.01 eV for Sn and 0.02 eV for Cl. Cl-poor, where the crystal touches CrCl₃, SnCl₄ and SnCl₂, has Δμ = −4.52 eV for Cr, −1.35 eV for Sn and −0.90 eV for Cl.

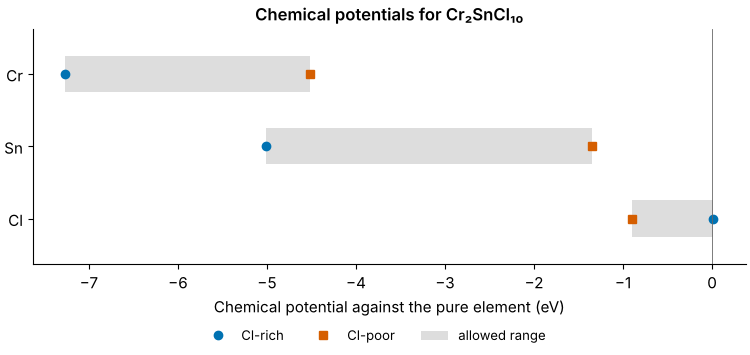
The range over which each element's chemical potential can vary, and its values under the two conditions that are used. The ranges aren't independent, since the potentials must add up to the crystal's own energy.

### Choosing each defect's site

The small cell has 14 distinct sites, and the widest corners of the atoms' Voronoi cells give 8 distinct voids. Its vectors are (0.000, 10.254, 0.000), (−2.838, 0.000, 11.557) and (12.162, −5.127, −0.009) Å.

| Site | Fractional coordinates | In the small cell | Nearest atom (Å) |
|---|---|---|---|
| Cr1 | 0.683 0.250 0.001 | 4 |  |
| Cr2 | 0.848 0.500 0.000 | 2 |  |
| Cr3 | 0.850 0.000 0.000 | 2 |  |
| Sn1 | 0.058 0.448 0.453 | 4 |  |
| Cl1 | 0.960 0.900 0.885 | 4 |  |
| Cl2 | 0.572 0.351 0.114 | 4 |  |
| Cl3 | 0.451 0.674 0.593 | 4 |  |
| Cl4 | 0.989 0.611 0.387 | 4 |  |
| Cl5 | 0.502 0.001 0.646 | 4 |  |
| Cl6 | 0.831 0.643 0.624 | 4 |  |
| Cl7 | 0.787 0.136 0.890 | 4 |  |
| Cl8 | 0.896 0.367 0.115 | 4 |  |
| Cl9 | 0.285 0.883 0.888 | 4 |  |
| Cl10 | 0.396 0.616 0.114 | 4 |  |
| void 1 | 0.261 0.592 0.349 | 4 | 2.97 |
| void 2 | 0.008 0.163 0.307 | 4 | 2.82 |
| void 3 | 0.247 0.736 0.680 | 4 | 2.79 |
| void 4 | 0.329 0.853 0.689 | 4 | 2.78 |
| void 5 | 0.191 0.705 0.594 | 4 | 2.69 |
| void 6 | 0.067 0.026 0.289 | 4 | 2.67 |
| void 7 | 0.122 0.716 0.713 | 4 | 2.66 |
| void 8 | 0.285 0.845 0.591 | 4 | 2.65 |

Every vacancy, interstitial and antisite was first relaxed, shaken and neutral, in the potential PET-MAD, with the far atoms held, and the lowest site of each kind went on to DFT. Cations and anions were put on one another's sites only where their electronegativities are close. Such a potential knows no charge states, so a charged defect may prefer another site. The table gives the energy that it returned for each, in eV, with a star where the relaxation hadn't ended. The perfect supercell's was −453.141.

| Defect | Sites | Chosen |
|---|---|---|
| Cr vacancy | Cr1 −440.897; Cr2 −440.950; Cr3 −440.911 | Cr2 |
| Cr interstitial | void 1 −461.217*; void 2 −461.158*; void 3 −461.710*; void 4 −460.986; void 5 −460.649*; void 6 −461.548*; void 7 −460.544*; void 8 −460.658* | void 3 |
| Cr-on-Sn antisite | Sn1 −457.766 | Sn1 |
| Sn vacancy | Sn1 −441.422* | Sn1 |
| Sn interstitial | void 1 −457.104; void 2 −457.151; void 3 −457.044; void 4 −457.222; void 5 −456.992*; void 6 −457.169; void 7 −457.051; void 8 −457.254* | void 8 |
| Sn-on-Cr antisite | Cr1 −448.058; Cr2 −448.107; Cr3 −448.075 | Cr2 |
| Cl vacancy | Cl1 −448.991; Cl2 −448.866; Cl3 −448.860; Cl4 −448.933; Cl5 −449.010; Cl6 −448.923; Cl7 −449.217; Cl8 −449.178; Cl9 −449.196; Cl10 −449.222 | Cl10 |
| Cl interstitial | void 1 −455.158*; void 2 −455.095*; void 3 −454.048*; void 4 −454.041; void 5 −455.054*; void 6 −455.099*; void 7 −454.969*; void 8 −454.075 | void 1 |

Together these 42 relaxations took 3 min of wall time on 60 CPU cores.

### How a charged supercell is read

A charged supercell has a neutralising background, and its charge meets its own images. The correction is that of Kumagai and Oba: the energy of a point charge's lattice in the permittivity above is taken away, and so is q times the constant by which the potential at the far atoms differs from that point charge's. The scatter about that constant, to which strain, shifted layers and any carrier held far from the defect also add, goes into the error bar. One thing is added to their method. A host atom whose potential misses the far atoms' median by over 1.5 V, and five times their median miss, has usually changed its charge or its bonds. So it and its nearest neighbours aren't counted among the far atoms.

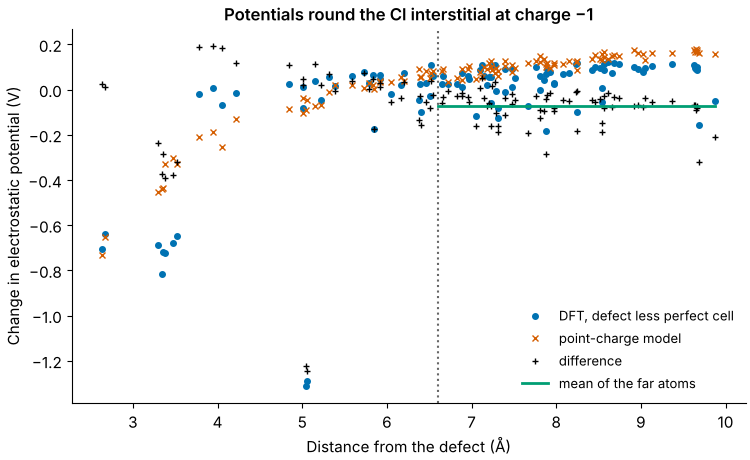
The change in potential at each atom round the Cl interstitial at charge −1, against that of a screened point charge. Beyond the dotted line, at 6.60 Å, the difference averages −0.073 V and scatters by 0.068 V.

Each defect's orbitals are measured from the perfect supercell's highest filled level, −0.348 eV, after aligning the two cells' mean potentials. Those well inside its gap, which ends at 3.22 eV on this scale, are listed, with the last filled and first empty ones. That highest level isn't E_v, since the supercell's one k-point misses the true band edges. In the same functional those lie at 0.00 and 3.20 eV on this scale. Atoms are numbered as in each supercell.

An orbital spans 1/Σw² atoms, where w are its shares in the atoms' spheres. The perfect supercell's highest filled and lowest empty orbitals span 45.6 and 7.9. A carrier counts as gone to a band if its orbital spans over 40% as many atoms as that band's, and lies no more than 0.35 eV into the gap from it. If the orbital closely resembles the band's own, twice that depth is allowed. An orbital that spans at most 12 atoms, and is centred within 3.2 Å of the defect, always counts as the defect's own. So does one that is mostly on a single ion, or whose band's edge is itself a level of single ions.

### The defects, one by one

Each energy's error bar adds these in quadrature, in this order: its change with the second sampling of k, the charge times the scatter of the far atoms' potentials, and the energy that the optimiser still expected to gain, or that of the last three steps where a large force was left. The sum goes up to the next 0.01 eV, unless it's within 0.003 eV of the one below, and is never under 0.01 eV. In VASP's lines F is the free energy and E0 the energy without smearing, which is the one used, and the count of steps starts again whenever the program did. Each defect's first charges were guessed from its ions' nominal charges or valence electrons, and go up to three steps towards neutral or just past it. The cheaper defects at least got a further charge where the last was stable and wouldn't repel another carrier, or lost a carrier to a band, and some a second start where two charges had relaxed to different structures. Where a cation can lose or gain a lone pair, a charge two away from the nominal one was also started that way, though its carriers may have ended elsewhere, as its orbitals show. A transition level's error bar is found in the same way, from the difference of its two states' changes with k and from their other parts, over the change of charge.

The nominal charges, +3 for Cr, +4 for Sn and −1 for Cl, balance the formula and choose the charges and dopants that are tried. They needn't be the ions' real ones.

#### The Cr vacancy, on site Cr2

##### Charge 0

VASP printed this energy after each step of the relaxation, in eV, and then these last iterations.

```
   1 F= -.99105655E+03 E0= -.99105655E+03  d E =-.907548E-15  mag=    41.9987
   1 F= -.99155740E+03 E0= -.99155740E+03  d E =-.844134E-20  mag=    20.0005
   1 F= -.99292338E+03 E0= -.99292338E+03  d E =-.120453E-23  mag=    20.0003
   1 F= -.99302914E+03 E0= -.99302914E+03  d E =-.115039E-18  mag=    18.0218
   1 F= -.99305130E+03 E0= -.99305130E+03  d E =-.293069E-15  mag=    18.0000
   1 F= -.99305074E+03 E0= -.99305074E+03  d E =-.832893E-13  mag=    18.0000
   1 F= -.99305759E+03 E0= -.99305759E+03  d E =-.172358E-16  mag=    18.0000
   1 F= -.99304721E+03 E0= -.99304721E+03  d E =-.443679E-15  mag=    17.9955
   1 F= -.99305775E+03 E0= -.99305775E+03  d E =-.136786E-13  mag=    18.0000

       N       E                     dE             d eps       ncg     rms          rms(c)
...
DAV:  13    -0.993058925934E+03    0.68105E-02   -0.17041E-02  2776   0.389E-01    0.402E-01
DAV:  14    -0.993058974434E+03   -0.48500E-04   -0.11953E-02  2520   0.197E-01    0.221E-01
DAV:  15    -0.993058620513E+03    0.35392E-03   -0.13219E-03  1840   0.116E-01    0.197E-01
DAV:  16    -0.993057700321E+03    0.92019E-03   -0.18973E-03  1968   0.173E-01    0.126E-01
DAV:  17    -0.993057675347E+03    0.24974E-04   -0.37255E-03  2496   0.122E-01    0.996E-02
DAV:  18    -0.993057748486E+03   -0.73139E-04   -0.68108E-04  1512   0.604E-02
   1 F= -.99305775E+03 E0= -.99305775E+03  d E =-.136786E-13  mag=    18.0000

  free  energy   TOTEN  =      -993.05774849 eV
  energy  without entropy=     -993.05774849  energy(sigma->0) =     -993.05774849
```

It has 3 holes more than the nominal charges would give. It started from PET-MAD's structure, with the bonds round one or two ions bent to hold the extra charge, slightly shaken. In 9 steps F fell by 2.00 eV, E0 ended at −993.0578 eV, and the largest force ended at 0.025 eV/Å. The cell's moment is 18.00 μB, against 48.00 without the defect. The relaxation and the second sampling of k took 102 min of wall time on 16 CPU cores.

Its atoms are Cl 1 to 80, Cr 81 to 95 and Sn 96 to 103. These are the relaxed atoms nearest to the defect, and any others that moved far, with the moments that VASP found in their spheres.

| Atom | From the defect (Å) | Offset x, y, z (Å) | Moved (Å) | Moment (μB) |
|---|---|---|---|---|
| Cl61 | 2.08 | −0.94 1.57 −0.98 | 0.30 | −0.41 |
| Cl3 | 2.08 | 0.98 1.57 0.97 | 0.29 | −0.41 |
| Cl80 | 2.43 | −1.02 −1.68 −1.43 | 0.11 | −0.20 |
| Cl59 | 2.45 | 1.02 −1.71 1.43 | 0.12 | −0.21 |
| Cl73 | 2.59 | −1.99 −0.18 1.65 | 0.25 | −0.19 |
| Cl54 | 2.60 | 1.99 −0.16 −1.67 | 0.25 | −0.20 |
| Cr92 | 3.27 | −0.74 −1.63 2.74 | 0.16 | 2.48 |
| Cr89 | 3.28 | 0.73 −1.61 −2.76 | 0.16 | 2.46 |
| Cr88 | 3.44 | 0.02 3.44 0.00 | 0.02 | −2.77 |
| Cl74 | 4.13 | 0.30 −0.03 4.12 | 0.09 | −0.04 |
| Cl53 | 4.15 | −0.30 −0.02 −4.14 | 0.08 | 0.00 |
| Cl42 | 4.20 | 1.84 −3.39 −1.67 | 0.05 | −0.04 |
| Cl36 | 4.21 | −1.72 3.50 1.58 | 0.01 | 0.03 |
| Cl64 | 4.22 | −1.83 −3.42 1.67 | 0.05 | −0.03 |

On the way, 4 of the magnetic ions' moments turned over, so this energy also has that change of spin order in it.

VASP's levels round the last filled one were these, in eV.

```
 spin component 1
 k-point     1 :       0.2300   -0.1050   -0.2500
  band No.  band energies     occupation
    445      -0.5054      1.00000
    446      -0.4884      1.00000
    447      -0.4807      1.00000
    448      -0.3778      1.00000
    449      -0.2902      1.00000
    450      -0.2224      1.00000
    451       0.0483      0.00000
    452       0.2918      0.00000
    453       0.5141      0.00000
    454       2.4140      0.00000
    455       2.4561      0.00000
    456       2.6701      0.00000
 spin component 2
 k-point     1 :       0.2300   -0.1050   -0.2500
  band No.  band energies     occupation
    427      -0.6517      1.00000
    428      -0.6246      1.00000
    429      -0.6052      1.00000
    430      -0.5814      1.00000
    431      -0.5557      1.00000
    432      -0.4615      1.00000
    433       2.8067      0.00000
    434       2.8204      0.00000
    435       2.8272      0.00000
    436       2.8420      0.00000
    437       2.8587      0.00000
    438       2.8778      0.00000
```

The mean potential at the atoms differs from the perfect cell's so that +0.121 eV is added to each, and the perfect cell's highest filled level, −0.348 eV, is taken away. The shares are from VASP's projections on the atoms.

| Spin | Band | Level (eV) | Filling | Atoms spanned | Largest shares |
|---|---|---|---|---|---|
| up | 449 | 0.18 | 1.00 | 13.7 | Cl80 14%, Cl54 13%, Cl59 10% |
| up | 450 | 0.25 | 1.00 | 9.8 | Cl73 20%, Cl59 15%, Cl60 12% |
| up | 451 | 0.52 | 0.00 | 7.3 | Cr89 23%, Cr92 22%, Cl54 11% |
| up | 452 | 0.76 | 0.00 | 6.8 | Cr89 21%, Cr92 20%, Cl80 14% |
| up | 453 | 0.98 | 0.00 | 2.3 | Cl61 47%, Cl3 46% |
| up | 454 | 2.88 | 0.00 | 2.6 | Cr89 60%, Cl54 9%, Cl80 8% |
| up | 455 | 2.92 | 0.00 | 2.7 | Cr92 59%, Cl73 8%, Cl59 8% |
| down | 432 | 0.01 | 1.00 | 8.2 | Cl79 27%, Cl54 14%, Cr93 12% |
| down | 433 | 3.28 | 0.00 | 1.9 | Cr84 71%, Cl75 7%, Cl16 7% |

E_defect − E_perfect = −993.0578 − (−1015.3131) = 22.255 eV.

With the second sampling of k the same atoms gave this.

```
   1 F= -.99319689E+03 E0= -.99319689E+03  d E =-.278211E-21  mag=    17.9999
```

There the difference is −993.1969 − (−1015.4622) = 22.265 eV. The error bar is √(0.010² + 0.002²), which is rounded to 0.01 eV.

Against the pure elements, with E_F = 0, E_f = 22.255 + (−11.849) = 10.41 ± 0.01 eV. It becomes 10.41 + (−7.27) = 3.14 eV when Cl-rich and 10.41 + (−4.52) = 5.89 eV when Cl-poor.

##### Charge −1

VASP printed this energy after each step of the relaxation, in eV, and then these last iterations.

```
   1 F= -.99191585E+03 E0= -.99191568E+03  d E =-.335652E-03  mag=    42.9998
   1 F= -.99300760E+03 E0= -.99300760E+03  d E =-.993008E+03  mag=    43.0002
   2 F= -.99311146E+03 E0= -.99311146E+03  d E =-.993111E+03  mag=    43.0004
   3 F= -.99315007E+03 E0= -.99315007E+03  d E =-.993150E+03  mag=    42.9999
   4 F= -.99315555E+03 E0= -.99315555E+03  d E =-.993156E+03  mag=    43.0000
   5 F= -.99315834E+03 E0= -.99315834E+03  d E =-.993158E+03  mag=    42.9999
   1 F= -.99316048E+03 E0= -.99316048E+03  d E =-.404044E-16  mag=    43.0000
   1 F= -.99296929E+03 E0= -.99296929E+03  d E =-.194856E-11  mag=    43.0004
   1 F= -.99316081E+03 E0= -.99316081E+03  d E =-.232849E-15  mag=    43.0001
   1 F= -.99316249E+03 E0= -.99316249E+03  d E =-.530135E-15  mag=    43.0000

       N       E                     dE             d eps       ncg     rms          rms(c)
...
DAV:   9    -0.993165095137E+03    0.14966E-02   -0.43082E-03  2528   0.157E-01    0.143E-01
DAV:  10    -0.993164403810E+03    0.69133E-03   -0.15849E-03  1832   0.897E-02    0.132E-01
DAV:  11    -0.993164010707E+03    0.39310E-03   -0.38859E-04  1240   0.701E-02    0.899E-02
DAV:  12    -0.993162833566E+03    0.11771E-02   -0.99722E-04  1696   0.132E-01    0.848E-02
DAV:  13    -0.993162387351E+03    0.44621E-03   -0.29041E-03  2328   0.126E-01    0.123E-01
DAV:  14    -0.993162494942E+03   -0.10759E-03   -0.12781E-03  1704   0.653E-02
   1 F= -.99316249E+03 E0= -.99316249E+03  d E =-.530135E-15  mag=    43.0000

  free  energy   TOTEN  =      -993.16249494 eV
  energy  without entropy=     -993.16249494  energy(sigma->0) =     -993.16249494
```

It has 2 holes more than the nominal charges would give. It started from the perfect crystal's positions, with the bonds round one or two ions bent to hold the extra charge, slightly shaken. In 10 steps F fell by 1.25 eV, E0 ended at −993.1625 eV, and the largest force ended at 0.033 eV/Å. The cell's moment is 43.00 μB, against 48.00 without the defect. The relaxation and the second sampling of k took 74 min of wall time on 16 CPU cores.

Its atoms are Cl 1 to 80, Cr 81 to 95 and Sn 96 to 103. These are the relaxed atoms nearest to the defect, and any others that moved far, with the moments that VASP found in their spheres.

| Atom | From the defect (Å) | Offset x, y, z (Å) | Moved (Å) | Moment (μB) |
|---|---|---|---|---|
| Cl80 | 2.30 | −1.01 −1.55 −1.36 | 0.08 | −0.24 |
| Cl59 | 2.31 | 1.02 −1.57 1.35 | 0.07 | −0.24 |
| Cl61 | 2.40 | −1.18 1.74 −1.15 | 0.08 | −0.21 |
| Cl3 | 2.46 | 1.25 1.75 1.19 | 0.14 | −0.20 |
| Cl54 | 2.53 | 1.99 −0.13 −1.56 | 0.21 | −0.16 |
| Cl73 | 2.53 | −2.00 −0.15 1.55 | 0.22 | −0.16 |
| Cr88 | 3.20 | 0.03 3.20 0.02 | 0.22 | 2.66 |
| Cr89 | 3.25 | 0.76 −1.58 −2.73 | 0.20 | 2.69 |
| Cr92 | 3.25 | −0.76 −1.60 2.72 | 0.19 | 2.70 |
| Cl36 | 4.14 | −1.70 3.41 1.62 | 0.10 | −0.04 |
| Cl74 | 4.14 | 0.28 0.01 4.13 | 0.10 | −0.04 |
| Cl15 | 4.15 | 1.75 3.41 −1.59 | 0.08 | −0.04 |
| Cl53 | 4.16 | −0.27 0.01 −4.15 | 0.10 | −0.04 |
| Cl42 | 4.20 | 1.84 −3.39 −1.66 | 0.07 | −0.04 |

VASP's levels round the last filled one were these, in eV.

```
 spin component 1
 k-point     1 :       0.2300   -0.1050   -0.2500
  band No.  band energies     occupation
    458      -0.1527      1.00000
    459      -0.1101      1.00000
    460      -0.0714      1.00000
    461       0.1751      1.00000
    462       0.2207      1.00000
    463       0.2778      1.00000
    464       0.5436      0.00000
    465       0.5555      0.00000
    466       2.7211      0.00000
    467       2.7659      0.00000
    468       2.8043      0.00000
    469       2.8109      0.00000
 spin component 2
 k-point     1 :       0.2300   -0.1050   -0.2500
  band No.  band energies     occupation
    415      -0.4687      1.00000
    416      -0.3590      1.00000
    417      -0.3521      1.00000
    418      -0.3213      1.00000
    419      -0.2384      1.00000
    420      -0.2151      1.00000
    421       3.2310      0.00000
    422       3.3409      0.00000
    423       3.3804      0.00000
    424       3.4167      0.00000
    425       3.4341      0.00000
    426       3.4630      0.00000
```

The mean potential at the atoms differs from the perfect cell's so that +0.072 eV is added to each, and the perfect cell's highest filled level, −0.348 eV, is taken away. The shares are from VASP's projections on the atoms.

| Spin | Band | Level (eV) | Filling | Atoms spanned | Largest shares |
|---|---|---|---|---|---|
| up | 458 | 0.27 | 1.00 | 5.9 | Cl3 29%, Cl61 21%, Cr88 18% |
| up | 459 | 0.31 | 1.00 | 6.9 | Cl73 27%, Cl54 22%, Cr92 10% |
| up | 460 | 0.35 | 1.00 | 8 | Cl54 21%, Cl73 17%, Cl80 13% |
| up | 461 | 0.60 | 1.00 | 12.1 | Cl59 14%, Cl80 13%, Cl3 10% |
| up | 462 | 0.64 | 1.00 | 6.8 | Cl54 25%, Cl73 24%, Cl80 12% |
| up | 463 | 0.70 | 1.00 | 6.9 | Cl3 24%, Cl61 23%, Cl59 12% |
| up | 464 | 0.96 | 0.00 | 8.2 | Cl59 22%, Cl73 15%, Cr92 14% |
| up | 465 | 0.98 | 0.00 | 7.9 | Cl80 18%, Cl61 16%, Cl54 13% |
| down | 419 | 0.18 | 1.00 | 7.3 | Cl54 26%, Cl73 17%, Cl80 14% |
| down | 420 | 0.21 | 1.00 | 8.2 | Cl61 21%, Cl3 18%, Cl73 16% |
| down | 421 | 3.65 | 0.00 | 27.5 | Sn100 8%, Sn99 8%, Sn98 6% |

VASP's potentials at the atoms were these, in eV.

```
       1 -97.4189       2 -97.4350       3 -96.7407       4 -97.4299       5 -97.5672
       6 -97.4892       7 -97.5111       8 -97.4081       9 -97.5370      10 -97.2249
      11 -97.5120      12 -97.4380      13 -97.4302      14 -97.5563      15 -97.2772
      16 -97.4710      17 -97.4085      18 -97.2055      19 -97.5019      20 -97.4247
      21 -97.4927      22 -97.4412      23 -97.4105      24 -97.4334      25 -97.4598
      26 -97.3840      27 -97.5852      28 -97.4693      29 -97.3576      30 -97.5105
      31 -97.4548      32 -97.4293      33 -97.5665      34 -97.4284      35 -97.4615
      36 -97.2593      37 -97.1964      38 -97.4068      39 -97.4158      40 -97.5024
      41 -97.3993      42 -97.2815      43 -97.4934      44 -97.2034      45 -97.4179
      46 -97.2726      47 -97.5589      48 -97.3976      49 -97.5279      50 -97.4435
      51 -97.3532      52 -97.4228      53 -97.2712      54 -96.6037      55 -97.4221
      56 -97.4617      57 -97.4095      58 -97.4111      59 -96.8443      60 -97.1850
      61 -96.7872      62 -97.2023      63 -97.4138      64 -97.2909      65 -97.5010
      66 -97.4294      67 -97.4005      68 -97.2968      69 -97.5184      70 -97.4455
      71 -97.4144      72 -97.2136      73 -96.5940      74 -97.2640      75 -97.4735
      76 -97.4208      77 -97.4179      78 -97.4142      79 -97.1796      80 -96.8552
      81-161.1268      82-161.2047      83-161.0144      84-161.1143      85-161.1276
      86-161.0202      87-161.0176      88-161.0852      89-160.9788      90-161.0188
      91-161.1115      92-160.9757      93-161.0220      94-161.0178      95-161.1153
      96-111.8827      97-112.0126      98-112.0466      99-112.0545     100-112.0687
     101-112.0289     102-111.9961     103-111.8896
```

The point-charge model gives +0.368 eV for the images. Beyond 6.60 Å the 60 far atoms' potentials differ from the model's by +0.059 V, with a scatter of 0.062 V. So E_corr = 0.368 − (−1)(0.059) = +0.428 eV.

E_defect − E_perfect = −993.1625 − (−1015.3131) = 22.151 eV.

With the second sampling of k the same atoms gave this.

```
   1 F= -.99330136E+03 E0= -.99330136E+03  d E =-.713900E-18  mag=    43.0000
```

There the difference is −993.3014 − (−1015.4622) = 22.161 eV. The error bar is √(0.010² + 0.062² + 0.002²), which is rounded to 0.06 eV.

Against the pure elements, with E_F = 0, E_f = 22.151 + (0.428) + (−11.849) + (−1)(−0.346) = 11.08 ± 0.06 eV. It becomes 11.08 + (−7.27) = 3.81 eV when Cl-rich and 11.08 + (−4.52) = 6.56 eV when Cl-poor.

##### Charge −2

VASP printed this energy after each step of the relaxation, in eV, and then these last iterations.

```
   1 F= -.99120440E+03 E0= -.99119876E+03  d E =-.112725E-01  mag=    44.0001
   1 F= -.99229367E+03 E0= -.99228805E+03  d E =-.992294E+03  mag=    43.9998
   2 F= -.99235722E+03 E0= -.99235162E+03  d E =-.992357E+03  mag=    44.0001
   3 F= -.99237751E+03 E0= -.99237196E+03  d E =-.992378E+03  mag=    43.9999
   4 F= -.99238331E+03 E0= -.99237784E+03  d E =-.992383E+03  mag=    44.0000
   5 F= -.99238757E+03 E0= -.99238214E+03  d E =-.992388E+03  mag=    43.9998
   6 F= -.99239230E+03 E0= -.99238743E+03  d E =-.992392E+03  mag=    44.0000
   7 F= -.99239535E+03 E0= -.99239028E+03  d E =-.992395E+03  mag=    43.9999
   8 F= -.99239663E+03 E0= -.99239165E+03  d E =-.992397E+03  mag=    44.0000
   1 F= -.99239964E+03 E0= -.99239553E+03  d E =-.823825E-02  mag=    44.0000
   1 F= -.99239860E+03 E0= -.99239860E+03  d E =-.821308E-05  mag=    44.0001
   1 F= -.99241211E+03 E0= -.99241211E+03  d E =-.876935E-05  mag=    44.0000
   1 F= -.99242531E+03 E0= -.99242531E+03  d E =-.385231E-09  mag=    44.0001
   1 F= -.99244064E+03 E0= -.99244064E+03  d E =-.106051E-12  mag=    44.0000
   1 F= -.99243246E+03 E0= -.99243246E+03  d E =-.451507E-11  mag=    44.0006
   1 F= -.99245114E+03 E0= -.99245114E+03  d E =-.458223E-17  mag=    44.0000
   1 F= -.99245055E+03 E0= -.99245055E+03  d E =-.657583E-13  mag=    44.0000
   1 F= -.99247225E+03 E0= -.99247225E+03  d E =-.441791E-11  mag=    44.0000
   1 F= -.99246982E+03 E0= -.99246982E+03  d E =-.116661E-14  mag=    44.0001
   1 F= -.99248079E+03 E0= -.99248079E+03  d E =-.509764E-17  mag=    44.0000
   1 F= -.99245381E+03 E0= -.99245381E+03  d E =-.403109E-21  mag=    44.0000
   1 F= -.99248979E+03 E0= -.99248979E+03  d E =-.224863E-13  mag=    43.9975
   1 F= -.99248591E+03 E0= -.99248591E+03  d E =-.468257E-18  mag=    44.0000
   1 F= -.99248679E+03 E0= -.99248679E+03  d E =-.209053E-31  mag=    44.0000
   1 F= -.99249490E+03 E0= -.99249490E+03  d E =-.567738E-11  mag=    44.0000
   1 F= -.99250048E+03 E0= -.99250048E+03  d E =-.934314E-27  mag=    43.9998
   1 F= -.99250396E+03 E0= -.99250396E+03  d E =-.329552E-26  mag=    44.0000
   1 F= -.99230719E+03 E0= -.99230719E+03  d E =-.164015E-20  mag=    37.9968
   1 F= -.99247201E+03 E0= -.99247201E+03  d E =-.176935E-28  mag=    38.0017
   1 F= -.99247511E+03 E0= -.99247511E+03  d E =-.160940E-13  mag=    38.0000
   1 F= -.99247347E+03 E0= -.99247347E+03  d E =-.142642E-15  mag=    38.0000

       N       E                     dE             d eps       ncg     rms          rms(c)
...
DAV:  10    -0.992481545760E+03    0.98847E-03   -0.20779E-02  2352   0.229E-01    0.447E-01
DAV:  11    -0.992481027715E+03    0.51804E-03   -0.32234E-03  2696   0.137E-01    0.359E-01
DAV:  12    -0.992476477612E+03    0.45501E-02   -0.37542E-03  2272   0.238E-01    0.199E-01
DAV:  13    -0.992473729368E+03    0.27482E-02   -0.93667E-03  2624   0.249E-01    0.293E-01
DAV:  14    -0.992473527406E+03    0.20196E-03   -0.70512E-03  2664   0.145E-01    0.181E-01
DAV:  15    -0.992473469723E+03    0.57683E-04   -0.90136E-04  1640   0.619E-02
   1 F= -.99247347E+03 E0= -.99247347E+03  d E =-.142642E-15  mag=    38.0000

  free  energy   TOTEN  =      -992.47346972 eV
  energy  without entropy=     -992.47346972  energy(sigma->0) =     -992.47346972
```

It has 1 hole more than the nominal charges would give. It started from the perfect crystal's positions, with the bonds round one or two ions bent to hold the extra charge, slightly shaken. In 31 steps F fell by 1.27 eV, E0 ended at −992.4735 eV, and the largest force ended at 0.111 eV/Å. The cell's moment is 38.00 μB, against 48.00 without the defect. The relaxation and the second sampling of k took 202 min of wall time on 16 CPU cores.

Its atoms are Cl 1 to 80, Cr 81 to 95 and Sn 96 to 103. These are the relaxed atoms nearest to the defect, and any others that moved far, with the moments that VASP found in their spheres.

| Atom | From the defect (Å) | Offset x, y, z (Å) | Moved (Å) | Moment (μB) |
|---|---|---|---|---|
| Cl59 | 1.97 | 0.60 −1.52 1.10 | 0.52 | −0.37 |
| Cl80 | 2.15 | −0.69 −1.67 −1.17 | 0.40 | −0.38 |
| Cl61 | 2.38 | −1.14 1.76 −1.13 | 0.07 | 0.00 |
| Cl3 | 2.59 | 1.31 1.86 1.23 | 0.24 | −0.01 |
| Cl54 | 2.77 | 2.27 −0.17 −1.59 | 0.49 | −0.01 |
| Cl73 | 2.87 | −2.40 −0.18 1.56 | 0.63 | −0.01 |
| Cr88 | 3.28 | 0.04 3.28 0.03 | 0.15 | 2.78 |
| Cr92 | 3.32 | −1.03 −1.63 2.71 | 0.36 | 2.78 |
| Cr89 | 3.34 | 0.99 −1.65 −2.73 | 0.32 | 2.77 |
| Cl74 | 4.00 | 0.10 0.02 3.99 | 0.31 | 0.00 |
| Cl53 | 4.05 | −0.15 −0.02 −4.05 | 0.24 | −0.04 |
| Cl36 | 4.21 | −1.74 3.48 1.62 | 0.06 | −0.03 |
| Cl15 | 4.23 | 1.78 3.50 −1.59 | 0.02 | −0.03 |
| Cl64 | 4.37 | −2.01 −3.50 1.68 | 0.22 | −0.04 |
| Cl68 | 4.46 | −4.18 −0.83 −1.30 | 0.36 | 0.00 |
| Sn103 | 5.24 | −5.17 −0.34 0.73 | 0.52 | 0.00 |
| Sn96 | 5.40 | 5.36 −0.25 −0.61 | 0.31 | 0.00 |
| Cl10 | 6.83 | −4.60 5.05 0.12 | 0.35 | 0.00 |
| Cl72 | 7.17 | 4.75 −5.37 0.01 | 0.53 | 0.00 |

On the way, 1 of the magnetic ions' moments turned over, so this energy also has that change of spin order in it.

These pairs are much closer than any of their kind in the perfect crystal: Cl–Cl at 2.62 Å.

VASP's levels round the last filled one were these, in eV.

```
 spin component 1
 k-point     1 :       0.2300   -0.1050   -0.2500
  band No.  band energies     occupation
    456       0.1363      1.00000
    457       0.3174      1.00000
    458       0.9130      1.00000
    459       0.9641      1.00000
    460       1.0500      1.00000
    461       1.1311      1.00000
    462       1.4637      0.00000
    463       2.6277      0.00000
    464       2.6807      0.00000
    465       2.7179      0.00000
    466       2.7313      0.00000
    467       2.7424      0.00000
 spin component 2
 k-point     1 :       0.2300   -0.1050   -0.2500
  band No.  band energies     occupation
    418      -0.0779      1.00000
    419       0.0827      1.00000
    420       0.4604      1.00000
    421       0.6108      1.00000
    422       0.6570      1.00000
    423       1.0558      1.00000
    424       2.8099      0.00000
    425       2.8438      0.00000
    426       3.0984      0.00000
    427       3.1935      0.00000
    428       3.2816      0.00000
    429       3.3135      0.00000
```

The mean potential at the atoms differs from the perfect cell's so that +0.037 eV is added to each, and the perfect cell's highest filled level, −0.348 eV, is taken away. The shares are from VASP's projections on the atoms.

| Spin | Band | Level (eV) | Filling | Atoms spanned | Largest shares |
|---|---|---|---|---|---|
| up | 456 | 0.52 | 1.00 | 2.9 | Cl54 56%, Cr89 15%, Cl15 4% |
| up | 457 | 0.70 | 1.00 | 2.3 | Cl54 65%, Cr89 12%, Cl59 3% |
| up | 458 | 1.30 | 1.00 | 2.1 | Cl3 67%, Cr88 18%, Cl54 3% |
| up | 459 | 1.35 | 1.00 | 2.1 | Cl61 66%, Cr88 16%, Cl3 8% |
| up | 460 | 1.43 | 1.00 | 3.2 | Cl3 43%, Cl61 36%, Cl18 4% |
| up | 461 | 1.52 | 1.00 | 3.7 | Cl61 39%, Cr88 27%, Cl3 22% |
| up | 462 | 1.85 | 0.00 | 2.7 | Cl80 43%, Cl59 42%, Cr89 5% |
| up | 463 | 3.01 | 0.00 | 1.9 | Cr82 71%, Cl14 7%, Cl33 7% |
| up | 464 | 3.07 | 0.00 | 2.1 | Cr82 67%, Cl19 6%, Cl21 6% |
| up | 465 | 3.10 | 0.00 | 4.4 | Cr81 41%, Cr95 22%, Cr90 6% |
| up | 466 | 3.12 | 0.00 | 3.4 | Cr95 52%, Cr81 13%, Cl76 5% |
| down | 418 | 0.31 | 1.00 | 5.6 | Cl54 33%, Cl80 18%, Cl59 17% |
| down | 419 | 0.47 | 1.00 | 2.3 | Cl54 65%, Cl79 8%, Cl80 5% |
| down | 420 | 0.84 | 1.00 | 3.9 | Cl3 40%, Cl61 29%, Cl18 7% |
| down | 421 | 1.00 | 1.00 | 2.2 | Cl3 66%, Cl54 9%, Cl61 8% |
| down | 422 | 1.04 | 1.00 | 1.7 | Cl61 76%, Cl3 6%, Cl15 5% |
| down | 423 | 1.44 | 1.00 | 2.6 | Cl61 46%, Cl3 43%, Cl37 3% |
| down | 424 | 3.19 | 0.00 | 1.8 | Cr86 74%, Cl41 8%, Cl39 7% |

VASP's potentials at the atoms were these, in eV.

```
       1 -97.4635       2 -97.4333       3 -95.1442       4 -97.3847       5 -97.6486
       6 -97.6647       7 -97.5070       8 -97.5228       9 -97.6339      10 -96.8100
      11 -97.6258      12 -97.5341      13 -97.5214      14 -97.6615      15 -96.8944
      16 -97.3849      17 -97.3635      18 -96.7559      19 -97.5807      20 -97.4750
      21 -97.6377      22 -97.3807      23 -97.3935      24 -97.3860      25 -97.5683
      26 -97.4131      27 -97.7515      28 -97.5863      29 -97.2010      30 -97.7187
      31 -97.6529      32 -97.5095      33 -97.6541      34 -97.4633      35 -97.3902
      36 -96.8721      37 -96.7224      38 -97.3445      39 -97.4995      40 -97.5909
      41 -97.4360      42 -97.3036      43 -97.6223      44 -97.2563      45 -97.1967
      46 -97.1541      47 -97.7849      48 -97.5312      49 -97.6298      50 -97.6220
      51 -97.0587      52 -97.5381      53 -97.2127      54 -95.9209      55 -97.5286
      56 -97.5366      57 -97.4998      58 -97.5192      59 -97.2492      60 -97.2816
      61 -95.0916      62 -97.3216      63 -97.5072      64 -97.4372      65 -97.6188
      66 -97.6423      67 -97.2304      68 -97.0527      69 -97.6433      70 -97.4625
      71 -97.4610      72 -96.5463      73 -96.3775      74 -97.3100      75 -97.5469
      76 -97.5710      77 -97.5486      78 -97.5089      79 -97.1743      80 -97.2410
      81-161.1869      82-161.3046      83-160.8184      84-161.1059      85-161.1548
      86-161.1131      87-160.8200      88-159.8255      89-160.6752      90-161.1397
      91-161.1178      92-160.8530      93-161.0393      94-161.0852      95-161.2321
      96-111.7484      97-112.1357      98-112.2768      99-112.1581     100-112.2432
     101-112.1403     102-112.0229     103-111.6795
```

The point-charge model gives +1.473 eV for the images. Beyond 6.60 Å the 59 far atoms' potentials differ from the model's by +0.007 V, with a scatter of 0.158 V. So E_corr = 1.473 − (−2)(0.007) = +1.488 eV.

E_defect − E_perfect = −992.4735 − (−1015.3131) = 22.840 eV.

With the second sampling of k the same atoms gave this.

```
   1 F= -.99261370E+03 E0= -.99261370E+03  d E =-.562989E-25  mag=    38.0000
```

There the difference is −992.6137 − (−1015.4622) = 22.849 eV. The error bar is √(0.009² + 0.317² + 0.038²), which is rounded to 0.32 eV.

Against the pure elements, with E_F = 0, E_f = 22.840 + (1.488) + (−11.849) + (−2)(−0.346) = 13.17 ± 0.32 eV. It becomes 13.17 + (−7.27) = 5.90 eV when Cl-rich and 13.17 + (−4.52) = 8.65 eV when Cl-poor.

##### Charge −3

VASP printed this energy after each step of the relaxation, in eV, and then these last iterations.

```
   1 F= -.98985320E+03 E0= -.98985320E+03  d E =-.350930E-25  mag=    45.0000
   1 F= -.99101056E+03 E0= -.99101056E+03  d E =-.991011E+03  mag=    45.0000
   2 F= -.99107865E+03 E0= -.99107865E+03  d E =-.991079E+03  mag=    45.0000
   3 F= -.99110972E+03 E0= -.99110972E+03  d E =-.991110E+03  mag=    45.0000
   4 F= -.99112516E+03 E0= -.99112516E+03  d E =-.991125E+03  mag=    45.0000
   5 F= -.99114233E+03 E0= -.99114233E+03  d E =-.991142E+03  mag=    45.0000
   6 F= -.99117970E+03 E0= -.99117970E+03  d E =-.991180E+03  mag=    45.0000
   7 F= -.99117566E+03 E0= -.99117566E+03  d E =-.991176E+03  mag=    45.0000
   8 F= -.99123857E+03 E0= -.99123857E+03  d E =-.991239E+03  mag=    45.0000
   9 F= -.99126336E+03 E0= -.99126336E+03  d E =-.991263E+03  mag=    45.0000
  10 F= -.99122583E+03 E0= -.99122583E+03  d E =-.991226E+03  mag=    45.0000
  11 F= -.99127750E+03 E0= -.99127750E+03  d E =-.991278E+03  mag=    45.0000
  12 F= -.99128261E+03 E0= -.99128261E+03  d E =-.991283E+03  mag=    45.0000
  13 F= -.99128481E+03 E0= -.99128481E+03  d E =-.991285E+03  mag=    45.0000
  14 F= -.99128464E+03 E0= -.99128464E+03  d E =-.991285E+03  mag=    45.0000
  15 F= -.99128636E+03 E0= -.99128636E+03  d E =-.991286E+03  mag=    45.0000
  16 F= -.99128743E+03 E0= -.99128743E+03  d E =-.991287E+03  mag=    45.0000
  17 F= -.99128773E+03 E0= -.99128773E+03  d E =-.991288E+03  mag=    45.0000
   1 F= -.99128801E+03 E0= -.99128801E+03  d E =-.141963E-18  mag=    45.0000

       N       E                     dE             d eps       ncg     rms          rms(c)
...
DAV:   3    -0.991311458060E+03    0.86155E-01   -0.80236E-02  2992   0.119E+00    0.140E+00
DAV:   4    -0.991284903552E+03    0.26555E-01   -0.18026E-01  2752   0.125E+00    0.457E-01
DAV:   5    -0.991288471858E+03   -0.35683E-02   -0.38147E-02  2240   0.425E-01    0.586E-01
DAV:   6    -0.991288903231E+03   -0.43137E-03   -0.59569E-03  2984   0.217E-01    0.391E-01
DAV:   7    -0.991287990646E+03    0.91259E-03   -0.25816E-03  2360   0.149E-01    0.172E-01
DAV:   8    -0.991288012005E+03   -0.21360E-04   -0.17071E-03  2096   0.106E-01
   1 F= -.99128801E+03 E0= -.99128801E+03  d E =-.141963E-18  mag=    45.0000

  free  energy   TOTEN  =      -991.28801201 eV
  energy  without entropy=     -991.28801201  energy(sigma->0) =     -991.28801201
```

At this charge every ion could keep its nominal one. It started from the perfect crystal's positions, slightly shaken. In 19 steps F fell by 1.43 eV, E0 ended at −991.2880 eV, and the largest force ended at 0.035 eV/Å. The cell's moment is 45.00 μB, against 48.00 without the defect. The relaxation and the second sampling of k took 74 min of wall time on 16 CPU cores.

Its atoms are Cl 1 to 80, Cr 81 to 95 and Sn 96 to 103. These are the relaxed atoms nearest to the defect, and any others that moved far, with the moments that VASP found in their spheres.

| Atom | From the defect (Å) | Offset x, y, z (Å) | Moved (Å) | Moment (μB) |
|---|---|---|---|---|
| Cl80 | 2.32 | −0.81 −1.65 −1.42 | 0.24 | 0.01 |
| Cl59 | 2.34 | 0.89 −1.62 1.44 | 0.19 | 0.01 |
| Cl61 | 2.48 | −1.21 1.81 −1.18 | 0.14 | 0.00 |
| Cl3 | 2.50 | 1.18 1.84 1.21 | 0.15 | 0.00 |
| Cl73 | 2.73 | −2.25 −0.20 1.53 | 0.48 | −0.01 |
| Cl54 | 2.78 | 2.30 −0.17 −1.55 | 0.52 | −0.01 |
| Cr88 | 3.29 | −0.04 3.29 0.01 | 0.14 | 2.78 |
| Cr92 | 3.35 | −0.88 −1.66 2.77 | 0.20 | 2.78 |
| Cr89 | 3.37 | 0.95 −1.67 −2.77 | 0.26 | 2.78 |
| Cl53 | 4.11 | −0.14 −0.02 −4.10 | 0.21 | −0.03 |
| Cl74 | 4.11 | 0.16 0.01 4.11 | 0.20 | −0.03 |
| Cl15 | 4.21 | 1.72 3.50 −1.59 | 0.04 | −0.03 |
| Cl36 | 4.26 | −1.80 3.52 1.60 | 0.08 | −0.03 |
| Cl64 | 4.31 | −1.89 −3.49 1.68 | 0.12 | −0.03 |
| Cl68 | 4.37 | −4.10 −0.80 −1.28 | 0.39 | 0.00 |
| Cl46 | 4.39 | 4.14 −0.70 1.28 | 0.31 | 0.00 |
| Sn103 | 5.01 | −4.93 −0.32 0.82 | 0.77 | 0.00 |
| Sn96 | 5.05 | 4.98 −0.24 −0.82 | 0.71 | 0.00 |
| Cl45 | 6.08 | −5.22 −2.17 2.24 | 0.36 | 0.00 |
| Cl67 | 6.11 | 5.29 −2.01 −2.30 | 0.31 | 0.00 |
| Cl10 | 7.05 | −4.91 5.06 −0.15 | 0.64 | 0.00 |
| Cl72 | 7.21 | −7.21 −0.22 0.14 | 0.71 | 0.00 |

VASP's levels round the last filled one were these, in eV.

```
 spin component 1
 k-point     1 :       0.2300   -0.1050   -0.2500
  band No.  band energies     occupation
    460       0.6922      1.00000
    461       0.9704      1.00000
    462       0.9933      1.00000
    463       1.1776      1.00000
    464       1.2745      1.00000
    465       1.2908      1.00000
    466       2.5357      0.00000
    467       2.5928      0.00000
    468       2.6649      0.00000
    469       2.6841      0.00000
    470       2.7125      0.00000
    471       2.7227      0.00000
 spin component 2
 k-point     1 :       0.2300   -0.1050   -0.2500
  band No.  band energies     occupation
    415       0.4813      1.00000
    416       0.6293      1.00000
    417       0.6549      1.00000
    418       0.7505      1.00000
    419       0.9470      1.00000
    420       1.1763      1.00000
    421       2.9873      0.00000
    422       3.0780      0.00000
    423       3.1441      0.00000
    424       3.2073      0.00000
    425       3.2262      0.00000
    426       3.3000      0.00000
```

The mean potential at the atoms differs from the perfect cell's so that +0.006 eV is added to each, and the perfect cell's highest filled level, −0.348 eV, is taken away. The shares are from VASP's projections on the atoms.

| Spin | Band | Level (eV) | Filling | Atoms spanned | Largest shares |
|---|---|---|---|---|---|
| up | 460 | 1.05 | 1.00 | 6.6 | Cl80 23%, Cl61 20%, Cl3 16% |
| up | 461 | 1.32 | 1.00 | 2.6 | Cl3 58%, Cr88 18%, Cl61 12% |
| up | 462 | 1.35 | 1.00 | 3.1 | Cl61 54%, Cr88 16%, Cl3 8% |
| up | 463 | 1.53 | 1.00 | 5.1 | Cl3 28%, Cl61 24%, Cl59 19% |
| up | 464 | 1.63 | 1.00 | 3.4 | Cl59 38%, Cl80 37%, Cr92 6% |
| up | 465 | 1.64 | 1.00 | 5.3 | Cl61 28%, Cl3 22%, Cr88 21% |
| up | 466 | 2.89 | 0.00 | 1.9 | Cr82 72%, Cl14 8%, Cl33 8% |
| up | 467 | 2.95 | 0.00 | 1.9 | Cr82 71%, Cl19 6%, Cl21 6% |
| up | 468 | 3.02 | 0.00 | 2.3 | Cr81 65%, Cl40 6%, Cl39 5% |
| up | 469 | 3.04 | 0.00 | 2.5 | Cr85 62%, Cr95 6%, Cl19 5% |
| up | 470 | 3.07 | 0.00 | 2.6 | Cr81 61%, Cl13 6%, Cl2 6% |
| up | 471 | 3.08 | 0.00 | 2.7 | Cr95 60%, Cl58 6%, Cl21 6% |
| down | 415 | 0.83 | 1.00 | 5.1 | Cl80 30%, Cl59 27%, Cl61 13% |
| down | 416 | 0.98 | 1.00 | 2.4 | Cl3 63%, Cl61 8%, Cl54 5% |
| down | 417 | 1.01 | 1.00 | 2.2 | Cl61 67%, Cl3 11%, Cl73 5% |
| down | 418 | 1.10 | 1.00 | 5.9 | Cl59 25%, Cl80 24%, Cl3 15% |
| down | 419 | 1.30 | 1.00 | 3 | Cl80 41%, Cl59 41% |
| down | 420 | 1.53 | 1.00 | 3.4 | Cl61 38%, Cl3 36%, Cl59 9% |
| down | 421 | 3.34 | 0.00 | 17.7 | Sn100 11%, Sn98 11%, Sn99 10% |

VASP's potentials at the atoms were these, in eV.

```
       1 -97.5177       2 -97.5472       3 -95.0971       4 -97.4926       5 -97.8153
       6 -97.8132       7 -97.6336       8 -97.6310       9 -97.7969      10 -96.2143
      11 -97.7873      12 -97.6551      13 -97.5468      14 -97.7697      15 -96.9767
      16 -97.4898      17 -97.4324      18 -96.8360      19 -97.6957      20 -97.5587
      21 -97.6976      22 -97.4743      23 -97.4611      24 -97.4937      25 -97.6930
      26 -97.5411      27 -97.8957      28 -97.7780      29 -96.9333      30 -97.8359
      31 -97.7420      32 -97.6938      33 -97.7757      34 -97.5191      35 -97.4544
      36 -96.9418      37 -96.8131      38 -97.4393      39 -97.5564      40 -97.6993
      41 -97.4497      42 -97.1469      43 -97.6899      44 -97.0962      45 -97.0173
      46 -96.7687      47 -97.8766      48 -97.6532      49 -97.7114      50 -97.7369
      51 -96.8366      52 -97.6668      53 -97.1349      54 -96.2331      55 -97.5129
      56 -97.5333      57 -97.5063      58 -97.4536      59 -95.2919      60 -97.0322
      61 -95.0864      62 -97.1053      63 -97.5117      64 -97.2025      65 -97.7439
      66 -97.7348      67 -96.9416      68 -96.8017      69 -97.7645      70 -97.6064
      71 -97.5828      72 -96.2126      73 -96.2594      74 -97.1609      75 -97.5715
      76 -97.5648      77 -97.4783      78 -97.4955      79 -97.0109      80 -95.2880
      81-161.2635      82-161.3969      83-160.8963      84-161.1670      85-161.2468
      86-160.9941      87-160.9108      88-159.8045      89-160.2731      90-161.0373
      91-161.1372      92-160.2863      93-160.9837      94-161.0149      95-161.2198
      96-111.4892      97-112.2755      98-112.3714      99-112.3521     100-112.3791
     101-112.2629     102-112.1705     103-111.4867
```

The point-charge model gives +3.315 eV for the images. Beyond 6.60 Å the 59 far atoms' potentials differ from the model's by −0.034 V, with a scatter of 0.240 V. So E_corr = 3.315 − (−3)(−0.034) = +3.214 eV.

E_defect − E_perfect = −991.2880 − (−1015.3131) = 24.025 eV.

With the second sampling of k the same atoms gave this.

```
   1 F= -.99143012E+03 E0= -.99143012E+03  d E =-.208554E-13  mag=    45.0000
```

There the difference is −991.4301 − (−1015.4622) = 24.032 eV. The error bar is √(0.007² + 0.721² + 0.002²), which is rounded to 0.72 eV.

Against the pure elements, with E_F = 0, E_f = 24.025 + (3.214) + (−11.849) + (−3)(−0.346) = 16.43 ± 0.72 eV. It becomes 16.43 + (−7.27) = 9.16 eV when Cl-rich and 16.43 + (−4.52) = 11.91 eV when Cl-poor.

##### Its transition levels

Its lowest states cross where E_F = (11.08 − (10.41))/1 = 0.67 eV, from 0 to −1 and E_F = (13.17 − (11.08))/1 = 2.10 eV, from −1 to −2.

#### The Cr interstitial, from void 3

##### Charge +3

VASP printed this energy after each step of the relaxation, in eV, and then these last iterations.

```
   1 F= -.10289088E+04 E0= -.10289026E+04  d E =-.123089E-01  mag=    51.0000
   1 F= -.10310882E+04 E0= -.10310834E+04  d E =-.103109E+04  mag=    51.0000
   2 F= -.10317989E+04 E0= -.10317961E+04  d E =-.103180E+04  mag=    51.0000
   3 F= -.10318985E+04 E0= -.10318983E+04  d E =-.103190E+04  mag=    51.0000
   4 F= -.10319406E+04 E0= -.10319406E+04  d E =-.103194E+04  mag=    51.0000
   5 F= -.10319582E+04 E0= -.10319582E+04  d E =-.103196E+04  mag=    51.0000
   6 F= -.10319804E+04 E0= -.10319804E+04  d E =-.103198E+04  mag=    51.0000
   7 F= -.10320077E+04 E0= -.10320077E+04  d E =-.103201E+04  mag=    51.0000
   8 F= -.10319698E+04 E0= -.10319698E+04  d E =-.103197E+04  mag=    51.0000
   9 F= -.10320247E+04 E0= -.10320247E+04  d E =-.103202E+04  mag=    51.0000
  10 F= -.10320382E+04 E0= -.10320382E+04  d E =-.103204E+04  mag=    51.0000
  11 F= -.10320608E+04 E0= -.10320608E+04  d E =-.103206E+04  mag=    51.0000
  12 F= -.10321164E+04 E0= -.10321164E+04  d E =-.103212E+04  mag=    51.0000
  13 F= -.10321684E+04 E0= -.10321684E+04  d E =-.103217E+04  mag=    51.0000
  14 F= -.10321695E+04 E0= -.10321695E+04  d E =-.103217E+04  mag=    51.0000
  15 F= -.10322508E+04 E0= -.10322508E+04  d E =-.103225E+04  mag=    51.0000
  16 F= -.10323258E+04 E0= -.10323258E+04  d E =-.103233E+04  mag=    51.0000
  17 F= -.10324779E+04 E0= -.10324779E+04  d E =-.103248E+04  mag=    51.0000
  18 F= -.10325662E+04 E0= -.10325662E+04  d E =-.103257E+04  mag=    51.0000
  19 F= -.10326323E+04 E0= -.10326323E+04  d E =-.103263E+04  mag=    51.0000
  20 F= -.10326788E+04 E0= -.10326788E+04  d E =-.103268E+04  mag=    51.0000
  21 F= -.10327265E+04 E0= -.10327265E+04  d E =-.103273E+04  mag=    51.0000
  22 F= -.10327275E+04 E0= -.10327275E+04  d E =-.103273E+04  mag=    51.0000
  23 F= -.10327785E+04 E0= -.10327785E+04  d E =-.103278E+04  mag=    51.0000
  24 F= -.10327698E+04 E0= -.10327698E+04  d E =-.103277E+04  mag=    51.0000
  25 F= -.10327956E+04 E0= -.10327956E+04  d E =-.103280E+04  mag=    51.0000
  26 F= -.10327845E+04 E0= -.10327845E+04  d E =-.103278E+04  mag=    51.0000
  27 F= -.10328193E+04 E0= -.10328193E+04  d E =-.103282E+04  mag=    51.0000
  28 F= -.10328120E+04 E0= -.10328120E+04  d E =-.103281E+04  mag=    51.0000
  29 F= -.10328344E+04 E0= -.10328344E+04  d E =-.103283E+04  mag=    51.0000
  30 F= -.10328317E+04 E0= -.10328317E+04  d E =-.103283E+04  mag=    51.0000
  31 F= -.10328473E+04 E0= -.10328473E+04  d E =-.103285E+04  mag=    51.0000
  32 F= -.10328467E+04 E0= -.10328467E+04  d E =-.103285E+04  mag=    51.0000
  33 F= -.10328620E+04 E0= -.10328620E+04  d E =-.103286E+04  mag=    51.0000
  34 F= -.10328627E+04 E0= -.10328627E+04  d E =-.103286E+04  mag=    51.0000
  35 F= -.10328700E+04 E0= -.10328700E+04  d E =-.103287E+04  mag=    51.0000
  36 F= -.10328770E+04 E0= -.10328770E+04  d E =-.103288E+04  mag=    51.0000
  37 F= -.10328885E+04 E0= -.10328885E+04  d E =-.103289E+04  mag=    51.0000
  38 F= -.10328891E+04 E0= -.10328891E+04  d E =-.103289E+04  mag=    51.0000
  39 F= -.10328986E+04 E0= -.10328986E+04  d E =-.103290E+04  mag=    51.0000
  40 F= -.10329049E+04 E0= -.10329049E+04  d E =-.103290E+04  mag=    51.0000
  41 F= -.10329125E+04 E0= -.10329125E+04  d E =-.103291E+04  mag=    51.0000
  42 F= -.10329186E+04 E0= -.10329186E+04  d E =-.103292E+04  mag=    51.0000
  43 F= -.10329244E+04 E0= -.10329244E+04  d E =-.103292E+04  mag=    51.0000
  44 F= -.10329454E+04 E0= -.10329454E+04  d E =-.103295E+04  mag=    51.0000
  45 F= -.10329706E+04 E0= -.10329706E+04  d E =-.103297E+04  mag=    51.0000
  46 F= -.10329873E+04 E0= -.10329873E+04  d E =-.103299E+04  mag=    51.0000
  47 F= -.10328902E+04 E0= -.10328902E+04  d E =-.103289E+04  mag=    51.0000
  48 F= -.10330098E+04 E0= -.10330098E+04  d E =-.103301E+04  mag=    51.0000
  49 F= -.10330046E+04 E0= -.10330046E+04  d E =-.103300E+04  mag=    51.0000
  50 F= -.10330297E+04 E0= -.10330297E+04  d E =-.103303E+04  mag=    51.0000
  51 F= -.10330353E+04 E0= -.10330353E+04  d E =-.103304E+04  mag=    51.0000
  52 F= -.10330395E+04 E0= -.10330395E+04  d E =-.103304E+04  mag=    51.0000
  53 F= -.10330427E+04 E0= -.10330427E+04  d E =-.103304E+04  mag=    51.0000
  54 F= -.10330446E+04 E0= -.10330446E+04  d E =-.103304E+04  mag=    51.0000
  55 F= -.10330454E+04 E0= -.10330454E+04  d E =-.103305E+04  mag=    51.0000
  56 F= -.10330475E+04 E0= -.10330475E+04  d E =-.103305E+04  mag=    51.0000
  57 F= -.10330490E+04 E0= -.10330490E+04  d E =-.103305E+04  mag=    51.0000
   1 F= -.10330504E+04 E0= -.10330504E+04  d E =-.810265E-64  mag=    51.0000

       N       E                     dE             d eps       ncg     rms          rms(c)
DAV:   1    -0.103305030169E+04   -0.10331E+04   -0.96719E-03  1672   0.136E-01    0.792E-02
DAV:   2    -0.103305038764E+04   -0.85951E-04   -0.86795E-04  1248   0.101E-01    0.688E-02
DAV:   3    -0.103305042665E+04   -0.39011E-04   -0.38983E-04  1248   0.633E-02
   1 F= -.10330504E+04 E0= -.10330504E+04  d E =-.810265E-64  mag=    51.0000

  free  energy   TOTEN  =     -1033.05042665 eV
  energy  without entropy=    -1033.05042665  energy(sigma->0) =    -1033.05042665
```

At this charge every ion could keep its nominal one. It started from PET-MAD's structure, slightly shaken. In 59 steps F fell by 4.14 eV, E0 ended at −1033.0504 eV, and the largest force ended at 0.065 eV/Å. The cell's moment is 51.00 μB, against 48.00 without the defect. The relaxation and the second sampling of k took 230 min of wall time on 16 CPU cores.

Its atoms are Cl 1 to 80, Cr 81 to 97 and Sn 98 to 105. These are the relaxed atoms nearest to the defect, and any others that moved far, with the moments that VASP found in their spheres.

| Atom | From the defect (Å) | Offset x, y, z (Å) | Moved (Å) | Moment (μB) |
|---|---|---|---|---|
| Cr97 (the defect's) | 0.00 | 0.00 0.00 0.00 |  | 2.79 |
| Cl45 | 2.21 | −1.14 1.46 −1.20 | 0.51 | 0.00 |
| Cl50 | 2.38 | −0.91 −1.89 −1.12 | 2.05 | −0.02 |
| Cl8 | 2.38 | −1.61 −0.04 1.75 | 1.87 | −0.02 |
| Cl60 | 2.41 | 1.23 1.70 1.18 | 0.17 | −0.03 |
| Cl64 | 2.42 | 1.89 −0.05 −1.51 | 0.17 | −0.05 |
| Cl57 | 2.49 | 1.27 −1.74 1.24 | 0.19 | −0.02 |
| Cr93 | 3.58 | 3.12 1.72 −0.31 | 0.14 | 2.81 |
| Cr91 | 3.63 | 3.13 −1.81 −0.29 | 0.06 | 2.81 |
| Sn103 | 3.98 | −3.39 1.58 1.35 | 1.03 | 0.00 |
| Cl73 | 4.23 | 2.06 3.32 −1.61 | 0.12 | −0.03 |
| Cl62 | 4.25 | 4.16 −0.04 0.87 | 0.11 | −0.03 |
| Cl76 | 4.30 | 2.07 −3.43 −1.59 | 0.05 | −0.03 |
| Sn102 | 4.38 | −2.29 −2.06 −3.11 | 0.73 | 0.00 |
| Cl71 | 4.41 | −2.22 −3.57 1.35 | 0.64 | 0.00 |
| Cl49 | 4.62 | −2.53 3.68 1.19 | 1.87 | 0.00 |
| Cl65 | 4.64 | −4.56 0.73 −0.41 | 1.66 | 0.00 |
| Cl69 | 4.90 | −2.49 −0.09 −4.22 | 1.03 | 0.00 |
| Cl68 | 5.40 | −0.74 3.15 −4.32 | 0.42 | 0.00 |
| Cl6 | 5.48 | −4.19 −2.83 −2.14 | 0.61 | 0.00 |
| Cl27 | 5.69 | −1.11 −3.69 −4.19 | 2.02 | 0.00 |
| Cl7 | 5.76 | −2.79 −1.88 4.67 | 0.45 | 0.00 |
| Cl12 | 5.78 | −4.57 1.32 3.29 | 1.33 | 0.00 |
| Cl51 | 5.82 | −0.95 5.57 −1.42 | 0.55 | 0.00 |

VASP's levels round the last filled one were these, in eV.

```
 spin component 1
 k-point     1 :       0.2300   -0.1050   -0.2500
  band No.  band energies     occupation
    474      -0.1191      1.00000
    475      -0.0970      1.00000
    476      -0.0783      1.00000
    477      -0.0676      1.00000
    478      -0.0104      1.00000
    479      -0.0071      1.00000
    480       1.5058      0.00000
    481       1.7866      0.00000
    482       2.4497      0.00000
    483       2.4973      0.00000
    484       2.5840      0.00000
    485       2.6701      0.00000
 spin component 2
 k-point     1 :       0.2300   -0.1050   -0.2500
  band No.  band energies     occupation
    423      -0.4340      1.00000
    424      -0.4240      1.00000
    425      -0.4067      1.00000
    426      -0.3658      1.00000
    427      -0.3521      1.00000
    428      -0.3197      1.00000
    429       2.7522      0.00000
    430       2.8076      0.00000
    431       2.8454      0.00000
    432       3.1969      0.00000
    433       3.2325      0.00000
    434       3.2458      0.00000
```

The mean potential at the atoms differs from the perfect cell's so that −0.045 eV is added to each, and the perfect cell's highest filled level, −0.348 eV, is taken away. The shares are from VASP's projections on the atoms.

| Spin | Band | Level (eV) | Filling | Atoms spanned | Largest shares |
|---|---|---|---|---|---|
| up | 474 | 0.18 | 1.00 | 28.5 | Cl56 10%, Cl14 6%, Cr82 6% |
| up | 475 | 0.21 | 1.00 | 23.5 | Cl53 11%, Cl61 7%, Cr88 6% |
| up | 476 | 0.23 | 1.00 | 26.8 | Cr85 9%, Cl19 8%, Cl34 7% |
| up | 477 | 0.24 | 1.00 | 23.6 | Cl18 11%, Cr83 9%, Cl17 7% |
| up | 478 | 0.29 | 1.00 | 15.7 | Cl22 17%, Cr85 9%, Cr83 6% |
| up | 479 | 0.30 | 1.00 | 26 | Cl18 8%, Cl17 8%, Cr83 7% |
| up | 480 | 1.81 | 0.00 | 2.2 | Cr97 66%, Cr86 11%, Cl50 6% |
| up | 481 | 2.09 | 0.00 | 2.6 | Cr97 59%, Cr84 15%, Cl45 9% |
| up | 482 | 2.75 | 0.00 | 2 | Cr91 71%, Cl75 8%, Cl64 5% |
| up | 483 | 2.80 | 0.00 | 2.4 | Cr93 63%, Cl74 7%, Cr86 6% |
| up | 484 | 2.89 | 0.00 | 6.5 | Cr84 30%, Cr86 21%, Cr93 10% |
| up | 485 | 2.97 | 0.00 | 4.4 | Cr91 45%, Cr93 13%, Cl62 5% |
| down | 428 | −0.02 | 1.00 | 16.2 | Cl22 13%, Cl9 11%, Cl48 8% |
| down | 429 | 3.06 | 0.00 | 8.5 | Sn98 26%, Cl46 12%, Cl29 11% |
| down | 430 | 3.11 | 0.00 | 5.6 | Cr97 30%, Sn102 24%, Cl69 10% |

VASP's potentials at the atoms were these, in eV.

```
       1 -97.1950       2 -97.1385       3 -97.0387       4 -97.1852       5 -98.1981
       6 -97.5217       7 -96.9539       8 -98.5379       9 -96.7695      10 -97.5503
      11 -97.3707      12 -97.3734      13 -97.2684      14 -97.0535      15 -97.0401
      16 -97.3106      17 -96.9522      18 -96.9039      19 -96.9838      20 -96.9745
      21 -97.0674      22 -96.8781      23 -97.3865      24 -96.9398      25 -96.7788
      26 -96.8496      27 -97.6074      28 -97.3994      29 -97.6781      30 -96.7768
      31 -96.8163      32 -97.3152      33 -96.9745      34 -96.9457      35 -96.9881
      36 -96.9772      37 -97.0466      38 -97.2595      39 -97.2527      40 -97.0640
      41 -97.1788      42 -97.0163      43 -97.1056      44 -96.9503      45 -97.0085
      46 -97.6885      47 -96.8392      48 -96.6726      49 -97.5986      50 -98.4323
      51 -97.4166      52 -96.7768      53 -96.9665      54 -97.1047      55 -97.0635
      56 -97.0067      57 -98.3310      58 -97.4698      59 -97.4369      60 -98.3948
      61 -97.0554      62 -97.5196      63 -97.3453      64 -98.7178      65 -97.5605
      66 -96.7675      67 -98.1732      68 -97.3640      69 -97.6612      70 -96.8912
      71 -96.9520      72 -97.4170      73 -97.3306      74 -97.4636      75 -97.5330
      76 -97.3710      77 -97.0621      78 -96.9952      79 -97.0231      80 -97.0521
      81-160.7727      82-160.6749      83-160.5799      84-161.1528      85-160.5802
      86-161.1198      87-160.8053      88-160.6516      89-160.6498      90-160.8029
      91-161.3635      92-160.7259      93-161.3164      94-160.7271      95-160.6626
      96-160.8219      97-161.9474      98-112.3674      99-111.2759     100-111.3305
     101-112.0232     102-112.2623     103-112.2213     104-111.4099     105-112.0684
```

The point-charge model gives +3.315 eV for the images. Beyond 6.60 Å the 58 far atoms' potentials differ from the model's by +0.153 V, with a scatter of 0.355 V. So E_corr = 3.315 − (+3)(0.153) = +2.855 eV.

E_defect − E_perfect = −1033.0504 − (−1015.3131) = −17.737 eV.

With the second sampling of k the same atoms gave this.

```
   1 F= -.10332109E+04 E0= -.10332109E+04  d E =-.354890E-29  mag=    50.9999
```

There the difference is −1033.2109 − (−1015.4622) = −17.749 eV. The error bar is √(0.011² + 1.066² + 0.003²), which is rounded to 1.07 eV.

Against the pure elements, with E_F = 0, E_f = −17.737 + (2.855) − (−11.849) + (+3)(−0.346) = −4.07 ± 1.07 eV. It becomes −4.07 − (−7.27) = 3.19 eV when Cl-rich and −4.07 − (−4.52) = 0.45 eV when Cl-poor.

##### Charge +2

VASP printed this energy after each step of the relaxation, in eV, and then these last iterations.

```
   1 F= -.10292694E+04 E0= -.10292694E+04  d E =-.590494E-27  mag=    51.9994
   1 F= -.10308457E+04 E0= -.10308457E+04  d E =-.103085E+04  mag=    52.0054
   2 F= -.10317470E+04 E0= -.10317470E+04  d E =-.103175E+04  mag=    52.0003
   3 F= -.10320172E+04 E0= -.10320172E+04  d E =-.103202E+04  mag=    52.0006
   4 F= -.10320785E+04 E0= -.10320785E+04  d E =-.103208E+04  mag=    51.9997
   5 F= -.10321023E+04 E0= -.10321023E+04  d E =-.103210E+04  mag=    51.9998
   6 F= -.10321190E+04 E0= -.10321190E+04  d E =-.103212E+04  mag=    52.0001
   7 F= -.10321300E+04 E0= -.10321300E+04  d E =-.103213E+04  mag=    52.0001
   8 F= -.10321381E+04 E0= -.10321381E+04  d E =-.103214E+04  mag=    52.0000
   9 F= -.10321453E+04 E0= -.10321453E+04  d E =-.103215E+04  mag=    51.9998
  10 F= -.10321521E+04 E0= -.10321521E+04  d E =-.103215E+04  mag=    51.9999
  11 F= -.10321556E+04 E0= -.10321556E+04  d E =-.103216E+04  mag=    51.9999
  12 F= -.10321638E+04 E0= -.10321638E+04  d E =-.103216E+04  mag=    51.9999
  13 F= -.10321672E+04 E0= -.10321672E+04  d E =-.103217E+04  mag=    52.0003
  14 F= -.10321712E+04 E0= -.10321712E+04  d E =-.103217E+04  mag=    52.0000
  15 F= -.10321741E+04 E0= -.10321741E+04  d E =-.103217E+04  mag=    51.9999
  16 F= -.10321798E+04 E0= -.10321798E+04  d E =-.103218E+04  mag=    52.0000
  17 F= -.10321830E+04 E0= -.10321830E+04  d E =-.103218E+04  mag=    51.9999
  18 F= -.10321873E+04 E0= -.10321873E+04  d E =-.103219E+04  mag=    52.0000
  19 F= -.10321899E+04 E0= -.10321899E+04  d E =-.103219E+04  mag=    52.0002
   1 F= -.10321912E+04 E0= -.10321912E+04  d E =-.184691E-19  mag=    52.0000
   1 F= -.10316535E+04 E0= -.10316535E+04  d E =-.602501E-16  mag=    43.9986
   1 F= -.10321509E+04 E0= -.10321509E+04  d E =-.168915E-37  mag=    38.0000
   1 F= -.10321537E+04 E0= -.10321537E+04  d E =-.221441E-34  mag=    38.0000
   1 F= -.10321904E+04 E0= -.10321904E+04  d E =-.170245E-66  mag=    51.9971
   1 F= -.10321911E+04 E0= -.10321911E+04  d E =-.103219E+04  mag=    52.0000
   2 F= -.10321876E+04 E0= -.10321876E+04  d E =-.103219E+04  mag=    52.0000
   3 F= -.10321927E+04 E0= -.10321927E+04  d E =-.103219E+04  mag=    52.0000
   4 F= -.10321847E+04 E0= -.10321847E+04  d E =-.103218E+04  mag=    52.0000
   5 F= -.10321931E+04 E0= -.10321931E+04  d E =-.103219E+04  mag=    52.0000
   6 F= -.10321924E+04 E0= -.10321924E+04  d E =-.103219E+04  mag=    52.0000
   7 F= -.10321928E+04 E0= -.10321928E+04  d E =-.103219E+04  mag=    52.0000
   8 F= -.10321894E+04 E0= -.10321894E+04  d E =-.103219E+04  mag=    52.0000
   9 F= -.10321940E+04 E0= -.10321940E+04  d E =-.103219E+04  mag=    52.0000
  10 F= -.10321956E+04 E0= -.10321956E+04  d E =-.103220E+04  mag=    52.0000
   1 F= -.10321979E+04 E0= -.10321979E+04  d E =-.568321E-24  mag=    52.0000
   1 F= -.10321985E+04 E0= -.10321985E+04  d E =-.300222E-24  mag=    52.0000

       N       E                     dE             d eps       ncg     rms          rms(c)
...
DAV:   4    -0.103218122944E+04    0.12817E+00   -0.67648E-01  2728   0.188E+00    0.120E+00
DAV:   5    -0.103219900991E+04   -0.17780E-01   -0.15412E-01  2928   0.759E-01    0.115E+00
DAV:   6    -0.103220161178E+04   -0.26019E-02   -0.29869E-02  3128   0.289E-01    0.716E-01
DAV:   7    -0.103219900688E+04    0.26049E-02   -0.18289E-02  2928   0.324E-01    0.369E-01
DAV:   8    -0.103219865563E+04    0.35125E-03   -0.45830E-03  2408   0.123E-01    0.143E-01
DAV:   9    -0.103219853710E+04    0.11853E-03   -0.82831E-04  1736   0.700E-02
   1 F= -.10321985E+04 E0= -.10321985E+04  d E =-.300222E-24  mag=    52.0000

  free  energy   TOTEN  =     -1032.19853710 eV
  energy  without entropy=    -1032.19853710  energy(sigma->0) =    -1032.19853710
```

It has 1 electron more than the nominal charges would give. It started from PET-MAD's structure, with the bonds round one or two ions bent to hold the extra charge, slightly shaken. In 37 steps F fell by 2.93 eV, E0 ended at −1032.1985 eV, and the largest force ended at 0.148 eV/Å. The cell's moment is 52.00 μB, against 48.00 without the defect. The last 13 of those steps, a run of their own, and the second sampling of k took 62 min of wall time on 16 CPU cores.

Its atoms are Cl 1 to 80, Cr 81 to 97 and Sn 98 to 105. These are the relaxed atoms nearest to the defect, and any others that moved far, with the moments that VASP found in their spheres.

| Atom | From the defect (Å) | Offset x, y, z (Å) | Moved (Å) | Moment (μB) |
|---|---|---|---|---|
| Cr97 (the defect's) | 0.00 | 0.00 0.00 0.00 |  | 3.54 |
| Cl45 | 2.44 | −1.69 1.53 −0.85 | 0.37 | −0.02 |
| Cl60 | 2.46 | 1.35 1.75 1.08 | 0.21 | −0.03 |
| Cl50 | 2.47 | −0.63 −1.69 −1.69 | 1.51 | −0.02 |
| Cl57 | 2.47 | 1.45 −1.68 1.10 | 0.19 | −0.03 |
| Cl64 | 2.76 | 2.23 0.02 −1.64 | 0.20 | −0.01 |
| Cl71 | 3.39 | −1.77 −2.47 1.51 | 0.45 | 0.00 |
| Cl8 | 3.53 | −1.79 1.57 2.61 | 0.10 | 0.00 |
| Cr93 | 3.75 | 3.30 1.74 −0.39 | 0.14 | 2.81 |
| Cr91 | 3.78 | 3.35 −1.71 −0.39 | 0.14 | 2.81 |
| Cl4 | 4.31 | 0.66 −0.01 4.26 | 0.06 | −0.03 |
| Cl73 | 4.37 | 2.23 3.35 −1.69 | 0.11 | −0.03 |
| Cl76 | 4.38 | 2.28 −3.36 −1.65 | 0.09 | −0.03 |
| Cl62 | 4.44 | 4.37 0.03 0.81 | 0.08 | −0.03 |
| Sn102 | 4.46 | −2.69 −2.08 −2.88 | 0.93 | 0.00 |
| Cl68 | 4.92 | −0.32 2.47 −4.24 | 0.48 | 0.00 |
| Cl69 | 5.06 | −3.23 −0.10 −3.89 | 0.95 | 0.00 |
| Cl6 | 5.12 | −4.13 −2.73 −1.27 | 0.85 | 0.00 |
| Cl11 | 5.53 | −1.15 −5.30 −1.07 | 0.52 | 0.00 |
| Cl27 | 6.10 | −2.09 −3.65 −4.42 | 1.05 | 0.00 |
| Cl66 | 7.56 | 6.78 1.68 2.88 | 0.30 | 0.00 |

VASP's levels round the last filled one were these, in eV.

```
 spin component 1
 k-point     1 :       0.2300   -0.1050   -0.2500
  band No.  band energies     occupation
    475      -0.2161      1.00000
    476      -0.1849      1.00000
    477      -0.1750      1.00000
    478      -0.1502      1.00000
    479      -0.1078      1.00000
    480      -0.0993      1.00000
    481       1.7816      0.00000
    482       2.3973      0.00000
    483       2.5267      0.00000
    484       2.5822      0.00000
    485       2.6749      0.00000
    486       2.6965      0.00000
 spin component 2
 k-point     1 :       0.2300   -0.1050   -0.2500
  band No.  band energies     occupation
    423      -0.4748      1.00000
    424      -0.4603      1.00000
    425      -0.4523      1.00000
    426      -0.4322      1.00000
    427      -0.4125      1.00000
    428      -0.3914      1.00000
    429       2.7978      0.00000
    430       2.8770      0.00000
    431       3.5774      0.00000
    432       3.6375      0.00000
    433       3.6867      0.00000
    434       3.6910      0.00000
```

The mean potential at the atoms differs from the perfect cell's so that −0.061 eV is added to each, and the perfect cell's highest filled level, −0.348 eV, is taken away. The shares are from VASP's projections on the atoms.

| Spin | Band | Level (eV) | Filling | Atoms spanned | Largest shares |
|---|---|---|---|---|---|
| up | 476 | 0.10 | 1.00 | 30.1 | Cl53 7%, Cl61 6%, Cr88 6% |
| up | 477 | 0.11 | 1.00 | 27.4 | Cl20 9%, Cl19 7%, Cl34 6% |
| up | 478 | 0.14 | 1.00 | 26.4 | Cr83 10%, Cl36 7%, Cl18 6% |
| up | 479 | 0.18 | 1.00 | 17.3 | Cl22 14%, Cr85 11%, Cl24 10% |
| up | 480 | 0.19 | 1.00 | 21.4 | Cl18 11%, Cr83 9%, Cl19 6% |
| up | 481 | 2.07 | 0.00 | 2.4 | Cr97 62%, Cr84 10%, Cr86 9% |
| up | 482 | 2.68 | 0.00 | 4.1 | Cr84 37%, Cr86 31%, Cr91 6% |
| up | 483 | 2.81 | 0.00 | 2.6 | Cr91 60%, Cl58 5%, Cl75 5% |
| up | 484 | 2.87 | 0.00 | 2.5 | Cr93 62%, Cl59 7%, Cr91 5% |
| up | 485 | 2.96 | 0.00 | 5.9 | Cr91 37%, Cr86 9%, Cr93 9% |
| up | 486 | 2.98 | 0.00 | 6.3 | Cr93 28%, Cr91 25%, Cr86 8% |
| down | 428 | −0.10 | 1.00 | 17.7 | Cl24 15%, Cl22 8%, Cl18 8% |
| down | 429 | 3.09 | 0.00 | 4.3 | Sn105 39%, Cl51 16%, Cl68 16% |

VASP's potentials at the atoms were these, in eV.

```
       1 -97.2600       2 -97.2026       3 -97.0999       4 -97.2566       5 -96.9073
       6 -97.6582       7 -97.1378       8 -97.3094       9 -96.8156      10 -96.7770
      11 -96.9239      12 -97.1550      13 -97.3267      14 -97.2286      15 -97.0908
      16 -97.3719      17 -97.0623      18 -97.0040      19 -97.0908      20 -97.0547
      21 -97.1641      22 -97.0049      23 -97.4035      24 -96.9904      25 -96.8177
      26 -97.0212      27 -97.6941      28 -96.8073      29 -96.8954      30 -96.9001
      31 -96.8691      32 -96.8008      33 -97.0935      34 -97.0647      35 -97.0980
      36 -97.0431      37 -97.0886      38 -97.3163      39 -97.3303      40 -97.1358
      41 -97.2750      42 -97.1251      43 -97.1780      44 -97.0831      45 -98.5027
      46 -96.8197      47 -96.9288      48 -96.7266      49 -97.2605      50 -98.3845
      51 -97.7172      52 -96.7900      53 -97.0964      54 -97.1968      55 -97.2127
      56 -97.1410      57 -98.2977      58 -97.4708      59 -97.4225      60 -98.2997
      61 -97.1508      62 -97.5505      63 -97.4031      64 -98.1272      65 -97.2036
      66 -96.8483      67 -96.9519      68 -97.7589      69 -97.7351      70 -97.0751
      71 -97.2402      72 -97.6569      73 -97.4816      74 -97.4571      75 -97.5651
      76 -97.4232      77 -97.1651      78 -97.1300      79 -97.1052      80 -97.1926
      81-160.8700      82-160.8083      83-160.6805      84-161.1847      85-160.6807
      86-161.1625      87-160.8307      88-160.7338      89-160.7754      90-160.9090
      91-161.3260      92-160.8370      93-161.2840      94-160.8176      95-160.7912
      96-160.9174      97-160.0311      98-111.3828      99-111.3214     100-111.4260
     101-111.3925     102-112.3819     103-111.7515     104-111.6469     105-112.4121
```

The point-charge model gives +1.473 eV for the images. Beyond 6.60 Å the 59 far atoms' potentials differ from the model's by −0.022 V, with a scatter of 0.100 V. So E_corr = 1.473 − (+2)(−0.022) = +1.518 eV.

E_defect − E_perfect = −1032.1985 − (−1015.3131) = −16.885 eV.

With the second sampling of k the same atoms gave this.

```
   1 F= -.10323571E+04 E0= -.10323571E+04  d E =-.322043E-56  mag=    51.9998
```

There the difference is −1032.3571 − (−1015.4622) = −16.895 eV. The error bar is √(0.009² + 0.200² + 0.006²), which is rounded to 0.20 eV.

Against the pure elements, with E_F = 0, E_f = −16.885 + (1.518) − (−11.849) + (+2)(−0.346) = −4.21 ± 0.20 eV. It becomes −4.21 − (−7.27) = 3.06 eV when Cl-rich and −4.21 − (−4.52) = 0.31 eV when Cl-poor.

##### Charge +1

VASP printed this energy after each step of the relaxation, in eV, and then these last iterations.

```
   1 F= -.10274099E+04 E0= -.10274099E+04  d E =-.338356E-22  mag=    52.9999
   1 F= -.10292111E+04 E0= -.10292111E+04  d E =-.102921E+04  mag=    53.0000
   2 F= -.10299408E+04 E0= -.10299408E+04  d E =-.102994E+04  mag=    53.0003
   3 F= -.10300594E+04 E0= -.10300594E+04  d E =-.103006E+04  mag=    53.0000
   4 F= -.10302023E+04 E0= -.10302023E+04  d E =-.103020E+04  mag=    53.0008
   5 F= -.10302475E+04 E0= -.10302475E+04  d E =-.103025E+04  mag=    53.0003
   6 F= -.10302662E+04 E0= -.10302662E+04  d E =-.103027E+04  mag=    53.0001
   7 F= -.10302716E+04 E0= -.10302716E+04  d E =-.103027E+04  mag=    53.0003
   8 F= -.10302833E+04 E0= -.10302833E+04  d E =-.103028E+04  mag=    53.0001
   9 F= -.10302917E+04 E0= -.10302917E+04  d E =-.103029E+04  mag=    53.0000
  10 F= -.10302976E+04 E0= -.10302976E+04  d E =-.103030E+04  mag=    52.9999
  11 F= -.10302997E+04 E0= -.10302997E+04  d E =-.103030E+04  mag=    52.9994
  12 F= -.10303071E+04 E0= -.10303071E+04  d E =-.103031E+04  mag=    52.9992
  13 F= -.10303109E+04 E0= -.10303109E+04  d E =-.103031E+04  mag=    52.9999
  14 F= -.10303218E+04 E0= -.10303218E+04  d E =-.103032E+04  mag=    53.0000
  15 F= -.10303249E+04 E0= -.10303249E+04  d E =-.103032E+04  mag=    53.0001
  16 F= -.10303265E+04 E0= -.10303265E+04  d E =-.103033E+04  mag=    53.0004
  17 F= -.10303294E+04 E0= -.10303294E+04  d E =-.103033E+04  mag=    53.0000
  18 F= -.10303312E+04 E0= -.10303312E+04  d E =-.103033E+04  mag=    53.0002
   1 F= -.10303310E+04 E0= -.10303310E+04  d E =-.156391E-63  mag=    53.0000

       N       E                     dE             d eps       ncg     rms          rms(c)
...
DAV:   4    -0.103032601466E+04    0.35996E-01   -0.20693E-01  2784   0.152E+00    0.656E-01
DAV:   5    -0.103033172832E+04   -0.57137E-02   -0.54074E-02  2720   0.502E-01    0.747E-01
DAV:   6    -0.103033225552E+04   -0.52720E-03   -0.72452E-03  3096   0.239E-01    0.454E-01
DAV:   7    -0.103033128905E+04    0.96647E-03   -0.46562E-03  2912   0.230E-01    0.291E-01
DAV:   8    -0.103033108053E+04    0.20852E-03   -0.22525E-03  2160   0.111E-01    0.108E-01
DAV:   9    -0.103033097758E+04    0.10294E-03   -0.41381E-04  1288   0.606E-02
   1 F= -.10303310E+04 E0= -.10303310E+04  d E =-.156391E-63  mag=    53.0000

  free  energy   TOTEN  =     -1030.33097758 eV
  energy  without entropy=    -1030.33097758  energy(sigma->0) =    -1030.33097758
```

It has 2 electrons more than the nominal charges would give. It started from PET-MAD's structure, with the bonds round one or two ions bent to hold the extra charge, slightly shaken. In 20 steps F fell by 2.92 eV, E0 ended at −1030.3310 eV, and the largest force ended at 0.028 eV/Å. The cell's moment is 53.00 μB, against 48.00 without the defect. The relaxation and the second sampling of k took 143 min of wall time on 16 CPU cores.

Its atoms are Cl 1 to 80, Cr 81 to 97 and Sn 98 to 105. These are the relaxed atoms nearest to the defect, and any others that moved far, with the moments that VASP found in their spheres.

| Atom | From the defect (Å) | Offset x, y, z (Å) | Moved (Å) | Moment (μB) |
|---|---|---|---|---|
| Cr97 (the defect's) | 0.00 | 0.00 0.00 0.00 |  | 3.91 |
| Cl57 | 2.49 | 1.55 −1.62 1.09 | 0.12 | −0.05 |
| Cl45 | 2.54 | −1.69 1.59 −1.04 | 0.33 | −0.01 |
| Cl60 | 2.61 | 1.48 1.86 1.07 | 0.13 | −0.04 |
| Cl50 | 2.70 | −0.52 −1.57 −2.14 | 1.13 | −0.01 |
| Cl64 | 2.81 | 2.28 0.10 −1.64 | 0.13 | −0.03 |
| Cl71 | 3.12 | −1.71 −2.30 1.24 | 0.49 | 0.00 |
| Cl8 | 3.43 | −1.71 1.67 2.46 | 0.12 | 0.00 |
| Cr91 | 3.80 | 3.41 −1.63 −0.41 | 0.10 | 2.82 |
| Cr93 | 3.85 | 3.36 1.83 −0.42 | 0.11 | 2.82 |
| Cl4 | 4.27 | 0.76 0.08 4.20 | 0.04 | −0.03 |
| Cl76 | 4.37 | 2.35 −3.28 −1.68 | 0.08 | −0.03 |
| Cl73 | 4.48 | 2.29 3.43 −1.74 | 0.08 | −0.03 |
| Cl62 | 4.52 | 4.45 0.12 0.77 | 0.07 | −0.03 |
| Sn102 | 4.57 | −2.56 −1.95 −3.25 | 0.62 | 0.01 |
| Cl6 | 5.02 | −4.04 −2.51 −1.61 | 0.57 | 0.00 |
| Cl68 | 5.13 | −0.29 2.71 −4.35 | 0.32 | 0.00 |
| Cl69 | 5.30 | −3.11 0.02 −4.30 | 0.62 | 0.00 |
| Cl11 | 5.39 | −1.05 −5.12 −1.30 | 0.34 | 0.00 |
| Cl27 | 6.40 | −2.24 −3.62 −4.78 | 0.68 | 0.00 |
| Cl70 | 6.70 | −2.32 −4.89 3.95 | 0.30 | 0.00 |
| Cl66 | 7.65 | 6.87 1.82 2.83 | 0.32 | 0.00 |

VASP's levels round the last filled one were these, in eV.

```
 spin component 1
 k-point     1 :       0.2300   -0.1050   -0.2500
  band No.  band energies     occupation
    476      -0.0941      1.00000
    477       0.6070      1.00000
    478       0.6902      1.00000
    479       0.9130      1.00000
    480       1.1870      1.00000
    481       1.9774      1.00000
    482       2.4786      0.00000
    483       2.7464      0.00000
    484       2.7754      0.00000
    485       2.8202      0.00000
    486       2.8542      0.00000
    487       2.9020      0.00000
 spin component 2
 k-point     1 :       0.2300   -0.1050   -0.2500
  band No.  band energies     occupation
    423      -0.5208      1.00000
    424      -0.5071      1.00000
    425      -0.4822      1.00000
    426      -0.4606      1.00000
    427      -0.4487      1.00000
    428      -0.4321      1.00000
    429       3.0866      0.00000
    430       3.2382      0.00000
    431       3.4949      0.00000
    432       3.5438      0.00000
    433       3.7667      0.00000
    434       3.8274      0.00000
```

The mean potential at the atoms differs from the perfect cell's so that −0.097 eV is added to each, and the perfect cell's highest filled level, −0.348 eV, is taken away. The shares are from VASP's projections on the atoms.

| Spin | Band | Level (eV) | Filling | Atoms spanned | Largest shares |
|---|---|---|---|---|---|
| up | 476 | 0.16 | 1.00 | 12.8 | Cr84 18%, Cl23 17%, Cl16 7% |
| up | 477 | 0.86 | 1.00 | 1.2 | Cr97 91%, Cl57 3% |
| up | 478 | 0.94 | 1.00 | 1.1 | Cr97 94% |
| up | 479 | 1.16 | 1.00 | 1.2 | Cr97 93% |
| up | 480 | 1.44 | 1.00 | 1.3 | Cr97 88%, Cl64 5% |
| up | 481 | 2.23 | 1.00 | 2.7 | Cr97 56%, Cr84 22%, Cr86 6% |
| up | 482 | 2.73 | 0.00 | 4.1 | Cr84 38%, Cr86 29%, Cr97 8% |
| up | 483 | 3.00 | 0.00 | 2.6 | Cr91 61%, Cr93 6%, Cl75 5% |
| up | 484 | 3.03 | 0.00 | 2.6 | Cr93 61%, Cr91 7%, Cl59 5% |
| up | 485 | 3.07 | 0.00 | 9.4 | Cr86 21%, Cr93 14%, Cr91 13% |
| up | 486 | 3.11 | 0.00 | 4.5 | Cr91 39%, Cr93 24%, Cl62 6% |
| down | 428 | −0.18 | 1.00 | 22.5 | Cl19 12%, Cl24 8%, Cl23 7% |
| down | 429 | 3.34 | 0.00 | 4.6 | Sn105 38%, Cl51 15%, Cl68 15% |

VASP's potentials at the atoms were these, in eV.

```
       1 -97.0392       2 -97.1545       3 -97.1422       4 -97.2206       5 -97.0549
       6 -97.4210       7 -97.2927       8 -97.3721       9 -97.0131      10 -96.9338
      11 -97.0550      12 -97.2179      13 -97.2051      14 -97.2127      15 -97.1019
      16 -97.1329      17 -97.1023      18 -97.0756      19 -97.1173      20 -97.0453
      21 -97.1759      22 -97.0842      23 -96.9578      24 -97.0613      25 -96.9762
      26 -97.1520      27 -97.4959      28 -96.9656      29 -97.0358      30 -97.0456
      31 -97.0037      32 -96.9403      33 -97.1537      34 -97.0805      35 -97.1566
      36 -97.0984      37 -97.0838      38 -97.0887      39 -97.1933      40 -97.1502
      41 -97.1990      42 -97.1568      43 -97.1723      44 -97.1373      45 -98.0942
      46 -96.9731      47 -97.0677      48 -96.8954      49 -97.3236      50 -97.8570
      51 -97.5181      52 -96.9384      53 -97.0944      54 -97.2033      55 -97.1975
      56 -97.1937      57 -97.8403      58 -97.3502      59 -97.3423      60 -97.8473
      61 -97.1644      62 -97.3951      63 -97.1796      64 -97.8713      65 -97.2789
      66 -96.9661      67 -97.0831      68 -97.5251      69 -97.4743      70 -97.2158
      71 -97.4481      72 -97.4396      73 -97.4026      74 -97.3152      75 -97.3194
      76 -97.3269      77 -97.1857      78 -97.1422      79 -97.0696      80 -97.1964
      81-160.8239      82-160.8316      83-160.7433      84-160.1887      85-160.7213
      86-160.7512      87-160.7657      88-160.7681      89-160.7855      90-160.9004
      91-161.1086      92-160.8272      93-161.1091      94-160.7276      95-160.8174
      96-160.8900      97-157.0928      98-111.5413      99-111.4966     100-111.5687
     101-111.5487     102-112.0836     103-111.8394     104-111.8253     105-112.1499
```

The point-charge model gives +0.368 eV for the images. Beyond 6.60 Å the 58 far atoms' potentials differ from the model's by −0.094 V, with a scatter of 0.049 V. So E_corr = 0.368 − (+1)(−0.094) = +0.462 eV.

E_defect − E_perfect = −1030.3310 − (−1015.3131) = −15.018 eV.

With the second sampling of k the same atoms gave this.

```
   1 F= -.10304891E+04 E0= -.10304891E+04  d E =-.867161E-13  mag=    52.9999
```

There the difference is −1030.4891 − (−1015.4622) = −15.027 eV. The error bar is √(0.009² + 0.049² + 0.002²), which is rounded to 0.05 eV.

Against the pure elements, with E_F = 0, E_f = −15.018 + (0.462) − (−11.849) + (+1)(−0.346) = −3.05 ± 0.05 eV. It becomes −3.05 − (−7.27) = 4.21 eV when Cl-rich and −3.05 − (−4.52) = 1.47 eV when Cl-poor.

##### Its transition levels

Its lowest states cross where E_F = (−3.05 − (−4.21))/1 = 1.16 eV, from +2 to +1.

#### The Cr-on-Sn antisite, on site Sn1

##### Charge +1

VASP printed this energy after each step of the relaxation, in eV, and then these last iterations.

```
   1 F= -.10028139E+04 E0= -.10028093E+04  d E =-.923070E-02  mag=    49.0000
   1 F= -.10034094E+04 E0= -.10034026E+04  d E =-.100341E+04  mag=    49.0000
   2 F= -.10034511E+04 E0= -.10034436E+04  d E =-.100345E+04  mag=    49.0007
   3 F= -.10034618E+04 E0= -.10034542E+04  d E =-.100346E+04  mag=    49.0000
   4 F= -.10034634E+04 E0= -.10034560E+04  d E =-.100346E+04  mag=    49.0000
   5 F= -.10034644E+04 E0= -.10034570E+04  d E =-.100346E+04  mag=    49.0001
   1 F= -.10034650E+04 E0= -.10034577E+04  d E =-.146164E-01  mag=    49.0000
   1 F= -.10031847E+04 E0= -.10031770E+04  d E =-.154090E-01  mag=    48.9977
   1 F= -.10034632E+04 E0= -.10034556E+04  d E =-.152044E-01  mag=    48.9999
   1 F= -.10034641E+04 E0= -.10034566E+04  d E =-.150075E-01  mag=    49.0000

       N       E                     dE             d eps       ncg     rms          rms(c)
...
DAV:   7    -0.100346540722E+04    0.48043E-03   -0.13536E-02  2832   0.338E-01    0.904E-01
DAV:   8    -0.100346492853E+04    0.47869E-03   -0.83500E-03  3296   0.252E-01    0.277E-01
DAV:   9    -0.100346510327E+04   -0.17474E-03   -0.31230E-03  2456   0.117E-01    0.212E-01
DAV:  10    -0.100346458664E+04    0.51663E-03   -0.49156E-04  1408   0.710E-02    0.122E-01
DAV:  11    -0.100346410087E+04    0.48577E-03   -0.11878E-03  1904   0.105E-01    0.714E-02
DAV:  12    -0.100346407155E+04    0.29324E-04   -0.70341E-04  1592   0.688E-02
   1 F= -.10034641E+04 E0= -.10034566E+04  d E =-.150075E-01  mag=    49.0000

  free  energy   TOTEN  =     -1003.46407155 eV
  energy  without entropy=    -1003.44906401  energy(sigma->0) =    -1003.45656778
```

It started from the perfect crystal's positions, with the bonds round one or two ions bent to hold the extra charge, slightly shaken. In 10 steps F fell by 0.65 eV, E0 ended at −1003.4566 eV, and the largest force ended at 0.049 eV/Å. The cell's moment is 49.00 μB, against 48.00 without the defect. The relaxation and the second sampling of k took 63 min of wall time on 16 CPU cores.

Its atoms are Cl 1 to 80, Cr 81 to 97 and Sn 98 to 104. These are the relaxed atoms nearest to the defect, and any others that moved far, with the moments that VASP found in their spheres.

| Atom | From the defect (Å) | Offset x, y, z (Å) | Moved (Å) | Moment (μB) |
|---|---|---|---|---|
| Cr97 (the defect's) | 0.00 | 0.00 0.00 0.00 | 0.03 | 1.95 |
| Cl6 | 2.11 | −1.15 −0.30 1.75 | 0.17 | −0.06 |
| Cl50 | 2.11 | 2.03 0.20 0.53 | 0.18 | −0.06 |
| Cl69 | 2.12 | −0.61 1.77 −0.98 | 0.18 | −0.06 |
| Cl27 | 2.12 | −0.22 −1.67 −1.29 | 0.22 | −0.06 |
| Cl14 | 3.99 | −3.88 0.09 −0.95 | 0.01 | −0.05 |
| Cl47 | 4.12 | 2.53 0.50 −3.22 | 0.05 | 0.00 |
| Cl11 | 4.25 | 1.55 −3.24 2.27 | 0.06 | 0.00 |
| Cl45 | 4.37 | 1.09 3.33 2.62 | 0.03 | 0.00 |
| Cl32 | 5.05 | −1.32 −4.85 0.56 | 0.06 | −0.01 |
| Cl2 | 5.14 | −3.83 −3.24 −1.14 | 0.01 | −0.04 |
| Cl19 | 5.19 | −4.59 −1.44 1.93 | 0.02 | −0.04 |
| Cl39 | 5.19 | −3.17 −1.42 −3.86 | 0.00 | −0.04 |
| Cl71 | 5.20 | 0.68 −0.98 5.06 | 0.03 | 0.00 |

VASP's levels round the last filled one were these, in eV.

```
 spin component 1
 k-point     1 :       0.2300   -0.1050   -0.2500
  band No.  band energies     occupation
    467      -0.4877      0.99735
    468      -0.4824      0.99205
    469      -0.4769      0.97859
    470      -0.4722      0.95440
    471      -0.4686      0.92471
    472      -0.4558      0.70329
    473      -0.4465      0.44972
    474       1.7006      0.00000
    475       1.7383      0.00000
    476       1.7689      0.00000
    477       2.7513      0.00000
    478       2.7577      0.00000
 spin component 2
 k-point     1 :       0.2300   -0.1050   -0.2500
  band No.  band energies     occupation
    418      -0.7774      1.00000
    419      -0.7718      1.00000
    420      -0.7672      1.00000
    421      -0.7572      1.00000
    422      -0.7501      1.00000
    423      -0.7374      1.00000
    424       2.9386      0.00000
    425       2.9501      0.00000
    426       2.9690      0.00000
    427       3.1966      0.00000
    428       3.3239      0.00000
    429       3.5191      0.00000
```

The mean potential at the atoms differs from the perfect cell's so that +0.089 eV is added to each, and the perfect cell's highest filled level, −0.348 eV, is taken away. The shares are from VASP's projections on the atoms.

| Spin | Band | Level (eV) | Filling | Atoms spanned | Largest shares |
|---|---|---|---|---|---|
| up | 472 | −0.02 | 0.70 | 46 | Cr97 6%, Cl36 5%, Cr88 4% |
| up | 473 | −0.01 | 0.45 | 35.1 | Cr97 11%, Cl6 4%, Cl69 4% |
| up | 474 | 2.14 | 0.00 | 2.1 | Cr97 68%, Cl27 10%, Cl6 9% |
| up | 475 | 2.17 | 0.00 | 2 | Cr97 68%, Cl69 12%, Cl6 11% |
| up | 476 | 2.21 | 0.00 | 2 | Cr97 68%, Cl50 13%, Cl27 9% |
| down | 423 | −0.30 | 1.00 | 43 | Cl46 7%, Cl10 5%, Cl36 4% |
| down | 424 | 3.38 | 0.00 | 1.5 | Cr97 80%, Cl27 7%, Cl69 6% |

The orbital that holds the hole, or part of it, spans 46 atoms and lies near the valence band's edge, so the hole has gone to the band. From this start the defect doesn't localise that carrier, so this isn't counted as a charge state of its own. The carrier is taken as free, which leaves out any weaker binding.

##### Charge 0

VASP printed this energy after each step of the relaxation, in eV, and then these last iterations.

```
   1 F= -.10031629E+04 E0= -.10031629E+04  d E =-.314101E-35  mag=    50.0002
   1 F= -.10038451E+04 E0= -.10038451E+04  d E =-.100385E+04  mag=    50.0001
   2 F= -.10038596E+04 E0= -.10038596E+04  d E =-.100386E+04  mag=    49.9998
   3 F= -.10038614E+04 E0= -.10038614E+04  d E =-.100386E+04  mag=    50.0000
   4 F= -.10038629E+04 E0= -.10038629E+04  d E =-.100386E+04  mag=    50.0001
   5 F= -.10038632E+04 E0= -.10038632E+04  d E =-.100386E+04  mag=    49.9999
   6 F= -.10038638E+04 E0= -.10038638E+04  d E =-.100386E+04  mag=    50.0000
   7 F= -.10038643E+04 E0= -.10038643E+04  d E =-.100386E+04  mag=    49.9999
   1 F= -.10038644E+04 E0= -.10038644E+04  d E =-.320415E-65  mag=    50.0000

       N       E                     dE             d eps       ncg     rms          rms(c)
...
DAV:   3    -0.100389744357E+04    0.10588E+00   -0.98802E-02  2912   0.130E+00    0.148E+00
DAV:   4    -0.100386060055E+04    0.36843E-01   -0.18359E-01  2720   0.130E+00    0.556E-01
DAV:   5    -0.100386511019E+04   -0.45096E-02   -0.43341E-02  2688   0.463E-01    0.581E-01
DAV:   6    -0.100386534789E+04   -0.23770E-03   -0.58823E-03  2968   0.210E-01    0.385E-01
DAV:   7    -0.100386456118E+04    0.78671E-03   -0.49765E-03  2896   0.213E-01    0.146E-01
DAV:   8    -0.100386444870E+04    0.11248E-03   -0.17592E-03  1976   0.917E-02
   1 F= -.10038644E+04 E0= -.10038644E+04  d E =-.320415E-65  mag=    50.0000

  free  energy   TOTEN  =     -1003.86444870 eV
  energy  without entropy=    -1003.86444870  energy(sigma->0) =    -1003.86444870
```

It has 1 hole more than the nominal charges would give. It started from PET-MAD's structure, with the bonds round one or two ions bent to hold the extra charge, slightly shaken. In 9 steps F fell by 0.70 eV, E0 ended at −1003.8645 eV, and the largest force ended at 0.043 eV/Å. The cell's moment is 50.00 μB, against 48.00 without the defect. The relaxation and the second sampling of k took 37 min of wall time on 16 CPU cores.

Its atoms are Cl 1 to 80, Cr 81 to 97 and Sn 98 to 104. These are the relaxed atoms nearest to the defect, and any others that moved far, with the moments that VASP found in their spheres.

| Atom | From the defect (Å) | Offset x, y, z (Å) | Moved (Å) | Moment (μB) |
|---|---|---|---|---|
| Cr97 (the defect's) | 0.00 | 0.00 0.00 0.00 | 0.04 | 2.02 |
| Cl50 | 2.11 | 2.03 0.20 0.55 | 0.15 | −0.04 |
| Cl6 | 2.12 | −1.16 −0.31 1.74 | 0.17 | −0.04 |
| Cl69 | 2.12 | −0.62 1.78 −0.97 | 0.18 | −0.04 |
| Cl27 | 2.13 | −0.21 −1.66 −1.31 | 0.21 | −0.03 |
| Cl14 | 4.01 | −3.90 0.08 −0.96 | 0.01 | −0.03 |
| Cl47 | 4.11 | 2.51 0.50 −3.22 | 0.06 | 0.00 |
| Cl11 | 4.24 | 1.53 −3.24 2.27 | 0.06 | 0.00 |
| Cl45 | 4.37 | 1.07 3.32 2.62 | 0.04 | 0.00 |
| Cl32 | 5.09 | −1.35 −4.88 0.56 | 0.03 | 0.00 |
| Cl2 | 5.16 | −3.85 −3.24 −1.13 | 0.01 | −0.03 |
| Cl71 | 5.20 | 0.67 −0.98 5.06 | 0.02 | 0.00 |
| Cl39 | 5.21 | −3.19 −1.43 −3.86 | 0.00 | −0.03 |
| Cl19 | 5.21 | −4.61 −1.45 1.93 | 0.02 | −0.03 |

VASP's levels round the last filled one were these, in eV.

```
 spin component 1
 k-point     1 :       0.2300   -0.1050   -0.2500
  band No.  band energies     occupation
    468      -0.4119      1.00000
    469      -0.4034      1.00000
    470      -0.4006      1.00000
    471      -0.3944      1.00000
    472      -0.3629      1.00000
    473      -0.3578      1.00000
    474       1.9597      0.00000
    475       1.9687      0.00000
    476       2.0055      0.00000
    477       2.8325      0.00000
    478       2.8408      0.00000
    479       2.8500      0.00000
 spin component 2
 k-point     1 :       0.2300   -0.1050   -0.2500
  band No.  band energies     occupation
    418      -0.7316      1.00000
    419      -0.7174      1.00000
    420      -0.7157      1.00000
    421      -0.6965      1.00000
    422      -0.6924      1.00000
    423      -0.6758      1.00000
    424       3.2071      0.00000
    425       3.2202      0.00000
    426       3.2462      0.00000
    427       3.4423      0.00000
    428       3.5482      0.00000
    429       3.5755      0.00000
```

The mean potential at the atoms differs from the perfect cell's so that +0.042 eV is added to each, and the perfect cell's highest filled level, −0.348 eV, is taken away. The shares are from VASP's projections on the atoms.

| Spin | Band | Level (eV) | Filling | Atoms spanned | Largest shares |
|---|---|---|---|---|---|
| up | 473 | 0.03 | 1.00 | 8.3 | Cr97 28%, Cl6 10%, Cl69 10% |
| up | 474 | 2.35 | 0.00 | 2 | Cr97 70%, Cl27 10%, Cl69 10% |
| up | 475 | 2.36 | 0.00 | 2 | Cr97 69%, Cl6 14%, Cl27 6% |
| up | 476 | 2.40 | 0.00 | 2 | Cr97 68%, Cl50 13%, Cl69 8% |
| down | 423 | −0.29 | 1.00 | 47.6 | Cl36 5%, Cl74 4%, Cl3 4% |
| down | 424 | 3.60 | 0.00 | 1.6 | Cr97 80%, Cl27 6%, Cl69 6% |

E_defect − E_perfect = −1003.8645 − (−1015.3131) = 11.449 eV.

With the second sampling of k the same atoms gave this.

```
   1 F= -.10040243E+04 E0= -.10040243E+04  d E =-.202311E-78  mag=    50.0001
```

There the difference is −1004.0243 − (−1015.4622) = 11.438 eV. The error bar is √(0.011² + 0.001²), which is rounded to 0.01 eV.

Against the pure elements, with E_F = 0, E_f = 11.449 − (−11.849) + (−24.336) = −1.04 ± 0.01 eV. It becomes −1.04 − (−7.27) + (−5.01) = 1.22 eV when Cl-rich and −1.04 − (−4.52) + (−1.35) = 2.14 eV when Cl-poor.

##### Charge −1

VASP printed this energy after each step of the relaxation, in eV, and then these last iterations.

```
   1 F= -.10017789E+04 E0= -.10017789E+04  d E =-.430174E-32  mag=    51.0000
   1 F= -.10020696E+04 E0= -.10020696E+04  d E =-.100207E+04  mag=    51.0000
   2 F= -.10021247E+04 E0= -.10021247E+04  d E =-.100212E+04  mag=    51.0000
   3 F= -.10021457E+04 E0= -.10021457E+04  d E =-.100215E+04  mag=    51.0000
   4 F= -.10021637E+04 E0= -.10021637E+04  d E =-.100216E+04  mag=    51.0000
   5 F= -.10021752E+04 E0= -.10021752E+04  d E =-.100218E+04  mag=    51.0000
   6 F= -.10021797E+04 E0= -.10021797E+04  d E =-.100218E+04  mag=    51.0000
   7 F= -.10021827E+04 E0= -.10021827E+04  d E =-.100218E+04  mag=    51.0000
   8 F= -.10021844E+04 E0= -.10021844E+04  d E =-.100218E+04  mag=    51.0000
   9 F= -.10021860E+04 E0= -.10021860E+04  d E =-.100219E+04  mag=    51.0000
  10 F= -.10021794E+04 E0= -.10021794E+04  d E =-.100218E+04  mag=    51.0000
  11 F= -.10021872E+04 E0= -.10021872E+04  d E =-.100219E+04  mag=    51.0000
  12 F= -.10021883E+04 E0= -.10021883E+04  d E =-.100219E+04  mag=    51.0000
   1 F= -.10021873E+04 E0= -.10021873E+04  d E =-.150866E-33  mag=    51.0000

       N       E                     dE             d eps       ncg     rms          rms(c)
...
DAV:   9    -0.100219091260E+04    0.12231E-02   -0.42971E-03  2832   0.132E-01    0.194E-01
DAV:  10    -0.100218979774E+04    0.11149E-02   -0.13652E-03  1896   0.975E-02    0.116E-01
DAV:  11    -0.100218859615E+04    0.12016E-02   -0.19909E-03  2320   0.126E-01    0.965E-02
DAV:  12    -0.100218785050E+04    0.74565E-03   -0.15045E-03  1944   0.113E-01    0.763E-02
DAV:  13    -0.100218747531E+04    0.37519E-03   -0.16262E-03  2128   0.117E-01    0.607E-02
DAV:  14    -0.100218729909E+04    0.17622E-03   -0.13499E-03  1968   0.103E-01
   1 F= -.10021873E+04 E0= -.10021873E+04  d E =-.150866E-33  mag=    51.0000

  free  energy   TOTEN  =     -1002.18729909 eV
  energy  without entropy=    -1002.18729909  energy(sigma->0) =    -1002.18729909
```

At this charge every ion could keep its nominal one. It started from the perfect crystal's positions, slightly shaken. In 14 steps F fell by 0.41 eV, E0 ended at −1002.1873 eV, and the largest force ended at 0.061 eV/Å. The cell's moment is 51.00 μB, against 48.00 without the defect. The relaxation and the second sampling of k took 80 min of wall time on 16 CPU cores.

Its atoms are Cl 1 to 80, Cr 81 to 97 and Sn 98 to 104. These are the relaxed atoms nearest to the defect, and any others that moved far, with the moments that VASP found in their spheres.

| Atom | From the defect (Å) | Offset x, y, z (Å) | Moved (Å) | Moment (μB) |
|---|---|---|---|---|
| Cr97 (the defect's) | 0.00 | 0.00 0.00 0.00 | 0.14 | 2.76 |
| Cl50 | 2.20 | 2.08 0.21 0.71 | 0.09 | −0.02 |
| Cl6 | 2.21 | −1.23 −0.54 1.76 | 0.24 | −0.02 |
| Cl27 | 2.26 | 0.05 −1.91 −1.22 | 0.34 | 0.00 |
| Cl69 | 2.27 | −0.58 2.16 −0.41 | 0.67 | −0.01 |
| Cl47 | 3.91 | 2.42 0.47 −3.04 | 0.08 | 0.00 |
| Cl14 | 4.02 | −3.93 0.01 −0.84 | 0.02 | −0.03 |
| Cl11 | 4.28 | 1.51 −3.23 2.37 | 0.07 | 0.00 |
| Cl45 | 4.35 | 0.97 3.20 2.78 | 0.08 | 0.00 |
| Sn104 | 5.04 | 0.71 4.85 1.20 | 0.22 | 0.00 |
| Sn100 | 5.05 | 2.16 −1.41 −4.34 | 0.16 | 0.00 |
| Cl68 | 5.12 | 2.06 4.65 −0.65 | 0.06 | 0.00 |
| Cl39 | 5.16 | −3.22 −1.50 −3.74 | 0.02 | −0.03 |
| Cl32 | 5.19 | −1.41 −4.94 0.69 | 0.04 | 0.00 |

VASP's levels round the last filled one were these, in eV.

```
 spin component 1
 k-point     1 :       0.2300   -0.1050   -0.2500
  band No.  band energies     occupation
    469       0.3827      1.00000
    470       0.4956      1.00000
    471       0.5249      1.00000
    472       0.9359      1.00000
    473       0.9733      1.00000
    474       1.4871      1.00000
    475       2.6861      0.00000
    476       2.7002      0.00000
    477       2.7040      0.00000
    478       2.7203      0.00000
    479       2.7224      0.00000
    480       2.7289      0.00000
 spin component 2
 k-point     1 :       0.2300   -0.1050   -0.2500
  band No.  band energies     occupation
    418      -0.2109      1.00000
    419      -0.1216      1.00000
    420      -0.0603      1.00000
    421       0.4830      1.00000
    422       0.5345      1.00000
    423       0.6057      1.00000
    424       3.3504      0.00000
    425       3.4405      0.00000
    426       3.5101      0.00000
    427       3.5547      0.00000
    428       3.5953      0.00000
    429       3.6425      0.00000
```

The mean potential at the atoms differs from the perfect cell's so that +0.055 eV is added to each, and the perfect cell's highest filled level, −0.348 eV, is taken away. The shares are from VASP's projections on the atoms.

| Spin | Band | Level (eV) | Filling | Atoms spanned | Largest shares |
|---|---|---|---|---|---|
| up | 469 | 0.79 | 1.00 | 4 | Cl27 34%, Cl69 29%, Cl50 15% |
| up | 470 | 0.90 | 1.00 | 3.4 | Cl50 37%, Cl6 36%, Cl69 15% |
| up | 471 | 0.93 | 1.00 | 4.2 | Cl27 32%, Cl69 25%, Cl6 21% |
| up | 472 | 1.34 | 1.00 | 3.5 | Cr97 44%, Cl50 21%, Cl6 18% |
| up | 473 | 1.38 | 1.00 | 3.5 | Cr97 44%, Cl6 23%, Cl50 19% |
| up | 474 | 1.89 | 1.00 | 3.4 | Cr97 49%, Cl27 14%, Cl69 12% |
| up | 475 | 3.09 | 0.00 | 5.5 | Cr90 35%, Cr84 22%, Cr92 7% |
| up | 476 | 3.10 | 0.00 | 9.6 | Cr90 20%, Cr92 17%, Cr84 16% |
| up | 477 | 3.11 | 0.00 | 8.3 | Cr88 26%, Cr94 19%, Cr89 6% |
| down | 418 | 0.19 | 1.00 | 3.9 | Cl50 39%, Cl6 29%, Cl69 11% |
| down | 419 | 0.28 | 1.00 | 4.2 | Cl27 38%, Cl69 27%, Cl6 12% |
| down | 420 | 0.34 | 1.00 | 4.3 | Cl27 35%, Cl69 30%, Cl50 9% |
| down | 421 | 0.89 | 1.00 | 4.2 | Cl6 28%, Cl50 27%, Cl27 23% |
| down | 422 | 0.94 | 1.00 | 3.3 | Cl6 39%, Cl50 35%, Cl69 13% |
| down | 423 | 1.01 | 1.00 | 4 | Cl50 31%, Cl6 28%, Cl27 21% |
| down | 424 | 3.75 | 0.00 | 15.1 | Sn98 17%, Sn103 9%, Cl67 7% |

VASP's potentials at the atoms were these, in eV.

```
       1 -97.5560       2 -97.4733       3 -97.5578       4 -97.5205       5 -97.2373
       6 -95.4698       7 -97.4887       8 -97.2931       9 -97.4469      10 -97.3765
      11 -97.1643      12 -97.2820      13 -97.4884      14 -97.4229      15 -97.5498
      16 -97.6011      17 -97.5345      18 -97.5390      19 -97.4367      20 -97.5285
      21 -97.4338      22 -97.5454      23 -97.5620      24 -97.5492      25 -97.3967
      26 -97.3655      27 -95.5295      28 -97.1901      29 -97.4221      30 -97.2165
      31 -97.1009      32 -97.1560      33 -97.5375      34 -97.5386      35 -97.6032
      36 -97.5479      37 -97.5455      38 -97.5400      39 -97.4514      40 -97.4720
      41 -97.5064      42 -97.5351      43 -97.4033      44 -97.5194      45 -97.1319
      46 -97.3989      47 -97.2618      48 -97.3428      49 -97.3724      50 -95.4921
      51 -96.8579      52 -97.3222      53 -97.5588      54 -97.6042      55 -97.4073
      56 -97.5566      57 -97.5102      58 -97.4555      59 -97.5347      60 -97.4913
      61 -97.5498      62 -97.4961      63 -97.4981      64 -97.4460      65 -97.3315
      66 -97.1646      67 -97.4765      68 -97.0983      69 -95.6124      70 -97.4508
      71 -97.3436      72 -97.0655      73 -97.5533      74 -97.4924      75 -97.5659
      76 -97.3916      77 -97.4048      78 -97.5008      79 -97.5485      80 -97.5398
      81-161.0994      82-161.1141      83-161.2013      84-161.2204      85-161.1568
      86-161.1423      87-161.1777      88-161.2149      89-161.1899      90-161.2274
      91-161.1081      92-161.2024      93-161.1274      94-161.2048      95-161.1092
      96-161.0622      97-159.5297      98-111.9866      99-111.9406     100-111.7602
     101-111.7527     102-111.8725     103-111.9687     104-111.6473
```

The point-charge model gives +0.368 eV for the images. Beyond 6.60 Å the 69 far atoms' potentials differ from the model's by +0.045 V, with a scatter of 0.080 V. So E_corr = 0.368 − (−1)(0.045) = +0.413 eV.

E_defect − E_perfect = −1002.1873 − (−1015.3131) = 13.126 eV.

With the second sampling of k the same atoms gave this.

```
   1 F= -.10023473E+04 E0= -.10023473E+04  d E =-.254303E-82  mag=    51.0000
```

There the difference is −1002.3473 − (−1015.4622) = 13.115 eV. The error bar is √(0.011² + 0.080² + 0.002²), which is rounded to 0.08 eV.

Against the pure elements, with E_F = 0, E_f = 13.126 + (0.413) − (−11.849) + (−24.336) + (−1)(−0.346) = 1.40 ± 0.08 eV. It becomes 1.40 − (−7.27) + (−5.01) = 3.66 eV when Cl-rich and 1.40 − (−4.52) + (−1.35) = 4.57 eV when Cl-poor.

##### Its transition levels

Its lowest states cross where E_F = (1.40 − (−1.04))/1 = 2.44 eV, from 0 to −1.

#### The Sn vacancy, on site Sn1

##### Charge −1

VASP printed this energy after each step of the relaxation, in eV, and then these last iterations.

```
   1 F= -.97942361E+03 E0= -.97942361E+03  d E =-.737350E-87  mag=    45.0000
   1 F= -.98082575E+03 E0= -.98082575E+03  d E =-.980826E+03  mag=    45.0000
   2 F= -.98114595E+03 E0= -.98114595E+03  d E =-.981146E+03  mag=    45.0000
   3 F= -.98133229E+03 E0= -.98133229E+03  d E =-.981332E+03  mag=    45.0000
   4 F= -.98141542E+03 E0= -.98141542E+03  d E =-.981415E+03  mag=    45.0000
   5 F= -.98158695E+03 E0= -.98158695E+03  d E =-.981587E+03  mag=    45.0000
   6 F= -.98184333E+03 E0= -.98184333E+03  d E =-.981843E+03  mag=    45.0000
   7 F= -.98200889E+03 E0= -.98200889E+03  d E =-.982009E+03  mag=    45.0000
   8 F= -.98204845E+03 E0= -.98204845E+03  d E =-.982048E+03  mag=    45.0000
   9 F= -.98205200E+03 E0= -.98205200E+03  d E =-.982052E+03  mag=    45.0000
  10 F= -.98215373E+03 E0= -.98215373E+03  d E =-.982154E+03  mag=    45.0000
  11 F= -.98222547E+03 E0= -.98222547E+03  d E =-.982225E+03  mag=    45.0000
  12 F= -.98223481E+03 E0= -.98223481E+03  d E =-.982235E+03  mag=    45.0000
  13 F= -.98225871E+03 E0= -.98225871E+03  d E =-.982259E+03  mag=    45.0000
  14 F= -.98226728E+03 E0= -.98226728E+03  d E =-.982267E+03  mag=    45.0000
  15 F= -.98224375E+03 E0= -.98224375E+03  d E =-.982244E+03  mag=    45.0000
  16 F= -.98228811E+03 E0= -.98228811E+03  d E =-.982288E+03  mag=    45.0000
  17 F= -.98228938E+03 E0= -.98228938E+03  d E =-.982289E+03  mag=    45.0000
  18 F= -.98229951E+03 E0= -.98229951E+03  d E =-.982300E+03  mag=    45.0000
  19 F= -.98229873E+03 E0= -.98229873E+03  d E =-.982299E+03  mag=    45.0000
  20 F= -.98230343E+03 E0= -.98230343E+03  d E =-.982303E+03  mag=    45.0000
  21 F= -.98230338E+03 E0= -.98230338E+03  d E =-.982303E+03  mag=    45.0000
  22 F= -.98230324E+03 E0= -.98230324E+03  d E =-.982303E+03  mag=    45.0000
  23 F= -.98117742E+03 E0= -.98117742E+03  d E =-.981177E+03  mag=    45.0000
  24 F= -.98229603E+03 E0= -.98229603E+03  d E =-.982296E+03  mag=    45.0000
  25 F= -.98228717E+03 E0= -.98228717E+03  d E =-.982287E+03  mag=    45.0000
   1 F= -.98228855E+03 E0= -.98228855E+03  d E =-.617379E-66  mag=    45.0000

       N       E                     dE             d eps       ncg     rms          rms(c)
DAV:   1    -0.982288544539E+03   -0.98229E+03   -0.12346E-04  1176   0.274E-02    0.105E-02
DAV:   2    -0.982288549979E+03   -0.54400E-05   -0.50988E-05  1176   0.276E-02    0.988E-03
DAV:   3    -0.982288553236E+03   -0.32568E-05   -0.32344E-05  1152   0.167E-02
   1 F= -.98228855E+03 E0= -.98228855E+03  d E =-.617379E-66  mag=    45.0000

  free  energy   TOTEN  =      -982.28855324 eV
  energy  without entropy=     -982.28855324  energy(sigma->0) =     -982.28855324
```

It has 3 holes more than the nominal charges would give. It started from the perfect crystal's positions, with the bonds round one or two ions bent to hold the extra charge, slightly shaken. In 27 steps F fell by 2.87 eV, E0 ended at −982.2885 eV, and the largest force ended at 0.244 eV/Å. The cell's moment is 45.00 μB, against 48.00 without the defect. The relaxation and the second sampling of k took 215 min of wall time on 16 CPU cores.

Its atoms are Cl 1 to 80, Cr 81 to 96 and Sn 97 to 103. These are the relaxed atoms nearest to the defect, and any others that moved far, with the moments that VASP found in their spheres.

| Atom | From the defect (Å) | Offset x, y, z (Å) | Moved (Å) | Moment (μB) |
|---|---|---|---|---|
| Cl69 | 1.56 | −0.27 1.53 −0.10 | 1.11 | −0.72 |
| Cl50 | 1.79 | 1.79 0.01 −0.06 | 0.80 | −0.76 |
| Cl6 | 2.26 | −1.38 0.19 1.79 | 0.56 | −0.52 |
| Cl27 | 2.63 | 0.92 −1.64 −1.85 | 1.23 | −0.37 |
| Cl14 | 3.99 | −3.88 0.12 −0.92 | 0.02 | −0.03 |
| Cl11 | 4.26 | 1.53 −3.21 2.34 | 0.09 | 0.00 |
| Cl47 | 4.45 | 2.73 0.76 −3.43 | 0.46 | 0.00 |
| Cl45 | 4.54 | 1.17 3.35 2.83 | 0.24 | 0.00 |
| Sn99 | 4.89 | 2.14 −1.37 −4.18 | 0.42 | 0.00 |
| Cl32 | 4.99 | −1.31 −4.78 0.53 | 0.13 | 0.00 |
| Cl68 | 5.09 | 2.11 4.59 −0.61 | 0.19 | 0.00 |
| Cl2 | 5.11 | −3.82 −3.21 −1.10 | 0.03 | −0.03 |
| Cl39 | 5.16 | −3.17 −1.40 −3.82 | 0.03 | −0.03 |
| Cl19 | 5.19 | −4.60 −1.40 1.95 | 0.05 | −0.04 |
| Cl31 | 7.15 | 3.31 −1.15 −6.23 | 0.36 | 0.00 |

These pairs are much closer than any of their kind in the perfect crystal: Cl–Cl at 2.56 Å, Cl–Cl at 2.57 Å and Cl–Cl at 2.59 Å.

VASP's levels round the last filled one were these, in eV.

```
 spin component 1
 k-point     1 :       0.2300   -0.1050   -0.2500
  band No.  band energies     occupation
    459      -0.2469      1.00000
    460      -0.1518      1.00000
    461       0.0002      1.00000
    462       0.0289      1.00000
    463       0.6964      1.00000
    464       0.8212      1.00000
    465       1.9229      0.00000
    466       2.2829      0.00000
    467       2.5834      0.00000
    468       2.6076      0.00000
    469       2.6127      0.00000
    470       2.6250      0.00000
 spin component 2
 k-point     1 :       0.2300   -0.1050   -0.2500
  band No.  band energies     occupation
    414      -0.0492      1.00000
    415       0.1586      1.00000
    416       0.2810      1.00000
    417       0.5356      1.00000
    418       0.5760      1.00000
    419       0.9207      1.00000
    420       3.2677      0.00000
    421       3.3537      0.00000
    422       3.4762      0.00000
    423       3.4890      0.00000
    424       3.5016      0.00000
    425       3.5374      0.00000
```

The mean potential at the atoms differs from the perfect cell's so that +0.156 eV is added to each, and the perfect cell's highest filled level, −0.348 eV, is taken away. The shares are from VASP's projections on the atoms.

| Spin | Band | Level (eV) | Filling | Atoms spanned | Largest shares |
|---|---|---|---|---|---|
| up | 459 | 0.26 | 1.00 | 5.4 | Cl69 32%, Cl31 21%, Cl27 16% |
| up | 460 | 0.35 | 1.00 | 4 | Cl31 42%, Cl50 23%, Cl27 9% |
| up | 461 | 0.50 | 1.00 | 5.6 | Cl50 27%, Cl31 22%, Cl27 18% |
| up | 462 | 0.53 | 1.00 | 4.1 | Cl31 41%, Cl30 17%, Cl47 15% |
| up | 463 | 1.20 | 1.00 | 1.4 | Cl6 85%, Cl50 9% |
| up | 464 | 1.33 | 1.00 | 1.5 | Cl6 81%, Cl69 14% |
| up | 465 | 2.43 | 0.00 | 2.6 | Cl50 48%, Cl27 38%, Cl69 7% |
| up | 466 | 2.79 | 0.00 | 2.6 | Cl69 44%, Cl50 43%, Cl27 5% |
| up | 467 | 3.09 | 0.00 | 4.3 | Cr90 40%, Cr84 26%, Cl73 4% |
| up | 468 | 3.11 | 0.00 | 7.1 | Cr90 28%, Cr84 22%, Cr94 9% |
| up | 469 | 3.12 | 0.00 | 6.2 | Cr88 33%, Cr94 21%, Cr89 5% |
| down | 414 | 0.46 | 1.00 | 2.9 | Cl31 55%, Cl47 14%, Cl30 10% |
| down | 415 | 0.66 | 1.00 | 4.8 | Cl50 31%, Cl6 28%, Cl69 14% |
| down | 416 | 0.79 | 1.00 | 3.4 | Cl27 39%, Cl50 35%, Cl6 13% |
| down | 417 | 1.04 | 1.00 | 1.6 | Cl6 78%, Cl69 14%, Cl50 3% |
| down | 418 | 1.08 | 1.00 | 2.9 | Cl6 48%, Cl69 27%, Cl50 20% |
| down | 419 | 1.43 | 1.00 | 2.1 | Cl6 53%, Cl69 44% |
| down | 420 | 3.77 | 0.00 | 13.8 | Sn97 18%, Sn102 11%, Cl67 7% |

VASP's potentials at the atoms were these, in eV.

```
       1 -97.6482       2 -97.5768       3 -97.6519       4 -97.5965       5 -97.4643
       6 -95.5695       7 -97.5673       8 -97.3051       9 -97.4334      10 -97.4717
      11 -97.3506      12 -97.3367      13 -97.5454      14 -97.4608      15 -97.6561
      16 -97.7076      17 -97.5711      18 -97.6188      19 -97.5304      20 -97.6088
      21 -97.5322      22 -97.6269      23 -97.6469      24 -97.6281      25 -97.3922
      26 -97.4569      27 -96.7824      28 -97.3437      29 -97.5295      30 -96.7093
      31 -96.0893      32 -97.3401      33 -97.6242      34 -97.6242      35 -97.6600
      36 -97.6343      37 -97.6466      38 -97.6454      39 -97.5032      40 -97.5505
      41 -97.5455      42 -97.5834      43 -97.4861      44 -97.5572      45 -97.3595
      46 -97.4732      47 -96.6781      48 -97.3487      49 -97.3919      50 -97.1353
      51 -97.3340      52 -97.3731      53 -97.6376      54 -97.7007      55 -97.5811
      56 -97.6039      57 -97.6391      58 -97.5824      59 -97.6424      60 -97.5873
      61 -97.6530      62 -97.6209      63 -97.5685      64 -97.6020      65 -97.2890
      66 -96.6880      67 -97.5878      68 -97.3279      69 -96.8534      70 -97.5233
      71 -97.4433      72 -97.3384      73 -97.6858      74 -97.5731      75 -97.6712
      76 -97.5625      77 -97.5436      78 -97.5829      79 -97.6286      80 -97.6346
      81-161.1588      82-161.1948      83-161.2703      84-161.3287      85-161.2356
      86-161.2128      87-161.2787      88-161.3073      89-161.2744      90-161.3336
      91-161.2486      92-161.2456      93-161.2579      94-161.3020      95-161.1962
      96-161.1790      97-112.0773      98-111.9510      99-111.2755     100-111.9331
     101-111.8945     102-112.0594     103-111.9075
```

The point-charge model gives +0.368 eV for the images. Beyond 6.60 Å the 70 far atoms' potentials differ from the model's by +0.117 V, with a scatter of 0.162 V. So E_corr = 0.368 − (−1)(0.117) = +0.485 eV.

E_defect − E_perfect = −982.2885 − (−1015.3131) = 33.025 eV.

With the second sampling of k the same atoms gave this.

```
   1 F= -.98243713E+03 E0= -.98243713E+03  d E =-.336649E-17  mag=    45.0000
```

There the difference is −982.4371 − (−1015.4622) = 33.025 eV. The error bar is √(0.001² + 0.162² + 0.021²), which is rounded to 0.17 eV.

Against the pure elements, with E_F = 0, E_f = 33.025 + (0.485) + (−24.336) + (−1)(−0.346) = 9.52 ± 0.17 eV. It becomes 9.52 + (−5.01) = 4.51 eV when Cl-rich and 9.52 + (−1.35) = 8.18 eV when Cl-poor.

##### Charge −2

VASP printed this energy after each step of the relaxation, in eV, and then these last iterations.

```
   1 F= -.97774072E+03 E0= -.97774072E+03  d E =-.656091E-16  mag=    48.0002
   1 F= -.97869266E+03 E0= -.97869266E+03  d E =-.978693E+03  mag=    48.0000
   2 F= -.97897824E+03 E0= -.97897824E+03  d E =-.978978E+03  mag=    48.0000
   3 F= -.97927991E+03 E0= -.97927991E+03  d E =-.979280E+03  mag=    48.0000
   4 F= -.97955741E+03 E0= -.97955423E+03  d E =-.979557E+03  mag=    48.0000
   1 F= -.98006908E+03 E0= -.98006342E+03  d E =-.113265E-01  mag=    48.0000
   1 F= -.97855842E+03 E0= -.97855291E+03  d E =-.110177E-01  mag=    48.0000
   1 F= -.98006153E+03 E0= -.98005566E+03  d E =-.117325E-01  mag=    48.0000
   1 F= -.98101646E+03 E0= -.98101401E+03  d E =-.981016E+03  mag=    48.0000
   2 F= -.98036232E+03 E0= -.98036232E+03  d E =-.980362E+03  mag=    48.0000
   3 F= -.98110876E+03 E0= -.98110677E+03  d E =-.981109E+03  mag=    48.0000
   4 F= -.98124710E+03 E0= -.98124687E+03  d E =-.981247E+03  mag=    48.0000
   5 F= -.98137785E+03 E0= -.98137785E+03  d E =-.981378E+03  mag=    48.0000
   6 F= -.98145200E+03 E0= -.98145200E+03  d E =-.981452E+03  mag=    48.0000
   7 F= -.98154244E+03 E0= -.98154244E+03  d E =-.981542E+03  mag=    48.0000
   8 F= -.98166205E+03 E0= -.98166205E+03  d E =-.981662E+03  mag=    48.0000
   9 F= -.98183725E+03 E0= -.98183725E+03  d E =-.981837E+03  mag=    48.0000
  10 F= -.98203226E+03 E0= -.98203226E+03  d E =-.982032E+03  mag=    48.0000
  11 F= -.98213551E+03 E0= -.98213551E+03  d E =-.982136E+03  mag=    48.0000
  12 F= -.98237770E+03 E0= -.98237770E+03  d E =-.982378E+03  mag=    48.0000
  13 F= -.98249364E+03 E0= -.98249364E+03  d E =-.982494E+03  mag=    48.0000
  14 F= -.98268818E+03 E0= -.98268818E+03  d E =-.982688E+03  mag=    48.0000
  15 F= -.98272138E+03 E0= -.98272138E+03  d E =-.982721E+03  mag=    48.0000
  16 F= -.98279978E+03 E0= -.98279978E+03  d E =-.982800E+03  mag=    48.0000
  17 F= -.98280601E+03 E0= -.98280601E+03  d E =-.982806E+03  mag=    48.0000
  18 F= -.98280793E+03 E0= -.98280793E+03  d E =-.982808E+03  mag=    48.0000
  19 F= -.98283783E+03 E0= -.98283783E+03  d E =-.982838E+03  mag=    48.0000
  20 F= -.98285033E+03 E0= -.98285033E+03  d E =-.982850E+03  mag=    48.0000
  21 F= -.98272059E+03 E0= -.98272059E+03  d E =-.982721E+03  mag=    48.0000
  22 F= -.98286467E+03 E0= -.98286467E+03  d E =-.982865E+03  mag=    48.0000
  23 F= -.98287424E+03 E0= -.98287424E+03  d E =-.982874E+03  mag=    48.0000
  24 F= -.98288301E+03 E0= -.98288301E+03  d E =-.982883E+03  mag=    48.0000
  25 F= -.98288782E+03 E0= -.98288782E+03  d E =-.982888E+03  mag=    48.0000
  26 F= -.98289265E+03 E0= -.98289265E+03  d E =-.982893E+03  mag=    48.0000
  27 F= -.98288436E+03 E0= -.98288436E+03  d E =-.982884E+03  mag=    48.0000
  28 F= -.98284109E+03 E0= -.98284109E+03  d E =-.982841E+03  mag=    48.0000
  29 F= -.98282695E+03 E0= -.98282695E+03  d E =-.982827E+03  mag=    48.0000
  30 F= -.98280443E+03 E0= -.98280443E+03  d E =-.982804E+03  mag=    48.0000
  31 F= -.98286832E+03 E0= -.98286832E+03  d E =-.982868E+03  mag=    48.0000
  32 F= -.98289693E+03 E0= -.98289693E+03  d E =-.982897E+03  mag=    48.0000
  33 F= -.98290765E+03 E0= -.98290765E+03  d E =-.982908E+03  mag=    48.0000
  34 F= -.98291488E+03 E0= -.98291488E+03  d E =-.982915E+03  mag=    48.0000
  35 F= -.98291731E+03 E0= -.98291731E+03  d E =-.982917E+03  mag=    48.0000
  36 F= -.98291964E+03 E0= -.98291964E+03  d E =-.982920E+03  mag=    48.0000
  37 F= -.98292234E+03 E0= -.98292234E+03  d E =-.982922E+03  mag=    48.0000
  38 F= -.98292731E+03 E0= -.98292731E+03  d E =-.982927E+03  mag=    48.0000
  39 F= -.98292235E+03 E0= -.98292235E+03  d E =-.982922E+03  mag=    48.0000
  40 F= -.98294229E+03 E0= -.98294229E+03  d E =-.982942E+03  mag=    48.0000
  41 F= -.98295316E+03 E0= -.98295316E+03  d E =-.982953E+03  mag=    48.0000
  42 F= -.98297147E+03 E0= -.98297147E+03  d E =-.982971E+03  mag=    48.0000
  43 F= -.98298941E+03 E0= -.98298941E+03  d E =-.982989E+03  mag=    48.0000
  44 F= -.98298599E+03 E0= -.98298599E+03  d E =-.982986E+03  mag=    48.0000
  45 F= -.98299248E+03 E0= -.98299248E+03  d E =-.982992E+03  mag=    48.0000
  46 F= -.98297490E+03 E0= -.98297490E+03  d E =-.982975E+03  mag=    48.0000
  47 F= -.98298547E+03 E0= -.98298547E+03  d E =-.982985E+03  mag=    48.0000
  48 F= -.98294376E+03 E0= -.98294376E+03  d E =-.982944E+03  mag=    48.0000
  49 F= -.98301025E+03 E0= -.98301025E+03  d E =-.983010E+03  mag=    48.0000
  50 F= -.98301245E+03 E0= -.98301245E+03  d E =-.983012E+03  mag=    48.0000
  51 F= -.98301453E+03 E0= -.98301453E+03  d E =-.983015E+03  mag=    48.0000
  52 F= -.98222965E+03 E0= -.98222965E+03  d E =-.982230E+03  mag=    48.0000
  53 F= -.98300670E+03 E0= -.98300670E+03  d E =-.983007E+03  mag=    48.0000
  54 F= -.98299542E+03 E0= -.98299542E+03  d E =-.982995E+03  mag=    48.0000
  55 F= -.98301034E+03 E0= -.98301034E+03  d E =-.983010E+03  mag=    48.0000
  56 F= -.98301199E+03 E0= -.98301199E+03  d E =-.983012E+03  mag=    48.0000
   1 F= -.98301546E+03 E0= -.98301546E+03  d E =-.410541E-33  mag=    48.0000

       N       E                     dE             d eps       ncg     rms          rms(c)
DAV:   1    -0.983015444912E+03   -0.98302E+03   -0.92090E-04  1185   0.574E-02    0.161E-02
DAV:   2    -0.983015456452E+03   -0.11540E-04   -0.12762E-04  1065   0.351E-02    0.164E-02
DAV:   3    -0.983015459959E+03   -0.35076E-05   -0.57401E-05  1050   0.240E-02
   1 F= -.98301546E+03 E0= -.98301546E+03  d E =-.410541E-33  mag=    48.0000

  free  energy   TOTEN  =      -983.01545996 eV
  energy  without entropy=     -983.01545996  energy(sigma->0) =     -983.01545996
```

It has 2 holes more than the nominal charges would give. It started from the perfect crystal's positions, with the bonds round one or two ions bent to hold the extra charge, slightly shaken. In 65 steps F fell by 5.27 eV, E0 ended at −983.0155 eV, and the largest force ended at 0.101 eV/Å. The cell's moment is 48.00 μB, against 48.00 without the defect. The last 58 of those steps, a run of their own, and the second sampling of k took 264 min of wall time on 60 CPU cores.

Its atoms are Cl 1 to 80, Cr 81 to 96 and Sn 97 to 103. These are the relaxed atoms nearest to the defect, and any others that moved far, with the moments that VASP found in their spheres.

| Atom | From the defect (Å) | Offset x, y, z (Å) | Moved (Å) | Moment (μB) |
|---|---|---|---|---|
| Cl6 | 1.59 | −0.57 −0.39 1.43 | 0.82 | 0.00 |
| Cl50 | 2.13 | 1.31 0.19 1.67 | 1.39 | 0.00 |
| Cl27 | 2.94 | 0.62 −2.11 −1.95 | 1.01 | 0.00 |
| Cl69 | 3.21 | −0.47 3.17 0.18 | 1.80 | 0.00 |
| Cl47 | 3.85 | 2.45 0.57 −2.92 | 0.29 | 0.00 |
| Cl14 | 3.92 | −3.81 0.10 −0.94 | 0.09 | −0.03 |
| Cl11 | 4.49 | 1.56 −3.47 2.38 | 0.29 | 0.00 |
| Sn99 | 4.61 | 1.92 −1.52 −3.91 | 0.79 | 0.00 |
| Cl2 | 5.09 | −3.75 −3.25 −1.14 | 0.10 | −0.03 |
| Cl71 | 5.10 | 0.64 −0.93 4.98 | 0.14 | 0.00 |
| Cl19 | 5.13 | −4.54 −1.41 1.95 | 0.11 | −0.03 |
| Cl39 | 5.16 | −3.11 −1.41 −3.86 | 0.07 | −0.03 |
| Cl32 | 5.16 | −1.31 −4.96 0.57 | 0.06 | 0.00 |
| Cl43 | 5.23 | −4.54 1.92 1.75 | 0.07 | −0.03 |
| Sn103 | 5.33 | 0.49 5.24 0.86 | 0.51 | 0.00 |
| Cl45 | 5.56 | 1.32 4.54 2.92 | 1.32 | 0.00 |
| Cl68 | 5.69 | 2.09 5.23 −0.84 | 0.51 | 0.00 |
| Cl30 | 6.01 | 3.07 −3.60 −3.70 | 0.39 | 0.00 |
| Cl72 | 6.57 | −1.59 6.29 1.02 | 1.08 | 0.00 |
| Cl31 | 6.75 | 3.32 −0.96 −5.79 | 0.71 | 0.00 |
| Cl49 | 7.51 | −1.86 5.61 4.63 | 0.36 | 0.00 |
| Cl12 | 7.53 | 0.21 −6.53 −3.75 | 0.45 | 0.00 |
| Cl51 | 7.91 | 1.44 7.65 1.39 | 1.05 | 0.00 |
| Cl29 | 8.87 | −0.69 −8.81 −0.76 | 0.55 | 0.00 |

These pairs are much closer than any of their kind in the perfect crystal: Cl–Cl at 1.98 Å.

VASP's levels round the last filled one were these, in eV.

```
 spin component 1
 k-point     1 :       0.2300   -0.1050   -0.2500
  band No.  band energies     occupation
    461       0.0498      1.00000
    462       0.0541      1.00000
    463       0.2787      1.00000
    464       0.2877      1.00000
    465       0.5478      1.00000
    466       0.6526      1.00000
    467       2.4484      0.00000
    468       2.4570      0.00000
    469       2.4706      0.00000
    470       2.4824      0.00000
    471       2.4930      0.00000
    472       2.4987      0.00000
 spin component 2
 k-point     1 :       0.2300   -0.1050   -0.2500
  band No.  band energies     occupation
    413       0.0483      1.00000
    414       0.0530      1.00000
    415       0.2717      1.00000
    416       0.2867      1.00000
    417       0.5423      1.00000
    418       0.6542      1.00000
    419       3.2658      0.00000
    420       3.3426      0.00000
    421       3.3824      0.00000
    422       3.4250      0.00000
    423       3.4374      0.00000
    424       3.4463      0.00000
```

The mean potential at the atoms differs from the perfect cell's so that +0.166 eV is added to each, and the perfect cell's highest filled level, −0.348 eV, is taken away. The shares are from VASP's projections on the atoms.

| Spin | Band | Level (eV) | Filling | Atoms spanned | Largest shares |
|---|---|---|---|---|---|
| up | 461 | 0.56 | 1.00 | 9.9 | Cl69 20%, Cl47 10%, Cl30 9% |
| up | 462 | 0.57 | 1.00 | 9.1 | Cl47 16%, Cl69 16%, Cl30 15% |
| up | 463 | 0.79 | 1.00 | 2.6 | Cl27 55%, Cl31 29%, Cl47 5% |
| up | 464 | 0.80 | 1.00 | 2.6 | Cl27 46%, Cl31 42%, Cl30 5% |
| up | 465 | 1.06 | 1.00 | 3.2 | Cl31 47%, Cl66 21%, Cl27 19% |
| up | 466 | 1.17 | 1.00 | 3.8 | Cl31 34%, Cl27 29%, Cl47 20% |
| up | 467 | 2.96 | 0.00 | 5.8 | Cr84 34%, Cr85 18%, Cr82 12% |
| up | 468 | 2.97 | 0.00 | 5.7 | Cr85 34%, Cr84 22%, Cr87 6% |
| up | 469 | 2.98 | 0.00 | 8.6 | Cr84 22%, Cr82 21%, Cr94 13% |
| up | 470 | 3.00 | 0.00 | 7.6 | Cr85 29%, Cr94 17%, Cr91 8% |
| up | 471 | 3.01 | 0.00 | 10.4 | Cr84 22%, Cr82 16%, Cr94 8% |
| up | 472 | 3.01 | 0.00 | 6.8 | Cr94 34%, Cr84 10%, Cr82 9% |
| down | 413 | 0.56 | 1.00 | 8.5 | Cl47 19%, Cl30 17%, Cl66 17% |
| down | 414 | 0.57 | 1.00 | 8.1 | Cl69 27%, Cl68 10%, Cl51 10% |
| down | 415 | 0.79 | 1.00 | 2.5 | Cl27 55%, Cl31 30%, Cl47 4% |
| down | 416 | 0.80 | 1.00 | 2.5 | Cl27 46%, Cl31 42%, Cl30 4% |
| down | 417 | 1.06 | 1.00 | 3.3 | Cl31 46%, Cl66 21%, Cl27 20% |
| down | 418 | 1.17 | 1.00 | 3.8 | Cl31 34%, Cl27 29%, Cl47 20% |
| down | 419 | 3.78 | 0.00 | 7.3 | Sn102 29%, Cl7 12%, Cl70 11% |

VASP's potentials at the atoms were these, in eV.

```
       1 -97.8337       2 -97.7680       3 -97.7096       4 -97.7899       5 -97.4665
       6 -98.0305       7 -97.6068       8 -97.3700       9 -97.4949      10 -96.8011
      11 -97.4191      12 -97.3268      13 -97.6844      14 -97.7607      15 -97.7486
      16 -97.8704      17 -97.6752      18 -97.7427      19 -97.8307      20 -97.8140
      21 -97.7355      22 -97.8082      23 -97.8035      24 -97.7943      25 -97.3781
      26 -97.5603      27 -95.5601      28 -97.3942      29 -96.2500      30 -96.1345
      31 -95.5152      32 -97.4283      33 -97.8540      34 -97.8258      35 -97.7902
      36 -97.6931      37 -97.7617      38 -97.7861      39 -97.6409      40 -97.7613
      41 -97.6361      42 -97.6955      43 -97.7566      44 -97.6545      45 -96.7680
      46 -96.7648      47 -96.0665      48 -97.3939      49 -97.3393      50 -98.0431
      51 -96.5637      52 -97.3942      53 -97.7817      54 -97.6842      55 -97.6565
      56 -97.6306      57 -97.8048      58 -97.7365      59 -97.7055      60 -97.7018
      61 -97.7111      62 -97.7068      63 -97.6926      64 -97.7656      65 -97.3527
      66 -96.1128      67 -96.9499      68 -96.6873      69 -96.1244      70 -97.5836
      71 -97.5376      72 -96.7054      73 -97.6789      74 -97.6703      75 -97.8406
      76 -97.7420      77 -97.6702      78 -97.7050      79 -97.7406      80 -97.6945
      81-161.3501      82-161.4475      83-161.3946      84-161.4813      85-161.4650
      86-161.3184      87-161.4233      88-161.3871      89-161.3134      90-161.3504
      91-161.3953      92-161.3529      93-161.3552      94-161.4475      95-161.2817
      96-161.3641      97-111.4609      98-111.9867      99-110.7220     100-111.9984
     101-111.9293     102-112.1346     103-111.3402
```

Cl31, 6.7 Å away, lies 1.9 V from the far atoms' median. So the alignment leaves out Cl31.

The point-charge model gives +1.473 eV for the images. Beyond 6.60 Å the 68 remaining far atoms' potentials differ from the model's by +0.041 V, with a scatter of 0.294 V. So E_corr = 1.473 − (−2)(0.041) = +1.555 eV.

E_defect − E_perfect = −983.0155 − (−1015.3131) = 32.298 eV.

With the second sampling of k the same atoms gave this.

```
   1 F= -.98316693E+03 E0= -.98316693E+03  d E =-.114976E-59  mag=    48.0000
```

There the difference is −983.1669 − (−1015.4622) = 32.295 eV. The error bar is √(0.002² + 0.587² + 0.003²), which is rounded to 0.59 eV.

Against the pure elements, with E_F = 0, E_f = 32.298 + (1.555) + (−24.336) + (−2)(−0.346) = 10.21 ± 0.59 eV. It becomes 10.21 + (−5.01) = 5.20 eV when Cl-rich and 10.21 + (−1.35) = 8.86 eV when Cl-poor.

##### Charge −4

VASP printed this energy after each step of the relaxation, in eV, and then these last iterations.

```
   1 F= -.97360937E+03 E0= -.97360098E+03  d E =-.167794E-01  mag=    48.0000
   1 F= -.97408545E+03 E0= -.97407849E+03  d E =-.974085E+03  mag=    48.0000
   2 F= -.97428737E+03 E0= -.97427997E+03  d E =-.974287E+03  mag=    48.0000
   3 F= -.97472044E+03 E0= -.97471484E+03  d E =-.974720E+03  mag=    48.0000
   4 F= -.97520781E+03 E0= -.97520224E+03  d E =-.975208E+03  mag=    48.0000
   5 F= -.97578599E+03 E0= -.97578046E+03  d E =-.975786E+03  mag=    48.0000
   6 F= -.97611386E+03 E0= -.97610833E+03  d E =-.976114E+03  mag=    48.0000
   7 F= -.97621751E+03 E0= -.97621199E+03  d E =-.976218E+03  mag=    48.0000
   8 F= -.97636333E+03 E0= -.97635781E+03  d E =-.976363E+03  mag=    48.0000
   9 F= -.97704899E+03 E0= -.97704346E+03  d E =-.977049E+03  mag=    48.0000
  10 F= -.97688974E+03 E0= -.97688419E+03  d E =-.976890E+03  mag=    48.0000
  11 F= -.97722426E+03 E0= -.97721872E+03  d E =-.977224E+03  mag=    48.0000
  12 F= -.97725805E+03 E0= -.97725253E+03  d E =-.977258E+03  mag=    48.0000
  13 F= -.97730480E+03 E0= -.97729929E+03  d E =-.977305E+03  mag=    48.0000
  14 F= -.97557919E+03 E0= -.97557383E+03  d E =-.975579E+03  mag=    48.0000
  15 F= -.97719328E+03 E0= -.97718777E+03  d E =-.977193E+03  mag=    48.0000
  16 F= -.97730710E+03 E0= -.97730161E+03  d E =-.977307E+03  mag=    48.0000
  17 F= -.97728195E+03 E0= -.97727645E+03  d E =-.977282E+03  mag=    48.0000
  18 F= -.97733423E+03 E0= -.97732871E+03  d E =-.977334E+03  mag=    48.0000
  19 F= -.97735944E+03 E0= -.97735393E+03  d E =-.977359E+03  mag=    48.0000
  20 F= -.97737748E+03 E0= -.97737201E+03  d E =-.977377E+03  mag=    48.0000
  21 F= -.97734537E+03 E0= -.97734000E+03  d E =-.977345E+03  mag=    48.0000
  22 F= -.97738110E+03 E0= -.97737573E+03  d E =-.977381E+03  mag=    48.0000
  23 F= -.97738434E+03 E0= -.97737904E+03  d E =-.977384E+03  mag=    48.0000
  24 F= -.97734664E+03 E0= -.97734151E+03  d E =-.977347E+03  mag=    48.0000
  25 F= -.97743449E+03 E0= -.97742938E+03  d E =-.977434E+03  mag=    48.0000
  26 F= -.97743072E+03 E0= -.97742597E+03  d E =-.977431E+03  mag=    48.0000
   1 F= -.97743543E+03 E0= -.97743137E+03  d E =-.811757E-02  mag=    48.0000
   1 F= -.97743484E+03 E0= -.97743005E+03  d E =-.958638E-02  mag=    48.0000
   1 F= -.97738320E+03 E0= -.97737902E+03  d E =-.977383E+03  mag=    48.0000
   2 F= -.97740745E+03 E0= -.97740166E+03  d E =-.977407E+03  mag=    48.0000
   3 F= -.97750959E+03 E0= -.97750647E+03  d E =-.977510E+03  mag=    48.0000
   4 F= -.97757512E+03 E0= -.97757512E+03  d E =-.977575E+03  mag=    48.0000
   5 F= -.97762713E+03 E0= -.97762713E+03  d E =-.977627E+03  mag=    48.0000
   6 F= -.97768910E+03 E0= -.97768910E+03  d E =-.977689E+03  mag=    48.0000
   7 F= -.97773417E+03 E0= -.97773417E+03  d E =-.977734E+03  mag=    48.0000
   8 F= -.97777681E+03 E0= -.97777681E+03  d E =-.977777E+03  mag=    48.0000
   9 F= -.97781460E+03 E0= -.97781460E+03  d E =-.977815E+03  mag=    48.0000
  10 F= -.97784784E+03 E0= -.97784784E+03  d E =-.977848E+03  mag=    48.0000
  11 F= -.97792316E+03 E0= -.97792316E+03  d E =-.977923E+03  mag=    48.0000
  12 F= -.97803732E+03 E0= -.97803732E+03  d E =-.978037E+03  mag=    48.0000
  13 F= -.97811891E+03 E0= -.97811891E+03  d E =-.978119E+03  mag=    48.0000
  14 F= -.97823953E+03 E0= -.97823953E+03  d E =-.978240E+03  mag=    48.0000
  15 F= -.97855880E+03 E0= -.97855880E+03  d E =-.978559E+03  mag=    48.0000
  16 F= -.97882453E+03 E0= -.97882453E+03  d E =-.978825E+03  mag=    48.0000
  17 F= -.97888402E+03 E0= -.97888402E+03  d E =-.978884E+03  mag=    48.0000
  18 F= -.97892402E+03 E0= -.97892402E+03  d E =-.978924E+03  mag=    48.0000
  19 F= -.97898929E+03 E0= -.97898929E+03  d E =-.978989E+03  mag=    48.0000
  20 F= -.97905930E+03 E0= -.97905930E+03  d E =-.979059E+03  mag=    48.0000
  21 F= -.97907091E+03 E0= -.97907091E+03  d E =-.979071E+03  mag=    48.0000
  22 F= -.97910381E+03 E0= -.97910381E+03  d E =-.979104E+03  mag=    48.0000
  23 F= -.97910991E+03 E0= -.97910991E+03  d E =-.979110E+03  mag=    48.0000
  24 F= -.97912708E+03 E0= -.97912708E+03  d E =-.979127E+03  mag=    48.0000
  25 F= -.97914219E+03 E0= -.97914219E+03  d E =-.979142E+03  mag=    48.0000
  26 F= -.97915532E+03 E0= -.97915532E+03  d E =-.979155E+03  mag=    48.0000
  27 F= -.97916206E+03 E0= -.97916206E+03  d E =-.979162E+03  mag=    48.0000
  28 F= -.97916903E+03 E0= -.97916903E+03  d E =-.979169E+03  mag=    48.0000
  29 F= -.97917491E+03 E0= -.97917491E+03  d E =-.979175E+03  mag=    48.0000
  30 F= -.97917959E+03 E0= -.97917959E+03  d E =-.979180E+03  mag=    48.0000
  31 F= -.97918466E+03 E0= -.97918466E+03  d E =-.979185E+03  mag=    48.0000
  32 F= -.97918673E+03 E0= -.97918673E+03  d E =-.979187E+03  mag=    48.0000
  33 F= -.97919446E+03 E0= -.97919446E+03  d E =-.979194E+03  mag=    48.0000
  34 F= -.97919901E+03 E0= -.97919901E+03  d E =-.979199E+03  mag=    48.0000
  35 F= -.97920347E+03 E0= -.97920347E+03  d E =-.979203E+03  mag=    48.0000
  36 F= -.97920836E+03 E0= -.97920836E+03  d E =-.979208E+03  mag=    48.0000
  37 F= -.97921529E+03 E0= -.97921529E+03  d E =-.979215E+03  mag=    48.0000
  38 F= -.97921994E+03 E0= -.97921994E+03  d E =-.979220E+03  mag=    48.0000
  39 F= -.97922268E+03 E0= -.97922268E+03  d E =-.979223E+03  mag=    48.0000
  40 F= -.97922586E+03 E0= -.97922586E+03  d E =-.979226E+03  mag=    48.0000
  41 F= -.97922933E+03 E0= -.97922933E+03  d E =-.979229E+03  mag=    48.0000
  42 F= -.97923663E+03 E0= -.97923663E+03  d E =-.979237E+03  mag=    48.0000
  43 F= -.97924659E+03 E0= -.97924659E+03  d E =-.979247E+03  mag=    48.0000
  44 F= -.97925734E+03 E0= -.97925734E+03  d E =-.979257E+03  mag=    48.0000
  45 F= -.97927242E+03 E0= -.97927242E+03  d E =-.979272E+03  mag=    48.0000
  46 F= -.97930393E+03 E0= -.97930393E+03  d E =-.979304E+03  mag=    48.0000
  47 F= -.97933060E+03 E0= -.97933060E+03  d E =-.979331E+03  mag=    48.0000
  48 F= -.97934892E+03 E0= -.97934892E+03  d E =-.979349E+03  mag=    48.0000
  49 F= -.97936701E+03 E0= -.97936701E+03  d E =-.979367E+03  mag=    48.0000
  50 F= -.97938176E+03 E0= -.97938176E+03  d E =-.979382E+03  mag=    48.0000
  51 F= -.97939668E+03 E0= -.97939668E+03  d E =-.979397E+03  mag=    48.0000
  52 F= -.97941155E+03 E0= -.97941155E+03  d E =-.979412E+03  mag=    48.0000
  53 F= -.97941962E+03 E0= -.97941962E+03  d E =-.979420E+03  mag=    48.0000
  54 F= -.97942491E+03 E0= -.97942491E+03  d E =-.979425E+03  mag=    48.0000
  55 F= -.97942902E+03 E0= -.97942902E+03  d E =-.979429E+03  mag=    48.0000
  56 F= -.97943284E+03 E0= -.97943284E+03  d E =-.979433E+03  mag=    48.0000
  57 F= -.97943573E+03 E0= -.97943573E+03  d E =-.979436E+03  mag=    48.0000
  58 F= -.97943904E+03 E0= -.97943904E+03  d E =-.979439E+03  mag=    48.0000
  59 F= -.97944209E+03 E0= -.97944209E+03  d E =-.979442E+03  mag=    48.0000
   1 F= -.97944361E+03 E0= -.97944361E+03  d E =-.251825E-16  mag=    48.0000

       N       E                     dE             d eps       ncg     rms          rms(c)
...
DAV:   5    -0.979451086867E+03   -0.12174E-01   -0.17439E-01  2336   0.756E-01    0.141E+00
DAV:   6    -0.979452028886E+03   -0.94202E-03   -0.21755E-02  3128   0.367E-01    0.828E-01
DAV:   7    -0.979443065601E+03    0.89633E-02   -0.24857E-02  2648   0.327E-01    0.319E-01
DAV:   8    -0.979443129203E+03   -0.63601E-04   -0.95479E-03  2240   0.164E-01    0.248E-01
DAV:   9    -0.979443447077E+03   -0.31787E-03   -0.20484E-03  2160   0.927E-02    0.184E-01
DAV:  10    -0.979443609090E+03   -0.16201E-03   -0.31943E-04  1208   0.585E-02
   1 F= -.97944361E+03 E0= -.97944361E+03  d E =-.251825E-16  mag=    48.0000

  free  energy   TOTEN  =      -979.44360909 eV
  energy  without entropy=     -979.44360909  energy(sigma->0) =     -979.44360909
```

At this charge every ion could keep its nominal one. It started from the perfect crystal's positions, slightly shaken. In 89 steps F fell by 5.83 eV, E0 ended at −979.4436 eV, and the largest force ended at 0.094 eV/Å. The cell's moment is 48.00 μB, against 48.00 without the defect. The last 61 of those steps, a run of their own, and the second sampling of k took 224 min of wall time on 16 CPU cores.

Its atoms are Cl 1 to 80, Cr 81 to 96 and Sn 97 to 103. These are the relaxed atoms nearest to the defect, and any others that moved far, with the moments that VASP found in their spheres.

| Atom | From the defect (Å) | Offset x, y, z (Å) | Moved (Å) | Moment (μB) |
|---|---|---|---|---|
| Cl11 | 2.26 | 1.61 −1.48 0.56 | 2.45 | 0.00 |
| Cl50 | 3.04 | 2.63 1.52 0.01 | 1.55 | −0.15 |
| Cl47 | 3.76 | 2.49 −0.35 −2.80 | 0.85 | 0.00 |
| Cl27 | 3.81 | 0.19 −2.91 −2.45 | 1.49 | 0.00 |
| Sn100 | 3.90 | 0.98 −3.66 0.90 | 1.58 | 0.00 |
| Cl14 | 3.98 | −3.85 0.00 −1.01 | 0.06 | −0.03 |
| Cl69 | 4.19 | −0.81 4.01 0.89 | 2.93 | 0.00 |
| Cl32 | 4.36 | −1.29 −4.10 0.76 | 0.90 | 0.00 |
| Cl6 | 4.83 | −1.96 −1.86 4.01 | 2.67 | 0.00 |
| Sn99 | 5.00 | 1.84 −2.15 −4.13 | 0.98 | 0.00 |
| Cl43 | 5.13 | −4.50 1.78 1.71 | 0.07 | −0.03 |
| Cl2 | 5.17 | −3.81 −3.30 −1.18 | 0.06 | −0.03 |
| Cl19 | 5.18 | −4.58 −1.55 1.86 | 0.08 | −0.03 |
| Cl65 | 5.21 | −2.15 1.63 4.45 | 0.30 | 0.00 |
| Cl52 | 5.21 | 0.71 3.95 −3.33 | 0.82 | 0.00 |
| Cl71 | 5.31 | 1.02 −0.87 5.14 | 0.37 | 0.00 |
| Cl5 | 5.43 | 1.46 −4.21 3.11 | 2.89 | 0.00 |
| Cl28 | 5.68 | 2.10 −5.27 −0.33 | 0.48 | 0.00 |
| Cl66 | 5.87 | 0.03 −1.80 −5.59 | 0.42 | 0.00 |
| Cl25 | 6.20 | 0.45 1.46 −6.01 | 0.96 | 0.00 |
| Sn103 | 6.20 | 0.30 6.05 1.33 | 1.16 | 0.00 |
| Cl68 | 6.23 | 1.66 5.98 −0.57 | 1.38 | 0.00 |
| Cl30 | 6.42 | 2.97 −4.22 −3.82 | 0.93 | 0.00 |
| Sn102 | 6.48 | −0.92 −1.85 6.14 | 1.00 | 0.00 |

VASP's levels round the last filled one were these, in eV.

```
 spin component 1
 k-point     1 :       0.2300   -0.1050   -0.2500
  band No.  band energies     occupation
    462       0.1453      1.00000
    463       0.2565      1.00000
    464       0.3467      1.00000
    465       1.6414      1.00000
    466       1.7388      1.00000
    467       1.8056      1.00000
    468       2.3286      0.00000
    469       2.3338      0.00000
    470       2.3375      0.00000
    471       2.3500      0.00000
    472       2.3600      0.00000
    473       2.3708      0.00000
 spin component 2
 k-point     1 :       0.2300   -0.1050   -0.2500
  band No.  band energies     occupation
    414       0.1400      1.00000
    415       0.2534      1.00000
    416       0.3427      1.00000
    417       1.5250      1.00000
    418       1.5596      1.00000
    419       1.6086      1.00000
    420       3.2722      0.00000
    421       3.3100      0.00000
    422       3.3326      0.00000
    423       3.3547      0.00000
    424       3.3760      0.00000
    425       3.4130      0.00000
```

The mean potential at the atoms differs from the perfect cell's so that +0.135 eV is added to each, and the perfect cell's highest filled level, −0.348 eV, is taken away. The shares are from VASP's projections on the atoms.

| Spin | Band | Level (eV) | Filling | Atoms spanned | Largest shares |
|---|---|---|---|---|---|
| up | 462 | 0.63 | 1.00 | 3.9 | Cl71 36%, Cl26 25%, Cl6 23% |
| up | 463 | 0.74 | 1.00 | 3.2 | Cl31 48%, Cl47 21%, Cl27 18% |
| up | 464 | 0.83 | 1.00 | 3.2 | Cl31 48%, Cl66 19%, Cl27 17% |
| up | 465 | 2.12 | 1.00 | 1.2 | Cl50 90%, Sn100 3% |
| up | 466 | 2.22 | 1.00 | 1.3 | Cl50 87%, Cr95 5%, Cr96 3% |
| up | 467 | 2.29 | 1.00 | 1.7 | Cl50 76%, Cr93 8%, Cr91 8% |
| up | 468 | 2.81 | 0.00 | 6.5 | Cr85 26%, Cr82 26%, Cr88 9% |
| up | 469 | 2.82 | 0.00 | 5.3 | Cr82 39%, Cr88 16%, Cr83 6% |
| up | 470 | 2.82 | 0.00 | 9.2 | Cr82 22%, Cr85 17%, Cr83 11% |
| up | 471 | 2.83 | 0.00 | 8.7 | Cr83 21%, Cr81 20%, Cr85 12% |
| up | 472 | 2.84 | 0.00 | 8.9 | Cr88 21%, Cr94 20%, Cr85 12% |
| up | 473 | 2.85 | 0.00 | 8.7 | Cr81 26%, Cr83 15%, Cr88 8% |
| down | 414 | 0.62 | 1.00 | 3.9 | Cl71 36%, Cl26 26%, Cl6 22% |
| down | 415 | 0.74 | 1.00 | 3.3 | Cl31 47%, Cl47 21%, Cl27 18% |
| down | 416 | 0.83 | 1.00 | 3.2 | Cl31 48%, Cl66 19%, Cl27 18% |
| down | 417 | 2.01 | 1.00 | 1.1 | Cl50 93% |
| down | 418 | 2.04 | 1.00 | 1.2 | Cl50 92% |
| down | 419 | 2.09 | 1.00 | 1.2 | Cl50 92% |
| down | 420 | 3.75 | 0.00 | 11.9 | Cr85 15%, Cr82 11%, Cr94 10% |

VASP's potentials at the atoms were these, in eV.

```
       1 -97.8939       2 -97.9640       3 -97.8568       4 -97.9695       5 -97.0773
       6 -96.5055       7 -96.5124       8 -97.4129       9 -97.4474      10 -96.9239
      11 -97.1931      12 -97.4190      13 -97.9077      14 -97.9787      15 -97.9432
      16 -97.8931      17 -97.9111      18 -97.9716      19 -97.9736      20 -97.9814
      21 -97.8811      22 -97.9269      23 -97.9090      24 -97.9964      25 -97.2701
      26 -96.0677      27 -95.8788      28 -97.2091      29 -96.3598      30 -96.4922
      31 -95.7526      32 -97.2919      33 -97.9867      34 -97.9257      35 -97.9592
      36 -97.9144      37 -97.9532      38 -97.9064      39 -97.8656      40 -97.9599
      41 -97.8446      42 -97.7708      43 -97.8762      44 -97.7745      45 -96.8520
      46 -96.8716      47 -96.3428      48 -97.4289      49 -97.3631      50 -93.9544
      51 -96.7545      52 -97.3786      53 -97.8678      54 -97.8044      55 -97.7888
      56 -97.7918      57 -97.7823      58 -97.7353      59 -97.7877      60 -97.8132
      61 -97.8774      62 -97.7233      63 -97.9157      64 -97.6011      65 -97.3470
      66 -96.3882      67 -96.9137      68 -96.7828      69 -96.3075      70 -96.6131
      71 -96.0453      72 -96.8385      73 -97.7030      74 -97.7307      75 -97.8073
      76 -97.7164      77 -97.6674      78 -97.7937      79 -97.8146      80 -97.7212
      81-161.5601      82-161.6006      83-161.5645      84-161.5122      85-161.5903
      86-161.4811      87-161.5466      88-161.5625      89-161.3699      90-161.3963
      91-161.1114      92-161.5226      93-161.1067      94-161.5351      95-161.2568
      96-161.3550      97-111.5520      98-111.9708      99-110.9821     100-111.7628
     101-111.9873     102-111.1947     103-111.4932
```

Cl31, 7.0 Å away, lies 1.7 V from the far atoms' median. So the alignment leaves out Cl31.

The point-charge model gives +5.893 eV for the images. Beyond 6.60 Å the 66 remaining far atoms' potentials differ from the model's by −0.176 V, with a scatter of 0.412 V. So E_corr = 5.893 − (−4)(−0.176) = +5.191 eV.

E_defect − E_perfect = −979.4436 − (−1015.3131) = 35.869 eV.

With the second sampling of k the same atoms gave this.

```
   1 F= -.97958997E+03 E0= -.97958997E+03  d E =-.267334E-14  mag=    48.0000
```

There the difference is −979.5900 − (−1015.4622) = 35.872 eV. The error bar is √(0.003² + 1.646² + 0.009²), which is rounded to 1.65 eV.

Against the pure elements, with E_F = 0, E_f = 35.869 + (5.191) + (−24.336) + (−4)(−0.346) = 18.11 ± 1.65 eV. It becomes 18.11 + (−5.01) = 13.10 eV when Cl-rich and 18.11 + (−1.35) = 16.76 eV when Cl-poor.

##### Its transition levels

Its lowest states cross where E_F = (10.21 − (9.52))/1 = 0.69 eV, from −1 to −2. This leaves out charge −3, for which no run reached a usable energy, and which could add a level or replace one.

#### The Sn interstitial, from void 8

##### Charge +4

VASP printed this energy after each step of the relaxation, in eV, and then these last iterations.

```
   1 F= -.10395356E+04 E0= -.10395190E+04  d E =-.333213E-01  mag=    48.0000
   1 F= -.10402793E+04 E0= -.10402646E+04  d E =-.104028E+04  mag=    48.0000
   2 F= -.10407802E+04 E0= -.10407665E+04  d E =-.104078E+04  mag=    48.0000
   3 F= -.10412605E+04 E0= -.10412476E+04  d E =-.104126E+04  mag=    48.0000
   4 F= -.10416213E+04 E0= -.10416087E+04  d E =-.104162E+04  mag=    48.0000
   5 F= -.10418828E+04 E0= -.10418708E+04  d E =-.104188E+04  mag=    48.0000
   6 F= -.10419186E+04 E0= -.10419063E+04  d E =-.104192E+04  mag=    48.0000
   7 F= -.10417214E+04 E0= -.10417085E+04  d E =-.104172E+04  mag=    48.0000
   8 F= -.10422072E+04 E0= -.10421949E+04  d E =-.104221E+04  mag=    48.0000
   9 F= -.10422315E+04 E0= -.10422193E+04  d E =-.104223E+04  mag=    48.0000
  10 F= -.10422686E+04 E0= -.10422565E+04  d E =-.104227E+04  mag=    48.0000
  11 F= -.10423055E+04 E0= -.10422933E+04  d E =-.104231E+04  mag=    48.0000
  12 F= -.10423244E+04 E0= -.10423123E+04  d E =-.104232E+04  mag=    48.0000
  13 F= -.10423326E+04 E0= -.10423206E+04  d E =-.104233E+04  mag=    48.0000
  14 F= -.10423432E+04 E0= -.10423313E+04  d E =-.104234E+04  mag=    48.0000
  15 F= -.10423641E+04 E0= -.10423521E+04  d E =-.104236E+04  mag=    48.0000
  16 F= -.10423778E+04 E0= -.10423657E+04  d E =-.104238E+04  mag=    48.0000
  17 F= -.10423877E+04 E0= -.10423755E+04  d E =-.104239E+04  mag=    48.0000
  18 F= -.10423983E+04 E0= -.10423858E+04  d E =-.104240E+04  mag=    48.0000
  19 F= -.10424037E+04 E0= -.10423911E+04  d E =-.104240E+04  mag=    48.0000
  20 F= -.10424075E+04 E0= -.10423950E+04  d E =-.104241E+04  mag=    48.0000
  21 F= -.10424098E+04 E0= -.10423973E+04  d E =-.104241E+04  mag=    48.0000
   1 F= -.10424097E+04 E0= -.10423974E+04  d E =-.247189E-01  mag=    48.0000

       N       E                     dE             d eps       ncg     rms          rms(c)
...
DAV:   6    -0.104241167488E+04    0.15986E-02   -0.34210E-02  3168   0.408E-01    0.703E-01
DAV:   7    -0.104241078329E+04    0.89159E-03   -0.11809E-02  3080   0.222E-01    0.580E-01
DAV:   8    -0.104241070821E+04    0.75084E-04   -0.54482E-03  2344   0.126E-01    0.401E-01
DAV:   9    -0.104240984973E+04    0.85848E-03   -0.20244E-03  2152   0.119E-01    0.260E-01
DAV:  10    -0.104240957451E+04    0.27522E-03   -0.36415E-03  2320   0.104E-01    0.126E-01
DAV:  11    -0.104240974096E+04   -0.16644E-03   -0.68942E-04  1480   0.716E-02
   1 F= -.10424097E+04 E0= -.10423974E+04  d E =-.247189E-01  mag=    48.0000

  free  energy   TOTEN  =     -1042.40974096 eV
  energy  without entropy=    -1042.38502205  energy(sigma->0) =    -1042.39738150
```

It started from PET-MAD's structure, slightly shaken. In 23 steps F fell by 2.87 eV, E0 ended at −1042.3974 eV, and the largest force ended at 0.041 eV/Å. The cell's moment is 48.00 μB, against 48.00 without the defect. The relaxation and the second sampling of k took 109 min of wall time on 16 CPU cores.

Its atoms are Cl 1 to 80, Cr 81 to 96 and Sn 97 to 105. These are the relaxed atoms nearest to the defect, and any others that moved far, with the moments that VASP found in their spheres.

| Atom | From the defect (Å) | Offset x, y, z (Å) | Moved (Å) | Moment (μB) |
|---|---|---|---|---|
| Sn105 (the defect's) | 0.00 | 0.00 0.00 0.00 |  | 0.00 |
| Cl8 | 2.76 | −0.86 2.44 0.98 | 0.60 | 0.00 |
| Cl4 | 2.86 | 1.66 0.28 2.31 | 0.11 | −0.03 |
| Cl7 | 2.86 | −1.48 −1.09 2.19 | 0.62 | 0.00 |
| Cl57 | 3.03 | 2.47 −1.60 −0.75 | 0.11 | −0.03 |
| Cl71 | 3.11 | −0.84 −2.89 −0.77 | 0.33 | 0.00 |
| Cl65 | 3.16 | −3.03 0.33 −0.87 | 0.61 | 0.00 |
| Cl60 | 3.26 | 2.41 2.09 −0.68 | 0.09 | −0.03 |
| Cl45 | 3.45 | −0.43 1.60 −3.02 | 0.13 | 0.00 |
| Sn102 | 3.93 | −3.09 2.43 0.15 | 0.30 | 0.00 |
| Sn103 | 3.97 | −2.12 −3.15 1.16 | 0.23 | 0.00 |
| Cl16 | 4.15 | 1.73 −3.10 2.15 | 0.09 | −0.03 |
| Cl64 | 4.67 | 3.15 0.23 −3.44 | 0.05 | −0.03 |
| Cl13 | 4.71 | 1.83 3.69 2.27 | 0.08 | −0.04 |

VASP's levels round the last filled one were these, in eV.

```
 spin component 1
 k-point     1 :       0.2300   -0.1050   -0.2500
  band No.  band energies     occupation
    472      -0.2835      1.00000
    473      -0.2655      0.99999
    474      -0.2531      0.99965
    475      -0.2465      0.99827
    476      -0.2275      0.94324
    477      -0.2148      0.75250
    478      -0.1979      0.30635
    479       2.6061      0.00000
    480       2.7258      0.00000
    481       2.7747      0.00000
    482       2.8643      0.00000
    483       2.8980      0.00000
 spin component 2
 k-point     1 :       0.2300   -0.1050   -0.2500
  band No.  band energies     occupation
    424      -0.5239      0.99999
    425      -0.5180      0.99994
    426      -0.5066      0.99887
    427      -0.4934      0.98317
    428      -0.4800      0.88013
    429      -0.4723      0.73544
    430      -0.4599      0.40245
    431       2.9643      0.00000
    432       3.0295      0.00000
    433       3.2414      0.00000
    434       3.6086      0.00000
    435       3.7728      0.00000
```

The mean potential at the atoms differs from the perfect cell's so that −0.045 eV is added to each, and the perfect cell's highest filled level, −0.348 eV, is taken away. The shares are from VASP's projections on the atoms.

| Spin | Band | Level (eV) | Filling | Atoms spanned | Largest shares |
|---|---|---|---|---|---|
| up | 477 | 0.09 | 0.75 | 40.2 | Cr85 5%, Cl22 5%, Cl44 5% |
| up | 478 | 0.11 | 0.31 | 32.1 | Cr92 6%, Cr94 6%, Cl17 5% |
| up | 479 | 2.91 | 0.00 | 4.3 | Cr81 41%, Cr87 22%, Sn105 9% |
| up | 480 | 3.03 | 0.00 | 7.8 | Cr87 24%, Cr91 21%, Cr84 10% |
| up | 481 | 3.08 | 0.00 | 5.4 | Cr84 39%, Cr86 10%, Cr87 9% |
| down | 429 | −0.17 | 0.74 | 25.3 | Cl48 12%, Cl52 7%, Cl74 5% |
| down | 430 | −0.16 | 0.40 | 35.3 | Cl10 6%, Cl66 6%, Cl36 5% |

The defect, or an ion beside it, has taken one or more electrons from the host, each of which leaves a hole. The orbital that holds the hole, or part of it, spans 25.3 atoms and lies near the valence band's edge, so the hole has gone to the band. From this start the defect doesn't localise that carrier, so this isn't counted as a charge state of its own. The carrier is taken as free, which leaves out any weaker binding.

##### Charge +3

VASP printed this energy after each step of the relaxation, in eV, and then these last iterations.

```
   1 F= -.10398817E+04 E0= -.10398704E+04  d E =-.225278E-01  mag=    46.9944
   1 F= -.10411589E+04 E0= -.10411566E+04  d E =-.104116E+04  mag=    46.4135
   2 F= -.10412086E+04 E0= -.10412011E+04  d E =-.104121E+04  mag=    47.0011
   3 F= -.10416548E+04 E0= -.10416474E+04  d E =-.104165E+04  mag=    47.0075
   4 F= -.10420016E+04 E0= -.10419942E+04  d E =-.104200E+04  mag=    46.9981
   5 F= -.10421652E+04 E0= -.10421581E+04  d E =-.104217E+04  mag=    47.0058
   6 F= -.10419405E+04 E0= -.10419339E+04  d E =-.104194E+04  mag=    47.0020
   7 F= -.10424170E+04 E0= -.10424100E+04  d E =-.104242E+04  mag=    47.0005
   8 F= -.10425638E+04 E0= -.10425568E+04  d E =-.104256E+04  mag=    46.9995
   9 F= -.10425422E+04 E0= -.10425351E+04  d E =-.104254E+04  mag=    47.0009
  10 F= -.10426676E+04 E0= -.10426606E+04  d E =-.104267E+04  mag=    47.0007
  11 F= -.10427295E+04 E0= -.10427224E+04  d E =-.104273E+04  mag=    47.0000
  12 F= -.10427619E+04 E0= -.10427549E+04  d E =-.104276E+04  mag=    47.0000
  13 F= -.10427809E+04 E0= -.10427740E+04  d E =-.104278E+04  mag=    46.9999
  14 F= -.10427990E+04 E0= -.10427923E+04  d E =-.104280E+04  mag=    46.9998
  15 F= -.10428207E+04 E0= -.10428143E+04  d E =-.104282E+04  mag=    47.0005
  16 F= -.10428111E+04 E0= -.10428051E+04  d E =-.104281E+04  mag=    46.9998
  17 F= -.10428353E+04 E0= -.10428290E+04  d E =-.104284E+04  mag=    46.9997
  18 F= -.10428414E+04 E0= -.10428352E+04  d E =-.104284E+04  mag=    47.0002
  19 F= -.10428490E+04 E0= -.10428429E+04  d E =-.104285E+04  mag=    47.0003
  20 F= -.10428516E+04 E0= -.10428456E+04  d E =-.104285E+04  mag=    46.9998
  21 F= -.10428540E+04 E0= -.10428480E+04  d E =-.104285E+04  mag=    46.9999
   1 F= -.10428555E+04 E0= -.10428493E+04  d E =-.124291E-01  mag=    47.0000
   1 F= -.10426979E+04 E0= -.10426909E+04  d E =-.139706E-01  mag=    47.0000
   1 F= -.10428502E+04 E0= -.10428437E+04  d E =-.130183E-01  mag=    47.0000
   1 F= -.10428560E+04 E0= -.10428497E+04  d E =-.126308E-01  mag=    47.0000

       N       E                     dE             d eps       ncg     rms          rms(c)
...
DAV:   8    -0.104285972411E+04    0.11293E-01   -0.21821E-02  2648   0.322E-01    0.580E-01
DAV:   9    -0.104285731250E+04    0.24116E-02   -0.14780E-02  2808   0.273E-01    0.374E-01
DAV:  10    -0.104285669745E+04    0.61505E-03   -0.27071E-03  2472   0.129E-01    0.226E-01
DAV:  11    -0.104285640737E+04    0.29008E-03   -0.14361E-03  2136   0.110E-01    0.153E-01
DAV:  12    -0.104285610241E+04    0.30496E-03   -0.12563E-03  1952   0.108E-01    0.995E-02
DAV:  13    -0.104285601681E+04    0.85601E-04   -0.12721E-03  1992   0.740E-02
   1 F= -.10428560E+04 E0= -.10428497E+04  d E =-.126308E-01  mag=    47.0000

  free  energy   TOTEN  =     -1042.85601681 eV
  energy  without entropy=    -1042.84338598  energy(sigma->0) =    -1042.84970139
```

It started from PET-MAD's structure, with the bonds round one or two ions bent to hold the extra charge, slightly shaken. In 26 steps F fell by 2.97 eV, E0 ended at −1042.8497 eV, and the largest force ended at 0.051 eV/Å. The cell's moment is 47.00 μB, against 48.00 without the defect. The relaxation and the second sampling of k took 131 min of wall time on 16 CPU cores.

Its atoms are Cl 1 to 80, Cr 81 to 96 and Sn 97 to 105. These are the relaxed atoms nearest to the defect, and any others that moved far, with the moments that VASP found in their spheres.

| Atom | From the defect (Å) | Offset x, y, z (Å) | Moved (Å) | Moment (μB) |
|---|---|---|---|---|
| Sn105 (the defect's) | 0.00 | 0.00 0.00 0.00 |  | 0.00 |
| Cl8 | 2.76 | −0.99 2.39 0.96 | 0.59 | 0.00 |
| Cl4 | 2.85 | 1.54 0.19 2.39 | 0.10 | −0.03 |
| Cl7 | 2.91 | −1.59 −1.11 2.17 | 0.70 | 0.00 |
| Cl57 | 2.99 | 2.38 −1.68 −0.66 | 0.09 | −0.03 |
| Cl60 | 3.09 | 2.27 1.99 −0.62 | 0.10 | −0.03 |
| Cl71 | 3.17 | −0.92 −2.93 −0.78 | 0.33 | 0.00 |
| Cl65 | 3.34 | −3.20 0.25 −0.90 | 0.53 | 0.00 |
| Cl45 | 3.41 | −0.53 1.55 −2.99 | 0.09 | 0.00 |
| Sn102 | 3.98 | −3.24 2.30 0.18 | 0.28 | 0.00 |
| Sn103 | 4.03 | −2.20 −3.17 1.15 | 0.23 | 0.00 |
| Cl16 | 4.23 | 1.64 −3.19 2.23 | 0.07 | −0.03 |
| Cl64 | 4.54 | 3.03 0.13 −3.37 | 0.05 | −0.04 |
| Cl13 | 4.62 | 1.71 3.60 2.34 | 0.07 | −0.04 |

VASP's levels round the last filled one were these, in eV.

```
 spin component 1
 k-point     1 :       0.2300   -0.1050   -0.2500
  band No.  band energies     occupation
    472      -0.2897      1.00000
    473      -0.2673      0.99998
    474      -0.2542      0.99922
    475      -0.2439      0.99251
    476      -0.2310      0.93544
    477      -0.2161      0.67802
    478      -0.2057      0.39483
    479       2.5237      0.00000
    480       2.6382      0.00000
    481       2.6845      0.00000
    482       2.7877      0.00000
    483       2.8271      0.00000
 spin component 2
 k-point     1 :       0.2300   -0.1050   -0.2500
  band No.  band energies     occupation
    425      -0.4746      1.00000
    426      -0.4593      1.00000
    427      -0.4445      1.00000
    428      -0.4303      1.00000
    429      -0.4095      1.00000
    430      -0.4016      1.00000
    431       2.9415      0.00000
    432       3.0373      0.00000
    433       3.1429      0.00000
    434       3.5178      0.00000
    435       3.7087      0.00000
    436       3.8360      0.00000
```

The mean potential at the atoms differs from the perfect cell's so that −0.062 eV is added to each, and the perfect cell's highest filled level, −0.348 eV, is taken away. The shares are from VASP's projections on the atoms.

| Spin | Band | Level (eV) | Filling | Atoms spanned | Largest shares |
|---|---|---|---|---|---|
| up | 477 | 0.07 | 0.68 | 40.3 | Cl55 4%, Cr96 4%, Cl22 4% |
| up | 478 | 0.08 | 0.39 | 34.5 | Cr92 6%, Cl78 6%, Cr94 5% |
| up | 479 | 2.81 | 0.00 | 4.9 | Cr81 34%, Cr87 28%, Sn105 9% |
| up | 480 | 2.92 | 0.00 | 8.6 | Cr91 24%, Cr87 15%, Cr84 12% |
| up | 481 | 2.97 | 0.00 | 5.7 | Cr84 36%, Cr86 16%, Cr93 7% |
| up | 482 | 3.07 | 0.00 | 7.7 | Cr86 26%, Cr81 19%, Cr87 11% |
| up | 483 | 3.11 | 0.00 | 6.9 | Cr91 30%, Cr84 16%, Cr93 13% |
| down | 430 | −0.12 | 1.00 | 13.6 | Cl48 17%, Cl5 12%, Cl47 8% |
| down | 431 | 3.23 | 0.00 | 4.9 | Sn102 36%, Cl49 16%, Cl12 15% |

The defect, or an ion beside it, has taken one or more electrons from the host, each of which leaves a hole. The orbital that holds the hole, or part of it, spans 40.3 atoms and lies near the valence band's edge, so the hole has gone to the band. From this start the defect doesn't localise that carrier, so this isn't counted as a charge state of its own. The carrier is taken as free, which leaves out any weaker binding.

##### Charge +2

VASP printed this energy after each step of the relaxation, in eV, and then these last iterations.

```
   1 F= -.10396054E+04 E0= -.10395969E+04  d E =-.168316E-01  mag=    47.4389
   1 F= -.10408135E+04 E0= -.10408064E+04  d E =-.104081E+04  mag=    42.1011
   2 F= -.10414680E+04 E0= -.10414680E+04  d E =-.104147E+04  mag=    41.9994
   3 F= -.10420267E+04 E0= -.10420267E+04  d E =-.104203E+04  mag=    41.9964
   4 F= -.10423022E+04 E0= -.10423022E+04  d E =-.104230E+04  mag=    41.9956
   5 F= -.10424212E+04 E0= -.10424212E+04  d E =-.104242E+04  mag=    42.0003
   6 F= -.10424647E+04 E0= -.10424647E+04  d E =-.104246E+04  mag=    42.0019
   7 F= -.10425846E+04 E0= -.10425846E+04  d E =-.104258E+04  mag=    42.0010
   8 F= -.10426454E+04 E0= -.10426454E+04  d E =-.104265E+04  mag=    41.9995
   9 F= -.10426627E+04 E0= -.10426627E+04  d E =-.104266E+04  mag=    42.0009
  10 F= -.10427751E+04 E0= -.10427751E+04  d E =-.104278E+04  mag=    42.0007
  11 F= -.10428063E+04 E0= -.10428063E+04  d E =-.104281E+04  mag=    42.0023
  12 F= -.10428464E+04 E0= -.10428464E+04  d E =-.104285E+04  mag=    41.9989
  13 F= -.10428859E+04 E0= -.10428859E+04  d E =-.104289E+04  mag=    42.0001
  14 F= -.10428922E+04 E0= -.10428922E+04  d E =-.104289E+04  mag=    41.9994
  15 F= -.10429183E+04 E0= -.10429183E+04  d E =-.104292E+04  mag=    41.9999
  16 F= -.10429279E+04 E0= -.10429279E+04  d E =-.104293E+04  mag=    41.9997
  17 F= -.10429370E+04 E0= -.10429370E+04  d E =-.104294E+04  mag=    41.9994
  18 F= -.10429390E+04 E0= -.10429390E+04  d E =-.104294E+04  mag=    42.0004
  19 F= -.10429482E+04 E0= -.10429482E+04  d E =-.104295E+04  mag=    42.0000
  20 F= -.10429494E+04 E0= -.10429494E+04  d E =-.104295E+04  mag=    42.0019
  21 F= -.10429509E+04 E0= -.10429509E+04  d E =-.104295E+04  mag=    42.0007
  22 F= -.10429599E+04 E0= -.10429599E+04  d E =-.104296E+04  mag=    42.0004
  23 F= -.10429625E+04 E0= -.10429625E+04  d E =-.104296E+04  mag=    42.0000
   1 F= -.10429665E+04 E0= -.10429665E+04  d E =-.200696E-25  mag=    42.0000
   1 F= -.10429008E+04 E0= -.10429008E+04  d E =-.530801E-33  mag=    42.0014
   1 F= -.10429679E+04 E0= -.10429679E+04  d E =-.379076E-36  mag=    41.9997
   1 F= -.10429684E+04 E0= -.10429684E+04  d E =-.110888E-29  mag=    42.0000

       N       E                     dE             d eps       ncg     rms          rms(c)
...
DAV:  13    -0.104296848808E+04    0.20288E-02   -0.20209E-02  2904   0.305E-01    0.381E-01
DAV:  14    -0.104296912165E+04   -0.63356E-03   -0.85088E-03  2264   0.154E-01    0.178E-01
DAV:  15    -0.104296882443E+04    0.29721E-03   -0.58258E-04  1368   0.803E-02    0.155E-01
DAV:  16    -0.104296816804E+04    0.65640E-03   -0.22452E-03  2224   0.172E-01    0.117E-01
DAV:  17    -0.104296838928E+04   -0.22125E-03   -0.25952E-03  2272   0.800E-02    0.110E-01
DAV:  18    -0.104296838775E+04    0.15354E-05   -0.20516E-04  1224   0.444E-02
   1 F= -.10429684E+04 E0= -.10429684E+04  d E =-.110888E-29  mag=    42.0000

  free  energy   TOTEN  =     -1042.96838775 eV
  energy  without entropy=    -1042.96838775  energy(sigma->0) =    -1042.96838775
```

It has 2 electrons more than the nominal charges would give. It started from PET-MAD's structure, with the bonds round one or two ions bent to hold the extra charge, slightly shaken. In 28 steps F fell by 3.36 eV, E0 ended at −1042.9684 eV, and the largest force ended at 0.070 eV/Å. The cell's moment is 42.00 μB, against 48.00 without the defect. The relaxation and the second sampling of k took 150 min of wall time on 16 CPU cores.

Its atoms are Cl 1 to 80, Cr 81 to 96 and Sn 97 to 105. These are the relaxed atoms nearest to the defect, and any others that moved far, with the moments that VASP found in their spheres.

| Atom | From the defect (Å) | Offset x, y, z (Å) | Moved (Å) | Moment (μB) |
|---|---|---|---|---|
| Sn105 (the defect's) | 0.00 | 0.00 0.00 0.00 |  | 0.00 |
| Cl4 | 2.75 | 1.39 0.14 2.37 | 0.11 | −0.03 |
| Cl8 | 2.78 | −1.11 2.34 1.02 | 0.64 | 0.00 |
| Cl57 | 2.91 | 2.23 −1.73 −0.70 | 0.10 | 0.00 |
| Cl60 | 2.93 | 2.12 1.92 −0.64 | 0.13 | −0.03 |
| Cl7 | 3.03 | −1.73 −1.19 2.19 | 0.66 | 0.00 |
| Cl71 | 3.27 | −1.05 −2.99 −0.79 | 0.33 | 0.00 |
| Cl45 | 3.41 | −0.73 1.55 −2.95 | 0.12 | 0.00 |
| Cl65 | 3.56 | −3.45 0.28 −0.82 | 0.46 | 0.00 |
| Sn102 | 4.09 | −3.34 2.35 0.20 | 0.36 | 0.00 |
| Sn103 | 4.13 | −2.33 −3.22 1.13 | 0.21 | 0.00 |
| Cl16 | 4.20 | 1.50 −3.25 2.20 | 0.08 | −0.03 |
| Cl64 | 4.47 | 2.89 0.07 −3.41 | 0.07 | 0.00 |
| Cl13 | 4.53 | 1.59 3.55 2.32 | 0.09 | −0.03 |

On the way, 1 of the magnetic ions' moments turned over, so this energy also has that change of spin order in it.

VASP's levels round the last filled one were these, in eV.

```
 spin component 1
 k-point     1 :       0.2300   -0.1050   -0.2500
  band No.  band energies     occupation
    470      -0.1668      1.00000
    471      -0.1350      1.00000
    472      -0.1275      1.00000
    473      -0.1219      1.00000
    474      -0.0592      1.00000
    475      -0.0511      1.00000
    476       2.4692      0.00000
    477       2.6115      0.00000
    478       2.6967      0.00000
    479       2.7673      0.00000
    480       2.8194      0.00000
    481       2.8683      0.00000
 spin component 2
 k-point     1 :       0.2300   -0.1050   -0.2500
  band No.  band energies     occupation
    428      -0.4355      1.00000
    429      -0.4199      1.00000
    430      -0.3997      1.00000
    431      -0.3813      1.00000
    432      -0.3694      1.00000
    433      -0.3528      1.00000
    434       2.6976      0.00000
    435       2.9159      0.00000
    436       2.9399      0.00000
    437       3.0857      0.00000
    438       3.1508      0.00000
    439       3.5021      0.00000
```

The mean potential at the atoms differs from the perfect cell's so that −0.112 eV is added to each, and the perfect cell's highest filled level, −0.348 eV, is taken away. The shares are from VASP's projections on the atoms.

| Spin | Band | Level (eV) | Filling | Atoms spanned | Largest shares |
|---|---|---|---|---|---|
| up | 471 | 0.10 | 1.00 | 37.2 | Cr95 5%, Cl56 5%, Cl78 5% |
| up | 472 | 0.11 | 1.00 | 36.4 | Cl35 6%, Cl3 5%, Cl17 5% |
| up | 473 | 0.11 | 1.00 | 27.8 | Cl18 8%, Cr83 8%, Cl36 7% |
| up | 474 | 0.18 | 1.00 | 19.4 | Cl17 13%, Cl79 8%, Cr92 8% |
| up | 475 | 0.18 | 1.00 | 15.8 | Cl22 11%, Cl44 11%, Cr95 10% |
| up | 476 | 2.70 | 0.00 | 4.8 | Cr87 31%, Cr81 31%, Sn105 9% |
| up | 477 | 2.85 | 0.00 | 7.2 | Cr93 27%, Cr87 17%, Cr86 13% |
| up | 478 | 2.93 | 0.00 | 3.3 | Cr84 53%, Cr81 12%, Cr86 6% |
| up | 479 | 3.00 | 0.00 | 8.4 | Cr87 19%, Cr93 18%, Cr81 14% |
| up | 480 | 3.05 | 0.00 | 6.6 | Cr84 24%, Cr93 21%, Cr86 21% |
| up | 481 | 3.10 | 0.00 | 4.5 | Cr84 43%, Cr87 12%, Cr86 12% |
| down | 433 | −0.12 | 1.00 | 17.5 | Cl78 16%, Cl44 9%, Cl52 8% |
| down | 434 | 2.93 | 0.00 | 2 | Cr91 69%, Cl58 7%, Sn105 5% |

VASP's potentials at the atoms were these, in eV.

```
       1 -97.2422       2 -97.3418       3 -97.0784       4 -98.2986       5 -96.8530
       6 -96.8777       7 -98.0772       8 -98.3963       9 -96.9315      10 -96.8352
      11 -96.8464      12 -97.7043      13 -97.4170      14 -97.3394      15 -97.3107
      16 -97.5593      17 -96.9783      18 -96.9955      19 -97.0233      20 -97.0174
      21 -97.0799      22 -96.9789      23 -97.3020      24 -96.9857      25 -96.8259
      26 -97.5214      27 -96.9500      28 -96.8170      29 -96.9193      30 -96.9147
      31 -96.8109      32 -96.7730      33 -97.0881      34 -97.0715      35 -97.0207
      36 -97.0298      37 -97.2479      38 -97.4253      39 -97.3195      40 -97.2238
      41 -97.1552      42 -96.9907      43 -97.0860      44 -96.9715      45 -97.4044
      46 -96.8861      47 -96.9225      48 -96.7378      49 -97.7705      50 -96.8542
      51 -97.1281      52 -96.7695      53 -97.0403      54 -97.0966      55 -97.0367
      56 -97.0312      57 -98.0358      58 -97.2809      59 -97.2527      60 -97.9444
      61 -97.1014      62 -97.3742      63 -97.1983      64 -97.4068      65 -97.9103
      66 -96.8168      67 -96.9803      68 -97.0988      69 -96.8715      70 -97.6309
      71 -97.8384      72 -97.0400      73 -97.2625      74 -97.2737      75 -97.4544
      76 -97.2024      77 -96.9945      78 -96.9906      79 -97.0387      80 -97.0350
      81-161.0878      82-160.8009      83-160.6359      84-161.1408      85-160.6623
      86-161.0127      87-161.1369      88-160.7843      89-160.6692      90-160.8022
      91-161.0821      92-160.7176      93-161.0501      94-160.7591      95-160.6329
      96-160.7654      97-111.4355      98-111.3479      99-111.3932     100-111.3567
     101-111.4162     102-112.4105     103-112.2480     104-111.7100     105-112.3424
```

The point-charge model gives +1.473 eV for the images. Beyond 6.60 Å the 61 far atoms' potentials differ from the model's by −0.052 V, with a scatter of 0.084 V. So E_corr = 1.473 − (+2)(−0.052) = +1.577 eV.

E_defect − E_perfect = −1042.9684 − (−1015.3131) = −27.655 eV.

With the second sampling of k the same atoms gave this.

```
   1 F= -.10431197E+04 E0= -.10431197E+04  d E =-.209443E-19  mag=    42.0000
```

There the difference is −1043.1197 − (−1015.4622) = −27.657 eV. The error bar is √(0.002² + 0.168² + 0.004²), which is rounded to 0.17 eV.

Against the pure elements, with E_F = 0, E_f = −27.655 + (1.577) − (−24.336) + (+2)(−0.346) = −2.43 ± 0.17 eV. It becomes −2.43 − (−5.01) = 2.57 eV when Cl-rich and −2.43 − (−1.35) = −1.09 eV when Cl-poor.

##### Its transition levels

Only charge +2 counts as a state of its own, so no level is found.

#### The Sn-on-Cr antisite, on site Cr2

##### Charge +1

VASP printed this energy after each step of the relaxation, in eV, and then these last iterations.

```
   1 F= -.10253826E+04 E0= -.10253826E+04  d E =-.803334E-71  mag=    45.0000
   1 F= -.10257917E+04 E0= -.10257917E+04  d E =-.102579E+04  mag=    45.0000
   2 F= -.10258988E+04 E0= -.10258988E+04  d E =-.102590E+04  mag=    45.0000
   3 F= -.10259009E+04 E0= -.10259009E+04  d E =-.102590E+04  mag=    45.0000
   4 F= -.10259064E+04 E0= -.10259064E+04  d E =-.102591E+04  mag=    45.0000
   1 F= -.10259082E+04 E0= -.10259082E+04  d E =-.491648E-39  mag=    45.0000
   1 F= -.10257173E+04 E0= -.10257173E+04  d E =-.663034E-54  mag=    45.0000
   1 F= -.10259043E+04 E0= -.10259043E+04  d E =-.714636E-31  mag=    45.0000
   1 F= -.10259073E+04 E0= -.10259073E+04  d E =-.219581E-22  mag=    45.0000
   1 F= -.10257810E+04 E0= -.10257810E+04  d E =-.113164E-51  mag=    45.0000
   1 F= -.10259049E+04 E0= -.10259049E+04  d E =-.421293E-12  mag=    45.0000
   1 F= -.10259062E+04 E0= -.10259062E+04  d E =-.993593E-61  mag=    45.0000
   1 F= -.10258963E+04 E0= -.10258963E+04  d E =-.328209E-61  mag=    45.0000

       N       E                     dE             d eps       ncg     rms          rms(c)
...
DAV:  14    -0.102589349110E+04   -0.36258E-02   -0.53131E-02  2680   0.382E-01    0.746E-01
DAV:  15    -0.102589424296E+04   -0.75186E-03   -0.71483E-03  2336   0.269E-01    0.784E-01
DAV:  16    -0.102589593391E+04   -0.16910E-02   -0.14160E-02  3016   0.261E-01    0.429E-01
DAV:  17    -0.102589616807E+04   -0.23416E-03   -0.42265E-03  2216   0.133E-01    0.272E-01
DAV:  18    -0.102589639228E+04   -0.22421E-03   -0.44717E-04  1280   0.627E-02    0.265E-01
DAV:  19    -0.102589634823E+04    0.44055E-04   -0.47470E-04  1296   0.962E-02
   1 F= -.10258963E+04 E0= -.10258963E+04  d E =-.328209E-61  mag=    45.0000

  free  energy   TOTEN  =     -1025.89634823 eV
  energy  without entropy=    -1025.89634823  energy(sigma->0) =    -1025.89634823
```

At this charge every ion could keep its nominal one. It started from the perfect crystal's positions, slightly shaken. In 13 steps F fell by 0.51 eV, E0 ended at −1025.8963 eV, and the largest force ended at 0.079 eV/Å. The cell's moment is 45.00 μB, against 48.00 without the defect. The relaxation and the second sampling of k took 110 min of wall time on 16 CPU cores.

Its atoms are Cl 1 to 80, Cr 81 to 95 and Sn 96 to 104. These are the relaxed atoms nearest to the defect, and any others that moved far, with the moments that VASP found in their spheres.

| Atom | From the defect (Å) | Offset x, y, z (Å) | Moved (Å) | Moment (μB) |
|---|---|---|---|---|
| Sn100 (the defect's) | 0.00 | 0.00 0.00 0.00 | 0.01 | 0.01 |
| Cl59 | 2.45 | 1.08 −1.68 1.41 | 0.11 | −0.02 |
| Cl61 | 2.45 | −1.16 1.79 −1.20 | 0.09 | −0.02 |
| Cl80 | 2.45 | −1.09 −1.68 −1.41 | 0.10 | −0.02 |
| Cl3 | 2.45 | 1.17 1.78 1.21 | 0.10 | −0.02 |
| Cl73 | 2.46 | −1.85 −0.10 1.61 | 0.09 | −0.02 |
| Cl54 | 2.46 | 1.84 −0.10 −1.62 | 0.11 | −0.02 |
| Cr88 | 3.52 | 0.01 3.52 0.01 | 0.10 | 2.81 |
| Cr92 | 3.53 | −0.75 −1.75 2.98 | 0.11 | 2.80 |
| Cr89 | 3.53 | 0.73 −1.75 −2.98 | 0.11 | 2.81 |
| Cl36 | 4.22 | −1.73 3.52 1.57 | 0.02 | −0.03 |
| Cl74 | 4.23 | 0.31 −0.07 4.22 | 0.03 | −0.03 |
| Cl15 | 4.23 | 1.75 3.53 −1.56 | 0.03 | −0.03 |
| Cl42 | 4.23 | 1.81 −3.41 −1.74 | 0.03 | −0.03 |

These pairs are much closer than any of their kind in the perfect crystal: Cr–Sn at 3.52 Å, Sn–Cr at 3.53 Å and Cr–Sn at 3.53 Å.

VASP's levels round the last filled one were these, in eV.

```
 spin component 1
 k-point     1 :       0.2300   -0.1050   -0.2500
  band No.  band energies     occupation
    465      -0.4043      1.00000
    466      -0.3573      1.00000
    467      -0.3532      1.00000
    468      -0.3323      1.00000
    469      -0.3111      1.00000
    470      -0.2847      1.00000
    471       2.5187      0.00000
    472       2.5224      0.00000
    473       2.5644      0.00000
    474       2.6686      0.00000
    475       2.7797      0.00000
    476       2.8434      0.00000
 spin component 2
 k-point     1 :       0.2300   -0.1050   -0.2500
  band No.  band energies     occupation
    420      -0.6397      1.00000
    421      -0.6314      1.00000
    422      -0.6203      1.00000
    423      -0.6080      1.00000
    424      -0.5914      1.00000
    425      -0.5593      1.00000
    426       2.1883      0.00000
    427       3.5648      0.00000
    428       3.6622      0.00000
    429       3.7192      0.00000
    430       3.7297      0.00000
    431       3.7550      0.00000
```

The mean potential at the atoms differs from the perfect cell's so that 0.000 eV is added to each, and the perfect cell's highest filled level, −0.348 eV, is taken away. The shares are from VASP's projections on the atoms.

| Spin | Band | Level (eV) | Filling | Atoms spanned | Largest shares |
|---|---|---|---|---|---|
| up | 470 | 0.06 | 1.00 | 27.6 | Cr95 7%, Cr81 6%, Cl76 6% |
| up | 471 | 2.87 | 0.00 | 6 | Cr88 31%, Cr92 23%, Sn100 8% |
| up | 472 | 2.87 | 0.00 | 7.9 | Cr88 28%, Cr89 16%, Cr92 11% |
| up | 473 | 2.91 | 0.00 | 3.3 | Cr92 50%, Cr88 22%, Cl60 4% |
| up | 474 | 3.02 | 0.00 | 8.2 | Cr89 26%, Cr92 19%, Cr88 11% |
| down | 425 | −0.21 | 1.00 | 16.4 | Cl6 14%, Cl28 10%, Cl19 9% |
| down | 426 | 2.54 | 0.00 | 4.8 | Sn100 41%, Cl61 8%, Cl59 8% |

VASP's potentials at the atoms were these, in eV.

```
       1 -97.3109       2 -97.2832       3 -98.2076       4 -97.3014       5 -97.0788
       6 -96.9470       7 -97.1353       8 -96.9814       9 -97.1171      10 -97.1239
      11 -96.9991      12 -96.9798      13 -97.2924      14 -97.2579      15 -97.4774
      16 -97.3686      17 -97.3333      18 -97.5082      19 -97.2242      20 -97.2775
      21 -97.2206      22 -97.3107      23 -97.3309      24 -97.3004      25 -97.1028
      26 -97.0134      27 -97.0478      28 -96.9569      29 -97.1483      30 -97.0352
      31 -97.0271      32 -96.9539      33 -97.2763      34 -97.2991      35 -97.3935
      36 -97.5018      37 -97.5027      38 -97.3131      39 -97.2660      40 -97.2225
      41 -97.3456      42 -97.5160      43 -97.2226      44 -97.5305      45 -97.2039
      46 -97.1555      47 -97.0963      48 -97.0162      49 -97.1235      50 -96.9634
      51 -97.2012      52 -97.0331      53 -97.4847      54 -98.2382      55 -97.3112
      56 -97.3936      57 -97.3080      58 -97.3043      59 -98.2195      60 -97.5106
      61 -98.2093      62 -97.5199      63 -97.3300      64 -97.4915      65 -97.0464
      66 -96.9908      67 -97.2430      68 -97.1422      69 -97.0308      70 -97.0955
      71 -96.9965      72 -97.1302      73 -98.2419      74 -97.4858      75 -97.3709
      76 -97.2805      77 -97.3014      78 -97.3408      79 -97.5165      80 -98.2070
      81-160.8889      82-160.8935      83-161.0186      84-160.9934      85-160.9049
      86-161.0028      87-160.9943      88-161.3331      89-161.3374      90-161.0021
      91-161.0148      92-161.3215      93-161.0076      94-161.0190      95-160.9270
      96-111.7098      97-111.6130      98-111.5773      99-111.5317     100-112.7099
     101-111.5333     102-111.5718     103-111.6017     104-111.7080
```

The point-charge model gives +0.368 eV for the images. Beyond 6.60 Å the 60 far atoms' potentials differ from the model's by −0.008 V, with a scatter of 0.060 V. So E_corr = 0.368 − (+1)(−0.008) = +0.376 eV.

E_defect − E_perfect = −1025.8963 − (−1015.3131) = −10.583 eV.

With the second sampling of k the same atoms gave this.

```
   1 F= -.10260370E+04 E0= -.10260370E+04  d E =-.113334E-67  mag=    45.0001
```

There the difference is −1026.0370 − (−1015.4622) = −10.575 eV. The error bar is √(0.008² + 0.060² + 0.017²), which is rounded to 0.06 eV.

Against the pure elements, with E_F = 0, E_f = −10.583 + (0.376) + (−11.849) − (−24.336) + (+1)(−0.346) = 1.93 ± 0.06 eV. It becomes 1.93 + (−7.27) − (−5.01) = −0.33 eV when Cl-rich and 1.93 + (−4.52) − (−1.35) = −1.24 eV when Cl-poor.

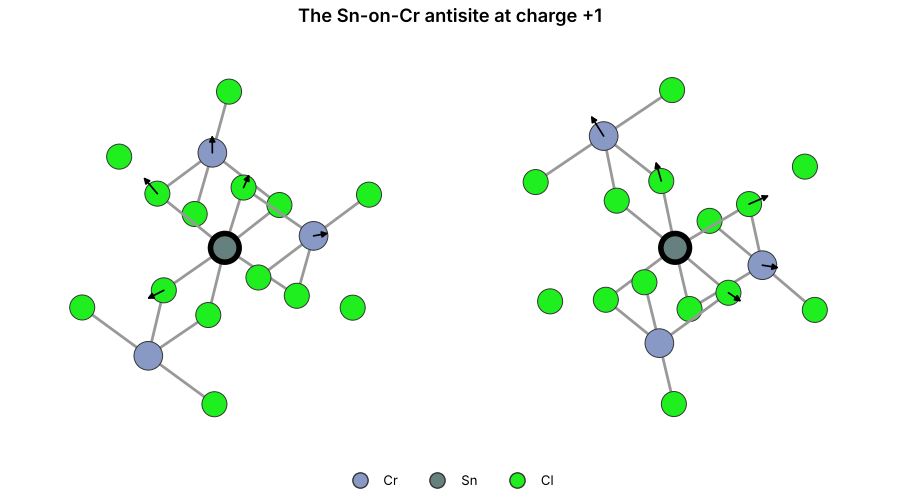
The relaxed atoms within 4.7 Å of the Sn-on-Cr antisite at charge +1, in two views. The defect's own atom has a thick black ring. An arrow starts at an atom's new place and shows the move that brought it there, 6 times enlarged, where that is over 0.1 Å.

##### Charge −1, started with one Sn reduced by two

VASP printed this energy after each step of the relaxation, in eV, and then these last iterations.

```
   1 F= -.10209793E+04 E0= -.10209793E+04  d E =-.211850E-79  mag=    45.0004
   1 F= -.10214108E+04 E0= -.10214108E+04  d E =-.102141E+04  mag=    45.0000
   2 F= -.10215567E+04 E0= -.10215567E+04  d E =-.102156E+04  mag=    45.0000
   3 F= -.10215865E+04 E0= -.10215865E+04  d E =-.102159E+04  mag=    45.0000
   4 F= -.10215917E+04 E0= -.10215917E+04  d E =-.102159E+04  mag=    45.0000
   5 F= -.10215931E+04 E0= -.10215931E+04  d E =-.102159E+04  mag=    45.0000
   6 F= -.10215938E+04 E0= -.10215938E+04  d E =-.102159E+04  mag=    45.0000
   7 F= -.10215856E+04 E0= -.10215856E+04  d E =-.102159E+04  mag=    45.0000
   8 F= -.10215955E+04 E0= -.10215955E+04  d E =-.102160E+04  mag=    45.0000
   9 F= -.10215953E+04 E0= -.10215953E+04  d E =-.102160E+04  mag=    45.0000
   1 F= -.10215971E+04 E0= -.10215971E+04  d E =-.129874E-23  mag=    45.0000
   1 F= -.10214011E+04 E0= -.10214011E+04  d E =-.434029E-32  mag=    44.9951
   1 F= -.10203340E+04 E0= -.10203340E+04  d E =-.805198E-20  mag=    41.0005
   1 F= -.10203415E+04 E0= -.10203415E+04  d E =-.216178E-15  mag=    41.0000
   1 F= -.10215958E+04 E0= -.10215958E+04  d E =-.425258E-24  mag=    44.9994

       N       E                     dE             d eps       ncg     rms          rms(c)
...
DAV:  15    -0.102160185378E+04    0.57179E-02   -0.12308E-02  2864   0.278E-01    0.337E-01
DAV:  16    -0.102159909036E+04    0.27634E-02   -0.62558E-03  2760   0.193E-01    0.227E-01
DAV:  17    -0.102159709814E+04    0.19922E-02   -0.40210E-03  2712   0.176E-01    0.153E-01
DAV:  18    -0.102159568284E+04    0.14153E-02   -0.26529E-03  2440   0.145E-01    0.103E-01
DAV:  19    -0.102159566353E+04    0.19307E-04   -0.21471E-03  2200   0.114E-01    0.729E-02
DAV:  20    -0.102159578796E+04   -0.12443E-03   -0.80042E-04  1528   0.711E-02
   1 F= -.10215958E+04 E0= -.10215958E+04  d E =-.425258E-24  mag=    44.9994

  free  energy   TOTEN  =     -1021.59578796 eV
  energy  without entropy=    -1021.59578796  energy(sigma->0) =    -1021.59578796
```

It has 2 electrons more than the nominal charges would give. It started from the atoms of charge +1, with that cation's neighbours pushed out. In 15 steps F fell by 0.62 eV, E0 ended at −1021.5958 eV, and the largest force ended at 0.025 eV/Å. The cell's moment is 45.00 μB, against 48.00 without the defect. The last 1 of those steps, a run of their own, and the second sampling of k took 23 min of wall time on 16 CPU cores.

Its atoms are Cl 1 to 80, Cr 81 to 95 and Sn 96 to 104. These are the relaxed atoms nearest to the defect, and any others that moved far, with the moments that VASP found in their spheres.

| Atom | From the defect (Å) | Offset x, y, z (Å) | Moved (Å) | Moment (μB) |
|---|---|---|---|---|
| Sn100 (the defect's) | 0.00 | 0.00 0.00 0.00 | 0.02 | 0.01 |
| Cl61 | 2.73 | −1.30 2.07 −1.23 | 0.40 | −0.01 |
| Cl3 | 2.74 | 1.30 2.06 1.24 | 0.41 | −0.01 |
| Cl80 | 2.74 | −1.16 −1.84 −1.67 | 0.40 | −0.01 |
| Cl59 | 2.74 | 1.15 −1.83 1.68 | 0.41 | −0.01 |
| Cl54 | 2.74 | 2.04 −0.25 −1.82 | 0.42 | −0.01 |
| Cl73 | 2.75 | −2.05 −0.24 1.81 | 0.40 | −0.01 |
| Cr88 | 3.55 | 0.00 3.55 0.01 | 0.13 | 2.79 |
| Cr89 | 3.57 | 0.74 −1.78 −3.00 | 0.15 | 2.79 |
| Cr92 | 3.57 | −0.76 −1.77 3.01 | 0.14 | 2.79 |
| Cl53 | 4.26 | −0.31 −0.08 −4.25 | 0.06 | −0.03 |
| Cl74 | 4.26 | 0.29 −0.07 4.25 | 0.06 | −0.03 |
| Cl15 | 4.26 | 1.73 3.56 −1.59 | 0.06 | −0.03 |
| Cl36 | 4.26 | −1.74 3.55 1.61 | 0.06 | −0.03 |

These pairs are much closer than any of their kind in the perfect crystal: Cr–Sn at 3.55 Å, Cr–Sn at 3.57 Å and Sn–Cr at 3.57 Å.

VASP's levels round the last filled one were these, in eV.

```
 spin component 1
 k-point     1 :       0.2300   -0.1050   -0.2500
  band No.  band energies     occupation
    466      -0.1344      1.00000
    467      -0.1140      1.00000
    468      -0.0496      1.00000
    469      -0.0457      1.00000
    470      -0.0276      1.00000
    471       2.0761      1.00000
    472       2.9272      0.00000
    473       2.9707      0.00000
    474       2.9892      0.00000
    475       3.0023      0.00000
    476       3.0099      0.00000
    477       3.0248      0.00000
 spin component 2
 k-point     1 :       0.2300   -0.1050   -0.2500
  band No.  band energies     occupation
    421      -0.2947      1.00000
    422      -0.2847      1.00000
    423      -0.2364      1.00000
    424      -0.2314      1.00000
    425      -0.1902      1.00000
    426       1.9098      1.00000
    427       3.3639      0.00000
    428       3.4744      0.00000
    429       3.5159      0.00000
    430       3.5501      0.00000
    431       3.5686      0.00000
    432       3.6000      0.00000
```

The mean potential at the atoms differs from the perfect cell's so that −0.078 eV is added to each, and the perfect cell's highest filled level, −0.348 eV, is taken away. The shares are from VASP's projections on the atoms.

| Spin | Band | Level (eV) | Filling | Atoms spanned | Largest shares |
|---|---|---|---|---|---|
| up | 466 | 0.14 | 1.00 | 19.7 | Cl60 9%, Cl79 9%, Cl61 8% |
| up | 467 | 0.16 | 1.00 | 21.1 | Cl37 9%, Cl80 8%, Cl44 8% |
| up | 468 | 0.22 | 1.00 | 11.7 | Cl59 20%, Cl80 15%, Cr92 7% |
| up | 469 | 0.22 | 1.00 | 15.9 | Cl59 15%, Cl80 14%, Cl54 6% |
| up | 470 | 0.24 | 1.00 | 13 | Cl3 17%, Cl61 17%, Cr88 7% |
| up | 471 | 2.35 | 1.00 | 5.4 | Sn100 36%, Cl61 10%, Cl3 10% |
| up | 472 | 3.20 | 0.00 | 5.9 | Cr82 38%, Cr84 8%, Cr91 8% |
| down | 426 | 2.18 | 1.00 | 5.2 | Sn100 38%, Cl59 9%, Cl61 9% |
| down | 427 | 3.63 | 0.00 | 27.9 | Sn101 9%, Sn99 7%, Sn98 6% |

VASP's potentials at the atoms were these, in eV.

```
       1 -97.3045       2 -97.3289       3 -96.3625       4 -97.3138       5 -97.4269
       6 -97.3516       7 -97.3852       8 -97.2802       9 -97.3991      10 -97.1172
      11 -97.3876      12 -97.3078      13 -97.3129      14 -97.4307      15 -97.1631
      16 -97.3127      17 -97.2758      18 -97.0559      19 -97.3696      20 -97.3206
      21 -97.3591      22 -97.3039      23 -97.2618      24 -97.3111      25 -97.3250
      26 -97.2538      27 -97.4550      28 -97.3370      29 -97.2419      30 -97.3724
      31 -97.3134      32 -97.2953      33 -97.4439      34 -97.3103      35 -97.3142
      36 -97.1544      37 -97.0470      38 -97.2776      39 -97.3130      40 -97.3720
      41 -97.2638      42 -97.1753      43 -97.3591      44 -97.0856      45 -97.3109
      46 -97.1802      47 -97.4184      48 -97.2495      49 -97.4023      50 -97.3084
      51 -97.2426      52 -97.2878      53 -97.1773      54 -96.4564      55 -97.2998
      56 -97.3434      57 -97.2893      58 -97.2543      59 -96.3765      60 -97.0743
      61 -96.3588      62 -97.0831      63 -97.3087      64 -97.1853      65 -97.3711
      66 -97.2804      67 -97.2930      68 -97.1919      69 -97.3843      70 -97.3215
      71 -97.2846      72 -97.1283      73 -96.4577      74 -97.1812      75 -97.3433
      76 -97.2946      77 -97.2588      78 -97.3016      79 -97.0651      80 -96.3822
      81-160.9711      82-161.0335      83-160.8563      84-160.9568      85-160.9699
      86-160.8703      87-160.8604      88-160.5531      89-160.5764      90-160.8702
      91-160.9541      92-160.5778      93-160.8705      94-160.8662      95-160.9505
      96-111.7757      97-111.8706      98-111.8993      99-111.9156     100-109.6770
     101-111.9281     102-111.8944     103-111.8673     104-111.7836
```

The point-charge model gives +0.368 eV for the images. Beyond 6.60 Å the 60 far atoms' potentials differ from the model's by −0.072 V, with a scatter of 0.057 V. So E_corr = 0.368 − (−1)(−0.072) = +0.296 eV.

E_defect − E_perfect = −1021.5958 − (−1015.3131) = −6.283 eV.

With the second sampling of k the same atoms gave this.

```
   1 F= -.10217364E+04 E0= -.10217364E+04  d E =-.368852E-26  mag=    45.0000
```

There the difference is −1021.7364 − (−1015.4622) = −6.274 eV. The error bar is √(0.009² + 0.057² + 0.001²), which is rounded to 0.06 eV.

Against the pure elements, with E_F = 0, E_f = −6.283 + (0.296) + (−11.849) − (−24.336) + (−1)(−0.346) = 6.85 ± 0.06 eV. It becomes 6.85 + (−7.27) − (−5.01) = 4.59 eV when Cl-rich and 6.85 + (−4.52) − (−1.35) = 3.67 eV when Cl-poor.

##### Its transition levels

Its lowest states cross where E_F = (6.85 − (1.93))/2 = 2.46 eV, from +1 to −1. This leaves out charge 0, for which no run reached a usable energy, and which could add a level or replace one.

#### The Cl vacancy, on site Cl10

##### Charge +1

VASP printed this energy after each step of the relaxation, in eV, and then these last iterations.

```
   1 F= -.10073156E+04 E0= -.10073156E+04  d E =-.561591E-33  mag=    48.0000
   1 F= -.10078236E+04 E0= -.10078236E+04  d E =-.100782E+04  mag=    48.0000
   2 F= -.10078514E+04 E0= -.10078514E+04  d E =-.100785E+04  mag=    48.0000
   3 F= -.10078598E+04 E0= -.10078598E+04  d E =-.100786E+04  mag=    48.0000
   4 F= -.10078604E+04 E0= -.10078604E+04  d E =-.100786E+04  mag=    48.0000
   1 F= -.10078609E+04 E0= -.10078609E+04  d E =-.135547E-19  mag=    48.0000
   1 F= -.10074475E+04 E0= -.10074475E+04  d E =-.386993E-21  mag=    48.0000
   1 F= -.10078580E+04 E0= -.10078580E+04  d E =-.337544E-22  mag=    48.0000
   1 F= -.10078644E+04 E0= -.10078644E+04  d E =-.289804E-19  mag=    48.0000
   1 F= -.10077167E+04 E0= -.10077167E+04  d E =-.617569E-26  mag=    48.0000
   1 F= -.10078587E+04 E0= -.10078587E+04  d E =-.370950E-41  mag=    48.0000
   1 F= -.10078626E+04 E0= -.10078626E+04  d E =-.226033E-36  mag=    48.0000
   1 F= -.10074333E+04 E0= -.10074333E+04  d E =-.104771E-23  mag=    48.0000
   1 F= -.10078600E+04 E0= -.10078600E+04  d E =-.752825E-27  mag=    48.0000

       N       E                     dE             d eps       ncg     rms          rms(c)
...
DAV:  22    -0.100786388962E+04    0.26326E-02   -0.98442E-03  2864   0.231E-01    0.254E-01
DAV:  23    -0.100786246788E+04    0.14217E-02   -0.21809E-03  2344   0.135E-01    0.208E-01
DAV:  24    -0.100786081838E+04    0.16495E-02   -0.12904E-03  1880   0.148E-01    0.115E-01
DAV:  25    -0.100785992979E+04    0.88859E-03   -0.30401E-03  2216   0.143E-01    0.854E-02
DAV:  26    -0.100786016388E+04   -0.23409E-03   -0.22607E-03  2008   0.833E-02    0.116E-01
DAV:  27    -0.100786002874E+04    0.13515E-03   -0.16212E-04  1200   0.472E-02
   1 F= -.10078600E+04 E0= -.10078600E+04  d E =-.752825E-27  mag=    48.0000

  free  energy   TOTEN  =     -1007.86002874 eV
  energy  without entropy=    -1007.86002874  energy(sigma->0) =    -1007.86002874
```

At this charge every ion could keep its nominal one. It started from the perfect crystal's positions, slightly shaken. In 14 steps F fell by 0.54 eV, E0 ended at −1007.8600 eV, and the largest force ended at 0.040 eV/Å. The cell's moment is 48.00 μB, against 48.00 without the defect. The relaxation and the second sampling of k took 112 min of wall time on 16 CPU cores.

Its atoms are Cl 1 to 79, Cr 80 to 95 and Sn 96 to 103. These are the relaxed atoms nearest to the defect, and any others that moved far, with the moments that VASP found in their spheres.

| Atom | From the defect (Å) | Offset x, y, z (Å) | Moved (Å) | Moment (μB) |
|---|---|---|---|---|
| Cr90 | 2.56 | −1.91 0.18 1.70 | 0.23 | 2.81 |
| Cr95 | 2.60 | −1.15 −1.74 −1.54 | 0.26 | 2.81 |
| Cl75 | 3.08 | −2.71 −1.46 0.21 | 0.15 | −0.01 |
| Cl43 | 3.28 | 0.02 −3.27 −0.24 | 0.11 | −0.03 |
| Cl74 | 3.29 | −0.73 −1.44 2.87 | 0.10 | −0.03 |
| Cl61 | 3.33 | −0.67 1.82 2.71 | 0.03 | −0.04 |
| Cl55 | 3.36 | 0.67 −1.54 −2.92 | 0.02 | −0.04 |
| Cl63 | 3.40 | −2.85 1.81 0.36 | 0.05 | −0.03 |
| Cl76 | 3.40 | −2.10 0.03 −2.67 | 0.04 | −0.03 |
| Cl71 | 3.46 | 3.20 0.14 −1.31 | 0.06 | 0.00 |
| Cl58 | 3.60 | −0.01 3.60 0.01 | 0.02 | −0.03 |
| Cl42 | 3.63 | 0.76 1.81 −3.06 | 0.02 | −0.03 |
| Cl49 | 3.82 | 2.93 0.38 2.42 | 0.04 | 0.00 |
| Cr92 | 4.28 | −1.78 3.58 1.54 | 0.07 | 2.81 |

VASP's levels round the last filled one were these, in eV.

```
 spin component 1
 k-point     1 :       0.2300   -0.1050   -0.2500
  band No.  band energies     occupation
    463      -0.5171      1.00000
    464      -0.4933      1.00000
    465      -0.4540      1.00000
    466      -0.4366      1.00000
    467      -0.4168      1.00000
    468      -0.4061      1.00000
    469       1.2076      0.00000
    470       1.6661      0.00000
    471       2.3802      0.00000
    472       2.5657      0.00000
    473       2.5840      0.00000
    474       2.6249      0.00000
 spin component 2
 k-point     1 :       0.2300   -0.1050   -0.2500
  band No.  band energies     occupation
    415      -0.7498      1.00000
    416      -0.7416      1.00000
    417      -0.7373      1.00000
    418      -0.7155      1.00000
    419      -0.7096      1.00000
    420      -0.6820      1.00000
    421       2.6507      0.00000
    422       3.2273      0.00000
    423       3.3839      0.00000
    424       3.4366      0.00000
    425       3.4781      0.00000
    426       3.4909      0.00000
```

The mean potential at the atoms differs from the perfect cell's so that +0.094 eV is added to each, and the perfect cell's highest filled level, −0.348 eV, is taken away. The shares are from VASP's projections on the atoms.

| Spin | Band | Level (eV) | Filling | Atoms spanned | Largest shares |
|---|---|---|---|---|---|
| up | 468 | 0.04 | 1.00 | 18.6 | Cl36 16%, Cr82 8%, Cl18 8% |
| up | 469 | 1.65 | 0.00 | 3.3 | Cr95 39%, Cr90 37%, Cl21 6% |
| up | 470 | 2.11 | 0.00 | 3.3 | Cr90 39%, Cr95 37%, Cl57 7% |
| up | 471 | 2.82 | 0.00 | 4 | Cr95 36%, Cr90 34%, Cl75 4% |
| up | 472 | 3.01 | 0.00 | 4.1 | Cr83 40%, Cr81 27%, Cl16 4% |
| up | 473 | 3.03 | 0.00 | 7 | Cr90 23%, Cr95 21%, Cr81 18% |
| up | 474 | 3.07 | 0.00 | 6.5 | Cr81 33%, Cr83 14%, Cr90 11% |
| down | 420 | −0.24 | 1.00 | 13.7 | Cl36 19%, Cl10 14%, Cl3 7% |
| down | 421 | 3.09 | 0.00 | 2.8 | Cr95 43%, Cr90 42%, Cl21 3% |

VASP's potentials at the atoms were these, in eV.

```
       1 -97.5000       2 -97.4131       3 -97.3563       4 -97.4359       5 -97.1947
       6 -97.1621       7 -97.1942       8 -97.1676       9 -97.1673      10 -97.0463
      11 -97.1687      12 -97.1618      13 -97.4318      14 -97.5555      15 -97.3544
      16 -97.5811      17 -97.3472      18 -97.3113      19 -97.5143      20 -97.3947
      21 -98.1134      22 -97.3663      23 -97.5262      24 -97.3525      25 -97.1235
      26 -97.0912      27 -97.2512      28 -97.1071      29 -97.1148      30 -97.1946
      31 -97.1293      32 -97.0816      33 -97.5435      34 -97.4081      35 -97.4156
      36 -97.3100      37 -97.3531      38 -97.4893      39 -97.4175      40 -97.5452
      41 -97.4035      42 -97.5272      43 -97.7866      44 -97.5129      45 -97.2701
      46 -97.0713      47 -97.2426      48 -97.0603      49 -97.2969      50 -97.1849
      51 -97.1947      52 -97.0710      53 -97.4105      54 -97.4583      55 -97.9477
      56 -97.5390      57 -98.1149      58 -97.5130      59 -97.4934      60 -97.3633
      61 -97.9534      62 -97.4236      63 -97.9212      64 -97.2374      65 -97.1380
      66 -97.1785      67 -97.1470      68 -97.2144      69 -97.1532      70 -97.1221
      71 -97.2062      72 -97.5511      73 -97.5001      74 -97.8369      75 -97.9514
      76 -97.9074      77 -97.5007      78 -97.3999      79 -97.4323      80-161.0992
      81-161.3273      82-160.9856      83-161.3152      84-161.0595      85-161.0994
      86-161.0609      87-160.9933      88-161.0896      89-161.1068      90-161.6755
      91-161.0975      92-161.2381      93-161.0863      94-161.2334      95-161.6773
      96-111.6407      97-111.6464      98-111.7205      99-111.6789     100-111.7499
     101-111.7558     102-111.6755     103-111.7546
```

The point-charge model gives +0.368 eV for the images. Beyond 6.60 Å the 57 far atoms' potentials differ from the model's by +0.116 V, with a scatter of 0.076 V. So E_corr = 0.368 − (+1)(0.116) = +0.253 eV.

E_defect − E_perfect = −1007.8600 − (−1015.3131) = 7.453 eV.

With the second sampling of k the same atoms gave this.

```
   1 F= -.10080102E+04 E0= -.10080102E+04  d E =-.184051E-54  mag=    48.0000
```

There the difference is −1008.0102 − (−1015.4622) = 7.452 eV. The error bar is √(0.001² + 0.076² + 0.007²), which is rounded to 0.08 eV.

Against the pure elements, with E_F = 0, E_f = 7.453 + (0.253) + (−5.949) + (+1)(−0.346) = 1.41 ± 0.08 eV. It becomes 1.41 + (0.02) = 1.43 eV when Cl-rich and 1.41 + (−0.90) = 0.51 eV when Cl-poor.

##### Charge 0

VASP printed this energy after each step of the relaxation, in eV, and then these last iterations.

```
   1 F= -.10061089E+04 E0= -.10061089E+04  d E =-.381762E-32  mag=    49.0007
   1 F= -.10066020E+04 E0= -.10066020E+04  d E =-.100660E+04  mag=    49.0000
   2 F= -.10066623E+04 E0= -.10066623E+04  d E =-.100666E+04  mag=    48.9999
   3 F= -.10066783E+04 E0= -.10066783E+04  d E =-.100668E+04  mag=    49.0002
   4 F= -.10066866E+04 E0= -.10066866E+04  d E =-.100669E+04  mag=    49.0002
   5 F= -.10066891E+04 E0= -.10066891E+04  d E =-.100669E+04  mag=    49.0003
   6 F= -.10066903E+04 E0= -.10066903E+04  d E =-.100669E+04  mag=    49.0000
   7 F= -.10066897E+04 E0= -.10066897E+04  d E =-.100669E+04  mag=    48.9999
   8 F= -.10066921E+04 E0= -.10066921E+04  d E =-.100669E+04  mag=    49.0001
   9 F= -.10066907E+04 E0= -.10066907E+04  d E =-.100669E+04  mag=    48.9999
  10 F= -.10066932E+04 E0= -.10066932E+04  d E =-.100669E+04  mag=    49.0000
   1 F= -.10066938E+04 E0= -.10066938E+04  d E =-.325472E-63  mag=    49.0000
   1 F= -.10063077E+04 E0= -.10063077E+04  d E =-.186761E-85  mag=    37.0034
   1 F= -.10053971E+04 E0= -.10053971E+04  d E =-.123429E-32  mag=    32.9985
   1 F= -.10066931E+04 E0= -.10066931E+04  d E =-.843040E-29  mag=    48.9992

       N       E                     dE             d eps       ncg     rms          rms(c)
...
DAV:  14    -0.100669627181E+04   -0.21587E-02   -0.21781E-02  3368   0.326E-01    0.626E-01
DAV:  15    -0.100669430589E+04    0.19659E-02   -0.11958E-02  2968   0.241E-01    0.328E-01
DAV:  16    -0.100669408254E+04    0.22335E-03   -0.37775E-03  2592   0.149E-01    0.195E-01
DAV:  17    -0.100669369573E+04    0.38682E-03   -0.20840E-03  2248   0.108E-01    0.138E-01
DAV:  18    -0.100669325711E+04    0.43861E-03   -0.65997E-04  1432   0.889E-02    0.678E-02
DAV:  19    -0.100669311554E+04    0.14158E-03   -0.11027E-03  1792   0.751E-02
   1 F= -.10066931E+04 E0= -.10066931E+04  d E =-.843040E-29  mag=    48.9992

  free  energy   TOTEN  =     -1006.69311554 eV
  energy  without entropy=    -1006.69311554  energy(sigma->0) =    -1006.69311554
```

It has 1 electron more than the nominal charges would give. It started from PET-MAD's structure, with the bonds round one or two ions bent to hold the extra charge, slightly shaken. In 15 steps F fell by 0.58 eV, E0 ended at −1006.6931 eV, and the largest force ended at 0.029 eV/Å. The cell's moment is 49.00 μB, against 48.00 without the defect. The last 1 of those steps, a run of their own, and the second sampling of k took 21 min of wall time on 16 CPU cores.

Its atoms are Cl 1 to 79, Cr 80 to 95 and Sn 96 to 103. These are the relaxed atoms nearest to the defect, and any others that moved far, with the moments that VASP found in their spheres.

| Atom | From the defect (Å) | Offset x, y, z (Å) | Moved (Å) | Moment (μB) |
|---|---|---|---|---|
| Cr90 | 2.48 | −1.89 0.13 1.60 | 0.14 | 3.15 |
| Cr95 | 2.50 | −1.16 −1.68 −1.44 | 0.15 | 3.16 |
| Cl75 | 3.19 | −2.80 −1.51 0.21 | 0.05 | −0.04 |
| Cl61 | 3.25 | −0.61 1.81 2.63 | 0.12 | −0.03 |
| Cl55 | 3.30 | 0.70 −1.47 −2.87 | 0.09 | −0.03 |
| Cl43 | 3.31 | 0.01 −3.30 −0.20 | 0.06 | −0.03 |
| Cl74 | 3.31 | −0.73 −1.48 2.87 | 0.06 | −0.03 |
| Cl76 | 3.41 | −2.12 0.07 −2.67 | 0.07 | −0.03 |
| Cl63 | 3.42 | −2.87 1.83 0.32 | 0.07 | −0.03 |
| Cl71 | 3.46 | 3.21 0.16 −1.28 | 0.08 | 0.00 |
| Cl58 | 3.61 | −0.01 3.61 −0.04 | 0.05 | −0.03 |
| Cl42 | 3.65 | 0.76 1.85 −3.06 | 0.04 | −0.03 |
| Cl49 | 3.81 | 2.92 0.37 2.41 | 0.05 | 0.00 |
| Cr92 | 4.23 | −1.77 3.53 1.52 | 0.05 | 2.81 |

VASP's levels round the last filled one were these, in eV.

```
 spin component 1
 k-point     1 :       0.2300   -0.1050   -0.2500
  band No.  band energies     occupation
    464      -0.4175      1.00000
    465      -0.3822      1.00000
    466      -0.3643      1.00000
    467      -0.2916      1.00000
    468      -0.1551      1.00000
    469       1.1426      1.00000
    470       1.7779      0.00000
    471       2.8241      0.00000
    472       2.8550      0.00000
    473       2.8635      0.00000
    474       2.8733      0.00000
    475       2.8908      0.00000
 spin component 2
 k-point     1 :       0.2300   -0.1050   -0.2500
  band No.  band energies     occupation
    415      -0.7588      1.00000
    416      -0.7440      1.00000
    417      -0.7341      1.00000
    418      -0.7239      1.00000
    419      -0.7179      1.00000
    420      -0.6907      1.00000
    421       3.4000      0.00000
    422       3.5272      0.00000
    423       3.5464      0.00000
    424       3.5737      0.00000
    425       3.5944      0.00000
    426       3.6334      0.00000
```

The mean potential at the atoms differs from the perfect cell's so that +0.034 eV is added to each, and the perfect cell's highest filled level, −0.348 eV, is taken away. The shares are from VASP's projections on the atoms.

| Spin | Band | Level (eV) | Filling | Atoms spanned | Largest shares |
|---|---|---|---|---|---|
| up | 468 | 0.23 | 1.00 | 8 | Cr95 25%, Cr90 19%, Cl21 8% |
| up | 469 | 1.52 | 1.00 | 3.6 | Cr95 37%, Cr90 36%, Cl21 8% |
| up | 470 | 2.16 | 0.00 | 3.4 | Cr90 38%, Cr95 37%, Cl57 8% |
| down | 420 | −0.31 | 1.00 | 39.8 | Cl43 7%, Cl75 5%, Cl34 4% |
| down | 421 | 3.78 | 0.00 | 33.9 | Sn103 6%, Sn101 5%, Sn96 5% |

E_defect − E_perfect = −1006.6931 − (−1015.3131) = 8.620 eV.

With the second sampling of k the same atoms gave this.

```
   1 F= -.10068420E+04 E0= -.10068420E+04  d E =-.579399E-21  mag=    49.0001
```

There the difference is −1006.8420 − (−1015.4622) = 8.620 eV. The error bar is √(0.000² + 0.001²), which is rounded to 0.01 eV.

Against the pure elements, with E_F = 0, E_f = 8.620 + (−5.949) = 2.67 ± 0.01 eV. It becomes 2.67 + (0.02) = 2.69 eV when Cl-rich and 2.67 + (−0.90) = 1.77 eV when Cl-poor.

##### Charge −1

VASP printed this energy after each step of the relaxation, in eV, and then these last iterations.

```
   1 F= -.10043380E+04 E0= -.10043380E+04  d E =-.991501E-13  mag=    50.0011
   1 F= -.10047664E+04 E0= -.10047664E+04  d E =-.100477E+04  mag=    50.0000
   2 F= -.10048037E+04 E0= -.10048037E+04  d E =-.100480E+04  mag=    50.0000
   3 F= -.10048127E+04 E0= -.10048127E+04  d E =-.100481E+04  mag=    50.0000
   4 F= -.10048167E+04 E0= -.10048167E+04  d E =-.100482E+04  mag=    50.0000
   5 F= -.10048184E+04 E0= -.10048184E+04  d E =-.100482E+04  mag=    50.0000
   6 F= -.10048199E+04 E0= -.10048199E+04  d E =-.100482E+04  mag=    50.0000
   7 F= -.10048177E+04 E0= -.10048177E+04  d E =-.100482E+04  mag=    50.0000
   8 F= -.10048205E+04 E0= -.10048205E+04  d E =-.100482E+04  mag=    50.0000
   1 F= -.10048202E+04 E0= -.10048202E+04  d E =-.421050E-30  mag=    50.0000
   1 F= -.10048217E+04 E0= -.10048217E+04  d E =-.178427E-22  mag=    50.0000

       N       E                     dE             d eps       ncg     rms          rms(c)
...
DAV:   7    -0.100482386708E+04    0.84759E-02   -0.25600E-02  3056   0.473E-01    0.454E-01
DAV:   8    -0.100482337682E+04    0.49025E-03   -0.10810E-02  2728   0.215E-01    0.215E-01
DAV:   9    -0.100482283175E+04    0.54507E-03   -0.21474E-03  2488   0.105E-01    0.181E-01
DAV:  10    -0.100482230951E+04    0.52224E-03   -0.41617E-04  1272   0.981E-02    0.111E-01
DAV:  11    -0.100482181359E+04    0.49592E-03   -0.18125E-03  2240   0.120E-01    0.745E-02
DAV:  12    -0.100482173992E+04    0.73666E-04   -0.93166E-04  1712   0.643E-02
   1 F= -.10048217E+04 E0= -.10048217E+04  d E =-.178427E-22  mag=    50.0000

  free  energy   TOTEN  =     -1004.82173992 eV
  energy  without entropy=    -1004.82173992  energy(sigma->0) =    -1004.82173992
```

It has 2 electrons more than the nominal charges would give. It started from the perfect crystal's positions, with the bonds round one or two ions bent to hold the extra charge, slightly shaken. In 11 steps F fell by 0.48 eV, E0 ended at −1004.8217 eV, and the largest force ended at 0.034 eV/Å. The cell's moment is 50.00 μB, against 48.00 without the defect. The relaxation and the second sampling of k took 62 min of wall time on 16 CPU cores.

Its atoms are Cl 1 to 79, Cr 80 to 95 and Sn 96 to 103. These are the relaxed atoms nearest to the defect, and any others that moved far, with the moments that VASP found in their spheres.

| Atom | From the defect (Å) | Offset x, y, z (Å) | Moved (Å) | Moment (μB) |
|---|---|---|---|---|
| Cr90 | 2.44 | −1.85 0.14 1.58 | 0.10 | 3.46 |
| Cr95 | 2.46 | −1.13 −1.65 −1.43 | 0.12 | 3.47 |
| Cl75 | 3.21 | −2.82 −1.51 0.21 | 0.06 | −0.03 |
| Cl61 | 3.31 | −0.60 1.86 2.67 | 0.11 | −0.03 |
| Cl55 | 3.36 | 0.73 −1.47 −2.93 | 0.09 | −0.03 |
| Cl74 | 3.36 | −0.72 −1.50 2.92 | 0.03 | −0.03 |
| Cl43 | 3.36 | 0.01 −3.35 −0.21 | 0.06 | −0.03 |
| Cl76 | 3.43 | −2.11 0.11 −2.71 | 0.12 | −0.03 |
| Cl63 | 3.44 | −2.86 1.88 0.31 | 0.12 | −0.03 |
| Cl71 | 3.46 | 3.21 0.14 −1.28 | 0.07 | 0.00 |
| Cl58 | 3.61 | 0.00 3.61 −0.03 | 0.06 | −0.03 |
| Cl42 | 3.66 | 0.77 1.85 −3.06 | 0.06 | −0.03 |
| Cl49 | 3.80 | 2.91 0.36 2.42 | 0.06 | 0.00 |
| Cr92 | 4.23 | −1.77 3.53 1.53 | 0.05 | 2.81 |

VASP's levels round the last filled one were these, in eV.

```
 spin component 1
 k-point     1 :       0.2300   -0.1050   -0.2500
  band No.  band energies     occupation
    465       0.7073      1.00000
    466       0.7931      1.00000
    467       0.8483      1.00000
    468       0.8833      1.00000
    469       1.5407      1.00000
    470       1.9975      1.00000
    471       2.8289      0.00000
    472       2.8456      0.00000
    473       2.8520      0.00000
    474       2.8561      0.00000
    475       2.8765      0.00000
    476       2.8875      0.00000
 spin component 2
 k-point     1 :       0.2300   -0.1050   -0.2500
  band No.  band energies     occupation
    415      -0.5476      1.00000
    416      -0.5073      1.00000
    417      -0.4749      1.00000
    418      -0.3379      1.00000
    419      -0.2480      1.00000
    420      -0.2314      1.00000
    421       3.2579      0.00000
    422       3.3717      0.00000
    423       3.4058      0.00000
    424       3.4488      0.00000
    425       3.4725      0.00000
    426       3.5091      0.00000
```

The mean potential at the atoms differs from the perfect cell's so that −0.041 eV is added to each, and the perfect cell's highest filled level, −0.348 eV, is taken away. The shares are from VASP's projections on the atoms.

| Spin | Band | Level (eV) | Filling | Atoms spanned | Largest shares |
|---|---|---|---|---|---|
| up | 465 | 1.01 | 1.00 | 2.8 | Cr90 46%, Cr95 39%, Cl63 4% |
| up | 466 | 1.10 | 1.00 | 2.9 | Cr95 45%, Cr90 38%, Cl76 5% |
| up | 467 | 1.16 | 1.00 | 2.7 | Cr95 54%, Cr90 28%, Cl55 5% |
| up | 468 | 1.19 | 1.00 | 3 | Cr90 51%, Cr95 25%, Cl75 7% |
| up | 469 | 1.85 | 1.00 | 3.3 | Cr95 41%, Cr90 35%, Cl21 8% |
| up | 470 | 2.31 | 1.00 | 3.2 | Cr90 41%, Cr95 36%, Cl57 8% |
| up | 471 | 3.14 | 0.00 | 4.9 | Cr91 33%, Cr89 28%, Cr82 7% |
| down | 420 | 0.08 | 1.00 | 3.4 | Cl75 51%, Cl43 14%, Cl74 6% |
| down | 421 | 3.57 | 0.00 | 23 | Sn96 11%, Sn97 10%, Cl66 4% |

VASP's potentials at the atoms were these, in eV.

```
       1 -97.2399       2 -97.3405       3 -97.4438       4 -97.3125       5 -97.5056
       6 -97.3113       7 -97.5081       8 -97.3118       9 -97.5647      10 -97.4414
      11 -97.4187      12 -97.3561      13 -97.3110      14 -97.2762      15 -97.4135
      16 -97.2510      17 -97.4483      18 -97.4518      19 -97.2035      20 -97.3433
      21 -96.3383      22 -97.4133      23 -97.2129      24 -97.4288      25 -97.5108
      26 -97.3532      27 -97.4343      28 -97.3614      29 -97.5114      30 -97.4039
      31 -97.3869      32 -97.3569      33 -97.3088      34 -97.3425      35 -97.4986
      36 -97.4592      37 -97.3982      38 -97.2607      39 -97.3087      40 -97.1654
      41 -97.3993      42 -97.3791      43 -96.8058      44 -97.3404      45 -97.4780
      46 -97.4651      47 -97.4784      48 -97.4272      49 -97.4586      50 -97.2548
      51 -97.4618      52 -97.4480      53 -97.3880      54 -97.4668      55 -96.9246
      56 -97.4007      57 -96.3415      58 -97.3664      59 -97.2980      60 -97.4452
      61 -96.9159      62 -97.3762      63 -96.9067      64 -97.3987      65 -97.3324
      66 -97.5643      67 -97.4121      68 -97.3651      69 -97.4524      70 -97.3530
      71 -97.3732      72 -97.3765      73 -97.2765      74 -96.8794      75 -96.4107
      76 -96.9124      77 -97.3244      78 -97.3679      79 -97.4088      80-160.9243
      81-160.7234      82-161.0933      83-160.7332      84-160.9792      85-160.9852
      86-160.9699      87-161.0896      88-161.0303      89-161.0802      90-158.0087
      91-161.0832      92-160.8317      93-160.9691      94-160.8518      95-158.0092
      96-112.0569      97-112.0494      98-111.9550      99-111.9731     100-111.8925
     101-111.9373     102-111.9710     103-111.9869
```

The point-charge model gives +0.368 eV for the images. Beyond 6.60 Å the 57 far atoms' potentials differ from the model's by −0.012 V, with a scatter of 0.099 V. So E_corr = 0.368 − (−1)(−0.012) = +0.356 eV.

E_defect − E_perfect = −1004.8217 − (−1015.3131) = 10.491 eV.

With the second sampling of k the same atoms gave this.

```
   1 F= -.10049701E+04 E0= -.10049701E+04  d E =-.252534E-37  mag=    49.9998
```

There the difference is −1004.9701 − (−1015.4622) = 10.492 eV. The error bar is √(0.001² + 0.099² + 0.001²), which is rounded to 0.10 eV.

Against the pure elements, with E_F = 0, E_f = 10.491 + (0.356) + (−5.949) + (−1)(−0.346) = 5.24 ± 0.10 eV. It becomes 5.24 + (0.02) = 5.26 eV when Cl-rich and 5.24 + (−0.90) = 4.34 eV when Cl-poor.

##### Its transition levels

Its lowest states cross where E_F = (2.67 − (1.41))/1 = 1.26 eV, from +1 to 0 and E_F = (5.24 − (2.67))/1 = 2.57 eV, from 0 to −1.

#### The Cl interstitial, from void 1

##### Charge +1

VASP printed this energy after each step of the relaxation, in eV, and then these last iterations.

```
   1 F= -.10123034E+04 E0= -.10123002E+04  d E =-.631848E-02  mag=    45.9831
   1 F= -.10168746E+04 E0= -.10168714E+04  d E =-.101687E+04  mag=    41.9943
   2 F= -.10183178E+04 E0= -.10183118E+04  d E =-.101832E+04  mag=    42.0187
   3 F= -.10192722E+04 E0= -.10192721E+04  d E =-.101927E+04  mag=    41.8774
   1 F= -.10196397E+04 E0= -.10196317E+04  d E =-.159344E-01  mag=    43.0072
   1 F= -.10198071E+04 E0= -.10198003E+04  d E =-.137262E-01  mag=    43.0976
   1 F= -.10198504E+04 E0= -.10198434E+04  d E =-.140832E-01  mag=    43.1740
   1 F= -.10198919E+04 E0= -.10198858E+04  d E =-.121946E-01  mag=    43.0617
   1 F= -.10199200E+04 E0= -.10199127E+04  d E =-.145405E-01  mag=    43.1673
   1 F= -.10199352E+04 E0= -.10199277E+04  d E =-.149482E-01  mag=    43.1739
   1 F= -.10199456E+04 E0= -.10199380E+04  d E =-.153116E-01  mag=    43.1383
   1 F= -.10199525E+04 E0= -.10199446E+04  d E =-.158194E-01  mag=    43.1532
   1 F= -.10199584E+04 E0= -.10199503E+04  d E =-.160839E-01  mag=    43.1384
   1 F= -.10199612E+04 E0= -.10199541E+04  d E =-.142354E-01  mag=    43.1593
   1 F= -.10199673E+04 E0= -.10199607E+04  d E =-.130912E-01  mag=    43.2062
   1 F= -.10199833E+04 E0= -.10199800E+04  d E =-.668782E-02  mag=    39.9920
   1 F= -.10199953E+04 E0= -.10199919E+04  d E =-.678377E-02  mag=    40.0000
   1 F= -.10199979E+04 E0= -.10199947E+04  d E =-.645861E-02  mag=    39.9960
   1 F= -.10200006E+04 E0= -.10199972E+04  d E =-.685585E-02  mag=    40.0000

       N       E                     dE             d eps       ncg     rms          rms(c)
...
DAV:  13    -0.102000187905E+04    0.25286E-02   -0.32566E-03  2336   0.199E-01    0.239E-01
DAV:  14    -0.102000160379E+04    0.27526E-03   -0.41699E-03  2512   0.110E-01    0.213E-01
DAV:  15    -0.102000131190E+04    0.29190E-03   -0.86302E-04  1664   0.762E-02    0.180E-01
DAV:  16    -0.102000055550E+04    0.75640E-03   -0.17691E-03  1984   0.138E-01    0.103E-01
DAV:  17    -0.102000057271E+04   -0.17210E-04   -0.26837E-03  2312   0.879E-02    0.878E-02
DAV:  18    -0.102000064861E+04   -0.75899E-04   -0.37194E-04  1296   0.477E-02
   1 F= -.10200006E+04 E0= -.10199972E+04  d E =-.685585E-02  mag=    40.0000

  free  energy   TOTEN  =     -1020.00064861 eV
  energy  without entropy=    -1019.99379276  energy(sigma->0) =    -1019.99722069
```

It has 2 holes more than the nominal charges would give. It started from PET-MAD's structure, with the bonds round one or two ions bent to hold the extra charge, slightly shaken. In 19 steps F fell by 7.70 eV, E0 ended at −1019.9972 eV, and the largest force ended at 0.054 eV/Å. The cell's moment is 40.00 μB, against 48.00 without the defect. The relaxation and the second sampling of k took 190 min of wall time on 16 CPU cores.

Its atoms are Cl 1 to 81, Cr 82 to 97 and Sn 98 to 105. These are the relaxed atoms nearest to the defect, and any others that moved far, with the moments that VASP found in their spheres.

| Atom | From the defect (Å) | Offset x, y, z (Å) | Moved (Å) | Moment (μB) |
|---|---|---|---|---|
| Cl81 (the defect's) | 0.00 | 0.00 0.00 0.00 |  | −0.76 |
| Cl6 | 2.86 | 0.37 −2.83 0.14 | 0.39 | −0.17 |
| Cl72 | 2.89 | 0.27 2.79 −0.68 | 0.15 | −0.14 |
| Cl43 | 3.13 | −3.04 −0.57 0.46 | 0.09 | −0.12 |
| Cl45 | 3.36 | 2.85 1.07 1.43 | 0.35 | −0.05 |
| Cl55 | 3.52 | −2.35 1.19 −2.33 | 0.03 | −0.02 |
| Cl69 | 3.61 | 0.95 −1.20 −3.27 | 1.09 | 0.00 |
| Sn102 | 3.62 | 1.80 −2.64 −1.71 | 0.45 | 0.00 |
| Cl65 | 3.70 | −0.61 −0.65 3.59 | 0.26 | 0.00 |
| Sn105 | 3.71 | 2.54 2.70 −0.17 | 0.13 | 0.00 |
| Cl14 | 4.03 | −2.34 −2.34 −2.29 | 0.05 | −0.04 |
| Cl58 | 4.12 | −3.01 2.75 0.57 | 0.02 | 0.00 |
| Cl50 | 4.26 | 3.75 −1.84 −0.83 | 0.39 | 0.00 |
| Cl49 | 4.31 | −0.09 3.06 3.04 | 0.11 | 0.00 |
| Cl27 | 5.78 | 2.01 −4.73 −2.64 | 0.80 | 0.00 |
| Cl47 | 6.59 | 4.30 −2.17 −4.50 | 0.32 | 0.00 |

On the way, 1 of the magnetic ions' moments turned over, so this energy also has that change of spin order in it.

VASP's levels round the last filled one were these, in eV.

```
 spin component 1
 k-point     1 :       0.2300   -0.1050   -0.2500
  band No.  band energies     occupation
    466      -0.3546      1.00000
    467      -0.3365      1.00000
    468      -0.3156      0.99961
    469      -0.3036      0.99391
    470      -0.2978      0.98194
    471      -0.2849      0.88255
    472      -0.2530      0.14199
    473       0.8443      0.00000
    474       2.7964      0.00000
    475       2.8401      0.00000
    476       2.9065      0.00000
    477       2.9110      0.00000
 spin component 2
 k-point     1 :       0.2300   -0.1050   -0.2500
  band No.  band energies     occupation
    426      -0.6204      1.00000
    427      -0.6132      1.00000
    428      -0.6029      1.00000
    429      -0.5994      1.00000
    430      -0.5838      1.00000
    431      -0.5666      1.00000
    432       2.8147      0.00000
    433       2.8576      0.00000
    434       3.3679      0.00000
    435       3.4121      0.00000
    436       3.6815      0.00000
    437       3.7374      0.00000
```

The mean potential at the atoms differs from the perfect cell's so that −0.031 eV is added to each, and the perfect cell's highest filled level, −0.348 eV, is taken away. The shares are from VASP's projections on the atoms.

| Spin | Band | Level (eV) | Filling | Atoms spanned | Largest shares |
|---|---|---|---|---|---|
| up | 471 | 0.03 | 0.88 | 26.9 | Cl15 9%, Cl53 8%, Cr89 7% |
| up | 472 | 0.06 | 0.14 | 7.4 | Cl81 31%, Cl43 16%, Cl45 7% |
| up | 473 | 1.16 | 0.00 | 2.2 | Cl81 63%, Cl6 18%, Cl72 17% |
| up | 474 | 3.11 | 0.00 | 2 | Cr83 69%, Cl14 6%, Cl33 6% |
| down | 431 | −0.25 | 1.00 | 30.7 | Cl77 9%, Cl42 8%, Cr97 8% |
| down | 432 | 3.13 | 0.00 | 1.8 | Cr97 75%, Cl77 8%, Cl43 7% |

VASP's potentials at the atoms were these, in eV.

```
       1 -97.2677       2 -97.3116       3 -97.2490       4 -97.3504       5 -97.0918
       6 -97.8305       7 -97.0928       8 -97.0445       9 -97.0989      10 -96.9867
      11 -97.0975      12 -97.0521      13 -97.2879      14 -97.4417      15 -97.2976
      16 -97.3348      17 -97.2623      18 -97.2372      19 -97.3470      20 -97.2594
      21 -97.3958      22 -97.2834      23 -97.2803      24 -97.2745      25 -97.0338
      26 -96.9836      27 -97.4090      28 -97.0112      29 -97.0348      30 -97.1007
      31 -97.0543      32 -97.0037      33 -97.3960      34 -97.2927      35 -97.3016
      36 -97.2706      37 -97.2660      38 -97.2800      39 -97.2984      40 -97.3597
      41 -97.2884      42 -97.2990      43 -97.9211      44 -97.3151      45 -97.5622
      46 -96.9897      47 -97.1712      48 -96.9980      49 -97.1542      50 -97.3371
      51 -97.4176      52 -97.0075      53 -97.3048      54 -97.3216      55 -97.4613
      56 -97.3458      57 -97.3281      58 -97.3721      59 -97.2786      60 -97.3964
      61 -97.2673      62 -97.3423      63 -97.3128      64 -97.3635      65 -97.1028
      66 -97.0471      67 -97.1284      68 -97.3437      69 -97.3090      70 -97.0349
      71 -97.0156      72 -97.7805      73 -97.3818      74 -97.3259      75 -97.3960
      76 -97.5056      77 -97.3879      78 -97.3098      79 -97.2672      80 -97.2695
      81 -97.9115      82-160.9752      83-161.1806      84-160.9163      85-160.9752
      86-160.9500      87-160.9741      88-160.9613      89-160.9392      90-160.9524
      91-160.9585      92-161.0443      93-160.9580      94-160.9975      95-160.9466
      96-161.0029      97-161.1211      98-111.5699      99-111.5751     100-111.6333
     101-111.6026     102-111.9616     103-111.6319     104-111.5740     105-111.9921
```

The point-charge model gives +0.368 eV for the images. Beyond 6.60 Å the 64 far atoms' potentials differ from the model's by +0.032 V, with a scatter of 0.078 V. So E_corr = 0.368 − (+1)(0.032) = +0.337 eV.

E_defect − E_perfect = −1019.9972 − (−1015.3131) = −4.684 eV.

With the second sampling of k the same atoms gave this.

```
   1 F= -.10201480E+04 E0= -.10201438E+04  d E =-.849326E-02  mag=    40.0000
```

There the difference is −1020.1438 − (−1015.4622) = −4.682 eV. The error bar is √(0.003² + 0.078² + 0.004²), which is rounded to 0.08 eV.

Against the pure elements, with E_F = 0, E_f = −4.684 + (0.337) − (−5.949) + (+1)(−0.346) = 1.26 ± 0.08 eV. It becomes 1.26 − (0.02) = 1.24 eV when Cl-rich and 1.26 − (−0.90) = 2.16 eV when Cl-poor.

##### Charge 0, from the atoms of charge −1

VASP printed this energy after each step of the relaxation, in eV, and then these last iterations.

```
   1 F= -.10198314E+04 E0= -.10198279E+04  d E =-.707805E-02  mag=    47.0004
   1 F= -.10198547E+04 E0= -.10198517E+04  d E =-.101985E+04  mag=    48.7466
   2 F= -.10198841E+04 E0= -.10198810E+04  d E =-.101988E+04  mag=    48.7581
   3 F= -.10199826E+04 E0= -.10199826E+04  d E =-.101998E+04  mag=    48.9398
   4 F= -.10199508E+04 E0= -.10199508E+04  d E =-.101995E+04  mag=    49.0137
   5 F= -.10200869E+04 E0= -.10200869E+04  d E =-.102009E+04  mag=    48.9747
   6 F= -.10201861E+04 E0= -.10201861E+04  d E =-.102019E+04  mag=    48.9866
   7 F= -.10202228E+04 E0= -.10202228E+04  d E =-.102022E+04  mag=    48.9942
   8 F= -.10202533E+04 E0= -.10202533E+04  d E =-.102025E+04  mag=    49.0009
   9 F= -.10202679E+04 E0= -.10202679E+04  d E =-.102027E+04  mag=    49.0050
  10 F= -.10202899E+04 E0= -.10202899E+04  d E =-.102029E+04  mag=    48.9963
  11 F= -.10203022E+04 E0= -.10203022E+04  d E =-.102030E+04  mag=    49.0059
  12 F= -.10203120E+04 E0= -.10203120E+04  d E =-.102031E+04  mag=    49.0004
  13 F= -.10203148E+04 E0= -.10203148E+04  d E =-.102031E+04  mag=    49.0021
  14 F= -.10203270E+04 E0= -.10203270E+04  d E =-.102033E+04  mag=    48.9983
  15 F= -.10203307E+04 E0= -.10203307E+04  d E =-.102033E+04  mag=    49.0003
  16 F= -.10203321E+04 E0= -.10203321E+04  d E =-.102033E+04  mag=    48.9989
  17 F= -.10203349E+04 E0= -.10203349E+04  d E =-.102033E+04  mag=    48.9995
   1 F= -.10203340E+04 E0= -.10203340E+04  d E =-.609124E-81  mag=    49.0000

       N       E                     dE             d eps       ncg     rms          rms(c)
...
DAV:   9    -0.102033701446E+04    0.16637E-02   -0.86315E-03  3104   0.214E-01    0.303E-01
DAV:  10    -0.102033608463E+04    0.92983E-03   -0.22430E-03  2088   0.110E-01    0.179E-01
DAV:  11    -0.102033499850E+04    0.10861E-02   -0.15869E-03  2080   0.131E-01    0.117E-01
DAV:  12    -0.102033430979E+04    0.68870E-03   -0.26392E-03  2280   0.136E-01    0.887E-02
DAV:  13    -0.102033403673E+04    0.27306E-03   -0.24061E-03  2240   0.109E-01    0.771E-02
DAV:  14    -0.102033398704E+04    0.49688E-04   -0.52594E-04  1392   0.675E-02
   1 F= -.10203340E+04 E0= -.10203340E+04  d E =-.609124E-81  mag=    49.0000

  free  energy   TOTEN  =     -1020.33398704 eV
  energy  without entropy=    -1020.33398704  energy(sigma->0) =    -1020.33398704
```

It has 1 hole more than the nominal charges would give. It started from an earlier relaxed structure of charge −1, whose atoms had ended in other places. In 19 steps F fell by 0.50 eV, E0 ended at −1020.3340 eV, and the largest force ended at 0.053 eV/Å. The cell's moment is 49.00 μB, against 48.00 without the defect. The relaxation and the second sampling of k took 137 min of wall time on 16 CPU cores.

Its atoms are Cl 1 to 81, Cr 82 to 97 and Sn 98 to 105. These are the relaxed atoms nearest to the defect, and any others that moved far, with the moments that VASP found in their spheres.

| Atom | From the defect (Å) | Offset x, y, z (Å) | Moved (Å) | Moment (μB) |
|---|---|---|---|---|
| Cl81 (the defect's) | 0.00 | 0.00 0.00 0.00 |  | 0.47 |
| Cl69 | 2.65 | 0.33 −1.10 −2.39 | 1.26 | 0.33 |
| Sn102 | 2.67 | 1.01 −2.43 −0.49 | 0.32 | −0.01 |
| Cl6 | 3.44 | −0.40 −3.23 1.14 | 0.80 | 0.00 |
| Cl50 | 3.54 | 3.07 −1.75 0.25 | 0.19 | 0.00 |
| Cl45 | 3.56 | 2.10 1.63 2.37 | 0.50 | 0.01 |
| Cl72 | 3.57 | −0.42 3.54 0.27 | 0.33 | 0.00 |
| Cl55 | 3.67 | −2.99 1.57 −1.43 | 0.02 | −0.03 |
| Sn105 | 3.68 | 1.80 3.14 0.65 | 0.16 | 0.00 |
| Cl14 | 3.85 | −2.98 −2.00 −1.39 | 0.04 | −0.03 |
| Cl43 | 3.88 | −3.65 −0.23 1.32 | 0.03 | −0.03 |
| Cl68 | 3.90 | 2.84 2.36 −1.24 | 0.36 | 0.00 |
| Cl65 | 4.19 | −1.09 −0.19 4.04 | 0.23 | 0.00 |
| Cl27 | 4.89 | 1.40 −4.34 −1.77 | 0.81 | 0.00 |
| Cl47 | 5.52 | 3.69 −1.79 −3.70 | 0.34 | 0.00 |
| Cl51 | 5.97 | 2.71 5.17 1.25 | 0.64 | 0.00 |

These pairs are much closer than any of their kind in the perfect crystal: Cl–Cl at 2.65 Å.

VASP's levels round the last filled one were these, in eV.

```
 spin component 1
 k-point     1 :       0.2300   -0.1050   -0.2500
  band No.  band energies     occupation
    471      -0.3090      1.00000
    472      -0.3019      1.00000
    473      -0.2968      1.00000
    474      -0.2922      1.00000
    475      -0.2880      1.00000
    476      -0.2794      1.00000
    477       2.9387      0.00000
    478       2.9503      0.00000
    479       2.9542      0.00000
    480       2.9659      0.00000
    481       2.9718      0.00000
    482       2.9765      0.00000
 spin component 2
 k-point     1 :       0.2300   -0.1050   -0.2500
  band No.  band energies     occupation
    422      -0.6109      1.00000
    423      -0.6047      1.00000
    424      -0.5977      1.00000
    425      -0.5865      1.00000
    426      -0.5673      1.00000
    427      -0.5621      1.00000
    428       0.9010      0.00000
    429       3.3613      0.00000
    430       3.5511      0.00000
    431       3.6594      0.00000
    432       3.6745      0.00000
    433       3.7013      0.00000
```

The mean potential at the atoms differs from the perfect cell's so that −0.062 eV is added to each, and the perfect cell's highest filled level, −0.348 eV, is taken away. The shares are from VASP's projections on the atoms.

| Spin | Band | Level (eV) | Filling | Atoms spanned | Largest shares |
|---|---|---|---|---|---|
| up | 476 | 0.01 | 1.00 | 40.2 | Cr95 5%, Cl34 5%, Cl15 4% |
| up | 477 | 3.23 | 0.00 | 5.3 | Cr93 33%, Cr91 27%, Cr85 5% |
| down | 427 | −0.28 | 1.00 | 30.2 | Cl81 9%, Cl43 8%, Cl76 8% |
| down | 428 | 1.19 | 0.00 | 2.1 | Cl81 57%, Cl69 39% |

E_defect − E_perfect = −1020.3340 − (−1015.3131) = −5.021 eV.

With the second sampling of k the same atoms gave this.

```
   1 F= -.10204820E+04 E0= -.10204820E+04  d E =-.499260E-18  mag=    49.0001
```

There the difference is −1020.4820 − (−1015.4622) = −5.020 eV. The error bar is √(0.001² + 0.004²), which is rounded to 0.01 eV.

Against the pure elements, with E_F = 0, E_f = −5.021 − (−5.949) = 0.93 ± 0.01 eV. It becomes 0.93 − (0.02) = 0.91 eV when Cl-rich and 0.93 − (−0.90) = 1.83 eV when Cl-poor.

##### Charge 0, another start

VASP printed this energy after each step of the relaxation, in eV, and then these last iterations.

```
   1 F= -.10123052E+04 E0= -.10123050E+04  d E =-.438389E-03  mag=    47.0000
   1 F= -.10161597E+04 E0= -.10161596E+04  d E =-.101616E+04  mag=    44.9939
   2 F= -.10174732E+04 E0= -.10174732E+04  d E =-.101747E+04  mag=    44.9959
   3 F= -.10183628E+04 E0= -.10183628E+04  d E =-.101836E+04  mag=    45.0006
   4 F= -.10186994E+04 E0= -.10186994E+04  d E =-.101870E+04  mag=    45.0001
   5 F= -.10187562E+04 E0= -.10187562E+04  d E =-.101876E+04  mag=    44.9997
   6 F= -.10189050E+04 E0= -.10189050E+04  d E =-.101891E+04  mag=    45.0003
   7 F= -.10189552E+04 E0= -.10189552E+04  d E =-.101896E+04  mag=    44.9998
   8 F= -.10189865E+04 E0= -.10189865E+04  d E =-.101899E+04  mag=    44.9999
   9 F= -.10189929E+04 E0= -.10189929E+04  d E =-.101899E+04  mag=    44.9999
  10 F= -.10190073E+04 E0= -.10190073E+04  d E =-.101901E+04  mag=    44.9998
  11 F= -.10190124E+04 E0= -.10190124E+04  d E =-.101901E+04  mag=    45.0001
  12 F= -.10190192E+04 E0= -.10190192E+04  d E =-.101902E+04  mag=    44.9998
  13 F= -.10190304E+04 E0= -.10190304E+04  d E =-.101903E+04  mag=    45.0001
  14 F= -.10190404E+04 E0= -.10190404E+04  d E =-.101904E+04  mag=    45.0000
  15 F= -.10190488E+04 E0= -.10190488E+04  d E =-.101905E+04  mag=    45.0000
  16 F= -.10190557E+04 E0= -.10190557E+04  d E =-.101906E+04  mag=    45.0000
  17 F= -.10190577E+04 E0= -.10190577E+04  d E =-.101906E+04  mag=    45.0000
  18 F= -.10190602E+04 E0= -.10190602E+04  d E =-.101906E+04  mag=    45.0000
  19 F= -.10190626E+04 E0= -.10190626E+04  d E =-.101906E+04  mag=    45.0000
   1 F= -.10190640E+04 E0= -.10190640E+04  d E =-.263365E-80  mag=    45.0000
   1 F= -.10187341E+04 E0= -.10187341E+04  d E =-.441059E-16  mag=    44.9872
   1 F= -.10190510E+04 E0= -.10190510E+04  d E =-.218225E-55  mag=    42.9884
   1 F= -.10203009E+04 E0= -.10203009E+04  d E =-.245275E-22  mag=    49.0005
   1 F= -.10203049E+04 E0= -.10203049E+04  d E =-.102030E+04  mag=    49.0000
   2 F= -.10203060E+04 E0= -.10203060E+04  d E =-.102031E+04  mag=    49.0000
   3 F= -.10203069E+04 E0= -.10203069E+04  d E =-.102031E+04  mag=    49.0000
   4 F= -.10203070E+04 E0= -.10203070E+04  d E =-.102031E+04  mag=    49.0000
   1 F= -.10203071E+04 E0= -.10203071E+04  d E =-.146241E-87  mag=    49.0000

       N       E                     dE             d eps       ncg     rms          rms(c)
...
DAV:   4    -0.102029920364E+04    0.71648E-01   -0.42924E-01  2704   0.205E+00    0.808E-01
DAV:   5    -0.102030830246E+04   -0.90988E-02   -0.99979E-02  2360   0.732E-01    0.911E-01
DAV:   6    -0.102030855501E+04   -0.25255E-03   -0.20126E-02  3192   0.350E-01    0.535E-01
DAV:   7    -0.102030761146E+04    0.94355E-03   -0.57330E-03  2936   0.187E-01    0.395E-01
DAV:   8    -0.102030715237E+04    0.45909E-03   -0.15965E-03  1976   0.128E-01    0.137E-01
DAV:   9    -0.102030706759E+04    0.84788E-04   -0.77537E-04  1616   0.761E-02
   1 F= -.10203071E+04 E0= -.10203071E+04  d E =-.146241E-87  mag=    49.0000

  free  energy   TOTEN  =     -1020.30706759 eV
  energy  without entropy=    -1020.30706759  energy(sigma->0) =    -1020.30706759
```

It has 1 hole more than the nominal charges would give. It started from PET-MAD's structure, with the bonds round one or two ions bent to hold the extra charge, slightly shaken. In 29 steps F fell by 8.00 eV, E0 ended at −1020.3071 eV, and the largest force ended at 0.035 eV/Å. The cell's moment is 49.00 μB, against 48.00 without the defect. The last 6 of those steps, a run of their own, and the second sampling of k took 40 min of wall time on 16 CPU cores.

Its atoms are Cl 1 to 81, Cr 82 to 97 and Sn 98 to 105. These are the relaxed atoms nearest to the defect, and any others that moved far, with the moments that VASP found in their spheres.

| Atom | From the defect (Å) | Offset x, y, z (Å) | Moved (Å) | Moment (μB) |
|---|---|---|---|---|
| Cl81 (the defect's) | 0.00 | 0.00 0.00 0.00 |  | 0.46 |
| Sn102 | 2.62 | 1.32 −1.77 −1.41 | 0.34 | −0.01 |
| Cl6 | 2.67 | −0.02 −2.64 0.40 | 0.66 | 0.32 |
| Cl72 | 3.39 | −0.10 3.35 −0.47 | 0.28 | 0.03 |
| Cl69 | 3.41 | 0.61 −0.64 −3.29 | 1.41 | 0.00 |
| Cl43 | 3.53 | −3.46 0.15 0.70 | 0.11 | −0.03 |
| Cl50 | 3.55 | 3.34 −1.06 −0.58 | 0.45 | 0.00 |
| Cl45 | 3.65 | 2.54 1.93 1.77 | 0.53 | 0.00 |
| Cl65 | 3.73 | −0.93 0.13 3.61 | 0.02 | 0.00 |
| Cl14 | 3.77 | −2.74 −1.62 −2.02 | 0.06 | −0.03 |
| Cl55 | 3.95 | −2.76 1.91 −2.07 | 0.04 | −0.03 |
| Sn105 | 4.02 | 2.14 3.40 0.06 | 0.12 | 0.00 |
| Cl68 | 4.70 | 3.30 2.81 −1.83 | 0.22 | 0.00 |
| Cl19 | 4.79 | −3.48 −3.18 0.85 | 0.04 | −0.03 |
| Cl27 | 4.85 | 1.74 −3.88 −2.33 | 0.86 | 0.00 |
| Cl47 | 6.11 | 4.00 −1.43 −4.39 | 0.40 | 0.00 |
| Cl51 | 6.20 | 2.74 5.52 0.73 | 0.46 | 0.00 |
| Cl31 | 8.44 | 1.81 7.30 3.82 | 0.30 | 0.00 |

VASP's levels round the last filled one were these, in eV.

```
 spin component 1
 k-point     1 :       0.2300   -0.1050   -0.2500
  band No.  band energies     occupation
    471      -0.3095      1.00000
    472      -0.3018      1.00000
    473      -0.2950      1.00000
    474      -0.2933      1.00000
    475      -0.2914      1.00000
    476      -0.2817      1.00000
    477       2.9422      0.00000
    478       2.9531      0.00000
    479       2.9641      0.00000
    480       2.9677      0.00000
    481       2.9761      0.00000
    482       2.9811      0.00000
 spin component 2
 k-point     1 :       0.2300   -0.1050   -0.2500
  band No.  band energies     occupation
    422      -0.6086      1.00000
    423      -0.6065      1.00000
    424      -0.5934      1.00000
    425      -0.5856      1.00000
    426      -0.5605      1.00000
    427      -0.5336      1.00000
    428       0.8922      0.00000
    429       3.4150      0.00000
    430       3.5431      0.00000
    431       3.6496      0.00000
    432       3.6663      0.00000
    433       3.7065      0.00000
```

The mean potential at the atoms differs from the perfect cell's so that −0.062 eV is added to each, and the perfect cell's highest filled level, −0.348 eV, is taken away. The shares are from VASP's projections on the atoms.

| Spin | Band | Level (eV) | Filling | Atoms spanned | Largest shares |
|---|---|---|---|---|---|
| up | 476 | 0.00 | 1.00 | 44.2 | Cr87 4%, Cr89 4%, Cl74 4% |
| up | 477 | 3.23 | 0.00 | 7.4 | Cr85 24%, Cr91 23%, Cr83 10% |
| down | 427 | −0.25 | 1.00 | 8.1 | Cl81 26%, Cl69 20%, Cl45 6% |
| down | 428 | 1.18 | 0.00 | 2.2 | Cl81 55%, Cl6 39%, Cl72 4% |

E_defect − E_perfect = −1020.3071 − (−1015.3131) = −4.994 eV.

With the second sampling of k the same atoms gave this.

```
   1 F= -.10204552E+04 E0= -.10204552E+04  d E =-.150620E-24  mag=    49.0001
```

There the difference is −1020.4552 − (−1015.4622) = −4.993 eV. The error bar is √(0.001² + 0.001²), which is rounded to 0.01 eV.

Against the pure elements, with E_F = 0, E_f = −4.994 − (−5.949) = 0.95 ± 0.01 eV. It becomes 0.95 − (0.02) = 0.94 eV when Cl-rich and 0.95 − (−0.90) = 1.86 eV when Cl-poor. The first start shown for this charge has a formation energy lower by 0.027 eV, and that one counts.

Another start, from the atoms of charge +1, ended at nearly the same energy, in 117 min of wall time on 16 CPU cores.

```
1 F= -.10203061E+04 E0= -.10203061E+04  d E =-.571858E-82  mag=    49.0000
```

##### Charge −1

VASP printed this energy after each step of the relaxation, in eV, and then these last iterations.

```
   1 F= -.10195876E+04 E0= -.10195876E+04  d E =-.514154E-35  mag=    48.0000
   1 F= -.10197018E+04 E0= -.10197018E+04  d E =-.101970E+04  mag=    48.0000
   2 F= -.10197439E+04 E0= -.10197439E+04  d E =-.101974E+04  mag=    48.0000
   3 F= -.10197659E+04 E0= -.10197659E+04  d E =-.101977E+04  mag=    48.0000
   4 F= -.10197884E+04 E0= -.10197884E+04  d E =-.101979E+04  mag=    48.0000
   5 F= -.10198110E+04 E0= -.10198110E+04  d E =-.101981E+04  mag=    48.0000
   6 F= -.10198232E+04 E0= -.10198232E+04  d E =-.101982E+04  mag=    48.0000
   7 F= -.10198348E+04 E0= -.10198348E+04  d E =-.101983E+04  mag=    48.0000
   8 F= -.10198594E+04 E0= -.10198594E+04  d E =-.101986E+04  mag=    48.0000
   9 F= -.10198402E+04 E0= -.10198402E+04  d E =-.101984E+04  mag=    48.0000
  10 F= -.10198773E+04 E0= -.10198773E+04  d E =-.101988E+04  mag=    48.0000
  11 F= -.10198845E+04 E0= -.10198845E+04  d E =-.101988E+04  mag=    48.0000
  12 F= -.10199054E+04 E0= -.10199054E+04  d E =-.101991E+04  mag=    48.0000
  13 F= -.10199045E+04 E0= -.10199045E+04  d E =-.101990E+04  mag=    48.0000
  14 F= -.10199135E+04 E0= -.10199135E+04  d E =-.101991E+04  mag=    48.0000
  15 F= -.10199151E+04 E0= -.10199151E+04  d E =-.101992E+04  mag=    48.0000
  16 F= -.10199170E+04 E0= -.10199170E+04  d E =-.101992E+04  mag=    48.0000
  17 F= -.10199173E+04 E0= -.10199173E+04  d E =-.101992E+04  mag=    48.0000
  18 F= -.10199179E+04 E0= -.10199179E+04  d E =-.101992E+04  mag=    48.0000
   1 F= -.10199197E+04 E0= -.10199197E+04  d E =-.165988E-37  mag=    48.0000

       N       E                     dE             d eps       ncg     rms          rms(c)
...
DAV:   9    -0.101992281826E+04    0.18585E-02   -0.11706E-02  2896   0.217E-01    0.270E-01
DAV:  10    -0.101992239378E+04    0.42448E-03   -0.30744E-03  2320   0.924E-02    0.188E-01
DAV:  11    -0.101992167572E+04    0.71807E-03   -0.35691E-04  1232   0.958E-02    0.138E-01
DAV:  12    -0.101991943112E+04    0.22446E-02   -0.63968E-03  2352   0.296E-01    0.157E-01
DAV:  13    -0.101991965938E+04   -0.22826E-03   -0.57555E-03  2360   0.116E-01    0.106E-01
DAV:  14    -0.101991966797E+04   -0.85954E-05   -0.36197E-04  1224   0.584E-02
   1 F= -.10199197E+04 E0= -.10199197E+04  d E =-.165988E-37  mag=    48.0000

  free  energy   TOTEN  =     -1019.91966797 eV
  energy  without entropy=    -1019.91966797  energy(sigma->0) =    -1019.91966797
```

At this charge every ion could keep its nominal one. It started from PET-MAD's structure, slightly shaken. In 20 steps F fell by 0.33 eV, E0 ended at −1019.9197 eV, and the largest force ended at 0.085 eV/Å. The cell's moment is 48.00 μB, against 48.00 without the defect. The relaxation and the second sampling of k took 85 min of wall time on 16 CPU cores.

Its atoms are Cl 1 to 81, Cr 82 to 97 and Sn 98 to 105. These are the relaxed atoms nearest to the defect, and any others that moved far, with the moments that VASP found in their spheres.

| Atom | From the defect (Å) | Offset x, y, z (Å) | Moved (Å) | Moment (μB) |
|---|---|---|---|---|
| Cl81 (the defect's) | 0.00 | 0.00 0.00 0.00 |  | 0.00 |
| Sn102 | 2.64 | 0.94 −2.31 −0.87 | 0.23 | 0.00 |
| Sn105 | 2.67 | 1.45 2.23 0.27 | 0.53 | 0.00 |
| Cl72 | 3.30 | −0.63 3.24 0.00 | 0.36 | 0.00 |
| Cl69 | 3.34 | 0.22 −1.54 −2.95 | 1.54 | 0.00 |
| Cl6 | 3.36 | −0.48 −3.25 0.71 | 0.61 | 0.00 |
| Cl45 | 3.37 | 2.09 1.30 2.30 | 0.65 | 0.00 |
| Cl50 | 3.48 | 3.02 −1.72 −0.06 | 0.49 | 0.00 |
| Cl68 | 3.52 | 2.65 1.64 −1.63 | 0.76 | 0.00 |
| Cl55 | 3.78 | −3.13 1.26 −1.72 | 0.03 | −0.03 |
| Cl43 | 3.94 | −3.77 −0.54 1.03 | 0.03 | −0.03 |
| Cl65 | 4.05 | −1.21 −0.56 3.83 | 0.16 | 0.00 |
| Cl14 | 4.22 | −3.11 −2.31 −1.68 | 0.06 | −0.03 |
| Cl58 | 4.84 | −3.78 2.78 1.20 | 0.02 | −0.03 |
| Cl27 | 5.04 | 1.63 −4.42 −1.78 | 1.13 | 0.00 |
| Cl51 | 5.06 | 2.53 4.33 0.63 | 0.93 | 0.00 |
| Cl47 | 5.85 | 3.65 −2.07 −4.07 | 0.42 | 0.00 |
| Cl31 | 7.89 | 1.39 6.51 4.23 | 0.37 | 0.00 |

VASP's levels round the last filled one were these, in eV.

```
 spin component 1
 k-point     1 :       0.2300   -0.1050   -0.2500
  band No.  band energies     occupation
    471      -0.1416      1.00000
    472      -0.0817      1.00000
    473       0.0075      1.00000
    474       0.0526      1.00000
    475       0.1334      1.00000
    476       0.2740      1.00000
    477       2.8057      0.00000
    478       2.8170      0.00000
    479       2.8233      0.00000
    480       2.8303      0.00000
    481       2.8397      0.00000
    482       2.8434      0.00000
 spin component 2
 k-point     1 :       0.2300   -0.1050   -0.2500
  band No.  band energies     occupation
    423      -0.1491      1.00000
    424      -0.0882      1.00000
    425       0.0062      1.00000
    426       0.0516      1.00000
    427       0.1156      1.00000
    428       0.2738      1.00000
    429       3.4762      0.00000
    430       3.5559      0.00000
    431       3.6260      0.00000
    432       3.6708      0.00000
    433       3.7148      0.00000
    434       3.7574      0.00000
```

The mean potential at the atoms differs from the perfect cell's so that −0.048 eV is added to each, and the perfect cell's highest filled level, −0.348 eV, is taken away. The shares are from VASP's projections on the atoms.

| Spin | Band | Level (eV) | Filling | Atoms spanned | Largest shares |
|---|---|---|---|---|---|
| up | 471 | 0.16 | 1.00 | 5.7 | Cl51 25%, Cl27 24%, Cl81 22% |
| up | 472 | 0.22 | 1.00 | 9.7 | Cl50 14%, Cl6 14%, Cl81 13% |
| up | 473 | 0.31 | 1.00 | 4.4 | Cl51 38%, Cl27 25%, Cl45 9% |
| up | 474 | 0.35 | 1.00 | 3.5 | Cl27 49%, Cl50 15%, Cl6 8% |
| up | 475 | 0.43 | 1.00 | 3.7 | Cl51 44%, Cl72 25%, Cl81 8% |
| up | 476 | 0.57 | 1.00 | 4.9 | Cl81 36%, Cl69 20%, Cl27 11% |
| up | 477 | 3.11 | 0.00 | 3.9 | Cr85 49%, Cr91 10%, Cl75 5% |
| up | 478 | 3.12 | 0.00 | 6.8 | Cr95 33%, Cr89 16%, Cr85 7% |
| down | 423 | 0.15 | 1.00 | 5.1 | Cl27 28%, Cl51 25%, Cl81 23% |
| down | 424 | 0.21 | 1.00 | 9.4 | Cl6 14%, Cl50 14%, Cl81 14% |
| down | 425 | 0.31 | 1.00 | 4.3 | Cl51 39%, Cl27 25%, Cl45 9% |
| down | 426 | 0.35 | 1.00 | 3.5 | Cl27 50%, Cl50 15%, Cl51 9% |
| down | 427 | 0.42 | 1.00 | 3.6 | Cl51 45%, Cl72 25%, Cl81 8% |
| down | 428 | 0.57 | 1.00 | 4.8 | Cl81 37%, Cl69 20%, Cl27 11% |
| down | 429 | 3.78 | 0.00 | 16.2 | Sn104 16%, Sn99 8%, Cl70 6% |

VASP's potentials at the atoms were these, in eV.

```
       1 -97.4627       2 -97.4099       3 -97.4226       4 -97.4333       5 -97.1407
       6 -96.4807       7 -97.3824       8 -97.1484       9 -97.3752      10 -97.1847
      11 -97.1499      12 -97.1052      13 -97.3841      14 -97.3695      15 -97.4355
      16 -97.4980      17 -97.4122      18 -97.4335      19 -97.3999      20 -97.4383
      21 -97.3501      22 -97.4584      23 -97.4549      24 -97.4503      25 -97.3198
      26 -97.2796      27 -95.9896      28 -97.1392      29 -97.1935      30 -97.1450
      31 -97.0125      32 -97.1171      33 -97.4595      34 -97.4484      35 -97.4871
      36 -97.4151      37 -97.4365      38 -97.4289      39 -97.3443      40 -97.3929
      41 -97.3704      42 -97.4161      43 -97.3436      44 -97.4119      45 -96.5777
      46 -97.1895      47 -97.1197      48 -97.2613      49 -97.2130      50 -96.4971
      51 -95.9587      52 -97.2259      53 -97.4423      54 -97.4564      55 -97.3190
      56 -97.4537      57 -97.4086      58 -97.3571      59 -97.3921      60 -97.3511
      61 -97.3930      62 -97.3583      63 -97.3991      64 -97.3791      65 -97.1768
      66 -97.0576      67 -97.2705      68 -96.5459      69 -96.4308      70 -97.3452
      71 -97.2716      72 -96.4908      73 -97.3573      74 -97.3705      75 -97.4602
      76 -97.3407      77 -97.3509      78 -97.4005      79 -97.4343      80 -97.3976
      81 -96.2148      82-161.0150      83-161.0416      84-161.0863      85-161.1181
      86-161.0806      87-161.0102      88-161.0784      89-161.0832      90-161.0618
      91-161.0696      92-161.0126      93-161.0720      94-160.9842      95-161.1017
      96-161.0324      97-161.0018      98-111.7814      99-111.8590     100-111.6476
     101-111.7072     102-111.0770     103-111.7231     104-111.8797     105-111.1396
```

The point-charge model gives +0.368 eV for the images. Beyond 6.60 Å the 66 far atoms' potentials differ from the model's by −0.073 V, with a scatter of 0.068 V. So E_corr = 0.368 − (−1)(−0.073) = +0.295 eV.

E_defect − E_perfect = −1019.9197 − (−1015.3131) = −4.607 eV.

With the second sampling of k the same atoms gave this.

```
   1 F= -.10200697E+04 E0= -.10200697E+04  d E =-.147430E-11  mag=    48.0001
```

There the difference is −1020.0697 − (−1015.4622) = −4.607 eV. The error bar is √(0.001² + 0.068² + 0.003²), which is rounded to 0.07 eV.

Against the pure elements, with E_F = 0, E_f = −4.607 + (0.295) − (−5.949) + (−1)(−0.346) = 1.98 ± 0.07 eV. It becomes 1.98 − (0.02) = 1.97 eV when Cl-rich and 1.98 − (−0.90) = 2.88 eV when Cl-poor.

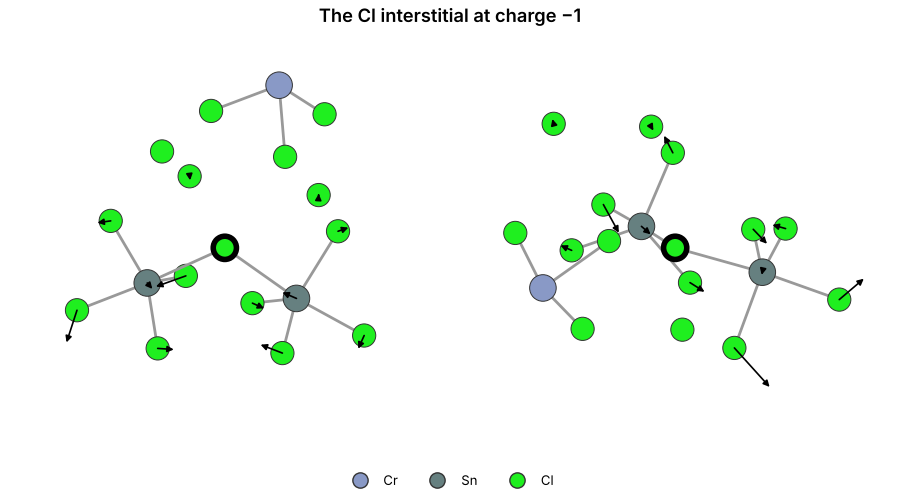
The relaxed atoms within 5.1 Å of the Cl interstitial at charge −1, in two views. The defect's own atom has a thick black ring. An arrow starts at an atom's new place and shows the move that brought it there, at true scale, where that is over 0.1 Å.

##### Charge −1, another start, from the atoms of charge 0

VASP printed this energy after each step of the relaxation, in eV, and then these last iterations.

```
   1 F= -.10182028E+04 E0= -.10181970E+04  d E =-.116948E-01  mag=    49.0000
   1 F= -.10185959E+04 E0= -.10185902E+04  d E =-.101860E+04  mag=    49.0000
   2 F= -.10185633E+04 E0= -.10185576E+04  d E =-.101856E+04  mag=    49.0000
   3 F= -.10186545E+04 E0= -.10186489E+04  d E =-.101865E+04  mag=    49.0000
   4 F= -.10186571E+04 E0= -.10186514E+04  d E =-.101866E+04  mag=    49.0000
   5 F= -.10186762E+04 E0= -.10186706E+04  d E =-.101868E+04  mag=    49.0000
   6 F= -.10186737E+04 E0= -.10186680E+04  d E =-.101867E+04  mag=    49.0000
   7 F= -.10186860E+04 E0= -.10186803E+04  d E =-.101869E+04  mag=    49.0000
   8 F= -.10185442E+04 E0= -.10185386E+04  d E =-.101854E+04  mag=    49.0000
   9 F= -.10186931E+04 E0= -.10186874E+04  d E =-.101869E+04  mag=    49.0000
  10 F= -.10187032E+04 E0= -.10186976E+04  d E =-.101870E+04  mag=    49.0000
  11 F= -.10187083E+04 E0= -.10187026E+04  d E =-.101871E+04  mag=    49.0000
  12 F= -.10187112E+04 E0= -.10187056E+04  d E =-.101871E+04  mag=    49.0000
  13 F= -.10187142E+04 E0= -.10187085E+04  d E =-.101871E+04  mag=    49.0000
  14 F= -.10187142E+04 E0= -.10187085E+04  d E =-.101871E+04  mag=    49.0000
  15 F= -.10187166E+04 E0= -.10187110E+04  d E =-.101872E+04  mag=    49.0000
  16 F= -.10187043E+04 E0= -.10186987E+04  d E =-.101870E+04  mag=    49.0000
  17 F= -.10187192E+04 E0= -.10187135E+04  d E =-.101872E+04  mag=    49.0000
  18 F= -.10187207E+04 E0= -.10187151E+04  d E =-.101872E+04  mag=    49.0000
  19 F= -.10187226E+04 E0= -.10187169E+04  d E =-.101872E+04  mag=    49.0000
  20 F= -.10182879E+04 E0= -.10182822E+04  d E =-.101829E+04  mag=    49.0000
  21 F= -.10187115E+04 E0= -.10187059E+04  d E =-.101871E+04  mag=    49.0000
  22 F= -.10187156E+04 E0= -.10187099E+04  d E =-.101872E+04  mag=    49.0000
  23 F= -.10187140E+04 E0= -.10187083E+04  d E =-.101871E+04  mag=    49.0000
  24 F= -.10187243E+04 E0= -.10187187E+04  d E =-.101872E+04  mag=    49.0000
   1 F= -.10187256E+04 E0= -.10187200E+04  d E =-.112838E-01  mag=    49.0000

       N       E                     dE             d eps       ncg     rms          rms(c)
DAV:   1    -0.101872564147E+04   -0.10187E+04   -0.15025E-04  1072   0.277E-02    0.119E-02
DAV:   2    -0.101872564296E+04   -0.14845E-05   -0.57945E-05  1072   0.256E-02    0.119E-02
DAV:   3    -0.101872564510E+04   -0.21385E-05   -0.37655E-05  1048   0.162E-02
   1 F= -.10187256E+04 E0= -.10187200E+04  d E =-.112838E-01  mag=    49.0000

  free  energy   TOTEN  =     -1018.72564510 eV
  energy  without entropy=    -1018.71436130  energy(sigma->0) =    -1018.72000320
```

At this charge every ion could keep its nominal one. It started from an earlier relaxed structure of charge 0, whose atoms had ended in other places. In 26 steps F fell by 0.52 eV, E0 ended at −1018.7200 eV, and the largest force ended at 0.083 eV/Å. The cell's moment is 49.00 μB, against 48.00 without the defect. The relaxation and the second sampling of k took 250 min of wall time on 16 CPU cores.

Its atoms are Cl 1 to 81, Cr 82 to 97 and Sn 98 to 105. These are the relaxed atoms nearest to the defect, and any others that moved far, with the moments that VASP found in their spheres.

| Atom | From the defect (Å) | Offset x, y, z (Å) | Moved (Å) | Moment (μB) |
|---|---|---|---|---|
| Cl81 (the defect's) | 0.00 | 0.00 0.00 0.00 |  | 0.18 |
| Sn102 | 2.47 | 1.04 −2.11 −0.74 | 0.13 | −0.01 |
| Cl69 | 3.14 | 0.52 −1.19 −2.87 | 1.61 | 0.14 |
| Cl6 | 3.34 | −0.20 −3.21 0.92 | 0.89 | 0.03 |
| Cl50 | 3.53 | 3.17 −1.54 −0.02 | 0.25 | 0.00 |
| Cl72 | 3.53 | −0.31 3.51 0.09 | 0.22 | 0.00 |
| Cl45 | 3.62 | 2.28 1.67 2.27 | 0.50 | 0.00 |
| Cl55 | 3.70 | −2.89 1.65 −1.61 | 0.03 | −0.03 |
| Sn105 | 3.71 | 1.91 3.13 0.53 | 0.05 | 0.00 |
| Cl43 | 3.73 | −3.55 −0.13 1.15 | 0.06 | −0.03 |
| Cl14 | 3.77 | −2.86 −1.90 −1.55 | 0.05 | −0.03 |
| Cl65 | 4.02 | −0.94 −0.13 3.91 | 0.20 | 0.00 |
| Cl68 | 4.07 | 2.99 2.41 −1.36 | 0.38 | 0.00 |
| Cl27 | 4.83 | 1.57 −4.17 −1.85 | 0.83 | 0.04 |
| Cl47 | 5.80 | 3.89 −1.70 −3.95 | 0.43 | 0.00 |
| Cl51 | 5.99 | 2.76 5.19 1.15 | 0.52 | 0.00 |
| Cl31 | 8.35 | 1.68 6.95 4.32 | 0.35 | 0.00 |
| Cr85 | 8.47 | −6.00 1.62 5.76 | 0.04 | 3.19 |

VASP's levels round the last filled one were these, in eV.

```
 spin component 1
 k-point     1 :       0.2300   -0.1050   -0.2500
  band No.  band energies     occupation
    471      -0.2057      1.00000
    472      -0.1774      1.00000
    473      -0.1183      1.00000
    474      -0.1135      1.00000
    475       0.0238      1.00000
    476       0.0885      1.00000
    477       2.5915      0.50000
    478       2.8686      0.00000
    479       2.9097      0.00000
    480       2.9143      0.00000
    481       2.9228      0.00000
    482       2.9293      0.00000
 spin component 2
 k-point     1 :       0.2300   -0.1050   -0.2500
  band No.  band energies     occupation
    423      -0.4698      1.00000
    424      -0.3452      1.00000
    425      -0.3087      1.00000
    426      -0.2696      1.00000
    427      -0.1173      1.00000
    428       0.2734      0.50000
    429       3.4520      0.00000
    430       3.5550      0.00000
    431       3.5948      0.00000
    432       3.6346      0.00000
    433       3.6631      0.00000
    434       3.7003      0.00000
```

The mean potential at the atoms differs from the perfect cell's so that −0.088 eV is added to each, and the perfect cell's highest filled level, −0.348 eV, is taken away. The shares are from VASP's projections on the atoms.

| Spin | Band | Level (eV) | Filling | Atoms spanned | Largest shares |
|---|---|---|---|---|---|
| up | 473 | 0.14 | 1.00 | 8.9 | Cr85 20%, Cl6 16%, Cl27 15% |
| up | 474 | 0.15 | 1.00 | 9.1 | Cr85 24%, Cl6 13%, Cl27 9% |
| up | 475 | 0.28 | 1.00 | 3.6 | Cr85 50%, Cl23 11%, Cl16 11% |
| up | 476 | 0.35 | 1.00 | 3.5 | Cr85 50%, Cl75 12%, Cl1 12% |
| up | 477 | 2.85 | 0.50 | 1.9 | Cr85 72%, Cl16 9%, Cl75 9% |
| down | 427 | 0.14 | 1.00 | 4.9 | Cl6 28%, Cl81 28%, Cl27 18% |
| down | 428 | 0.53 | 0.50 | 3.1 | Cl81 44%, Cl69 34%, Cl27 10% |
| down | 429 | 3.71 | 0.00 | 21.9 | Sn98 12%, Sn99 9%, Sn104 5% |

But the nominal charges don't describe this state. The highest filled orbital is led by Cr85, where an electron's potential energy has changed by +1.5 eV, so that ion has been reduced.

Some of these orbitals are only partly filled, so a further distortion or another spin state could lower the energy.

VASP's potentials at the atoms were these, in eV.

```
       1 -96.9819       2 -97.2127       3 -97.3552       4 -97.2635       5 -97.1877
       6 -96.5911       7 -97.3297       8 -97.1515       9 -97.3796      10 -97.2527
      11 -97.1492      12 -97.1597      13 -97.3166      14 -97.3187      15 -97.2721
      16 -96.8204      17 -97.3825      18 -97.3479      19 -97.2928      20 -97.2526
      21 -97.2753      22 -97.3758      23 -97.0123      24 -97.3693      25 -97.3365
      26 -97.1828      27 -96.3647      28 -97.1474      29 -97.2803      30 -97.2130
      31 -97.1194      32 -97.1043      33 -97.3509      34 -97.2724      35 -97.4518
      36 -97.3594      37 -97.2292      38 -96.9431      39 -97.2837      40 -97.3118
      41 -97.3647      42 -97.3647      43 -97.2452      44 -97.3649      45 -97.2565
      46 -97.2719      47 -97.2026      48 -97.2652      49 -97.2869      50 -96.5513
      51 -97.1812      52 -97.2664      53 -97.2953      54 -97.3997      55 -97.2951
      56 -97.4333      57 -96.9682      58 -97.2092      59 -97.3485      60 -97.3226
      61 -97.3355      62 -97.2468      63 -97.3789      64 -97.2175      65 -97.2141
      66 -97.1453      67 -97.3617      68 -97.2179      69 -96.8720      70 -97.2916
      71 -97.2127      72 -97.1820      73 -97.3918      74 -97.3365      75 -96.8217
      76 -97.2043      77 -97.2979      78 -97.3776      79 -97.2708      80 -97.3506
      81 -96.6058      82-160.9123      83-160.9509      84-161.0182      85-159.4075
      86-160.9526      87-160.9811      88-160.7908      89-160.9774      90-160.9843
      91-161.0200      92-160.7760      93-161.0447      94-160.9492      95-160.8511
      96-160.9986      97-160.9159      98-111.8534      99-111.8708     100-111.7367
     101-111.7164     102-111.2142     103-111.7730     104-111.8186     105-111.7794
```

Cr85, 8.5 Å away, lies 1.6 V from the far atoms' median, and its moment has gone from 2.81 to 3.19 μB, so it holds a carrier. So the alignment leaves out Cl1, Cl16, Cl23, Cl38, Cr85 and Cl57.

The point-charge model gives +0.368 eV for the images. Beyond 6.60 Å the 62 remaining far atoms' potentials differ from the model's by −0.127 V, with a scatter of 0.073 V. So E_corr = 0.368 − (−1)(−0.127) = +0.241 eV.

E_defect − E_perfect = −1018.7200 − (−1015.3131) = −3.407 eV.

With the second sampling of k the same atoms gave this.

```
   1 F= -.10188731E+04 E0= -.10188675E+04  d E =-.112838E-01  mag=    49.0000
```

There the difference is −1018.8675 − (−1015.4622) = −3.405 eV. The error bar is √(0.002² + 0.073² + 0.006²), which is rounded to 0.08 eV.

Against the pure elements, with E_F = 0, E_f = −3.407 + (0.241) − (−5.949) + (−1)(−0.346) = 3.13 ± 0.08 eV. It becomes 3.13 − (0.02) = 3.11 eV when Cl-rich and 3.13 − (−0.90) = 4.03 eV when Cl-poor. The first start shown for this charge has a formation energy lower by 1.146 eV, and that one counts.

##### Its transition levels

Its lowest states cross where E_F = (1.98 − (0.93))/1 = 1.06 eV, from 0 to −1.

### Self-trapping

A carrier can trap itself in the perfect crystal, if the ions' relaxation pays for its confinement. To test that, it's added to the perfect supercell and started on one ion of the kind that makes up its band's edge, which needn't be the best site.

#### An added hole

VASP printed this energy after each step of the relaxation, in eV, and then these last iterations.

```
   1 F= -.10144805E+04 E0= -.10144757E+04  d E =-.957071E-02  mag=    46.9998
   1 F= -.10148955E+04 E0= -.10148866E+04  d E =-.101490E+04  mag=    47.0000
   2 F= -.10149145E+04 E0= -.10149065E+04  d E =-.101491E+04  mag=    47.0000
   3 F= -.10149171E+04 E0= -.10149092E+04  d E =-.101492E+04  mag=    47.0000
   4 F= -.10149179E+04 E0= -.10149101E+04  d E =-.101492E+04  mag=    47.0000
   1 F= -.10149179E+04 E0= -.10149102E+04  d E =-.153984E-01  mag=    47.0000

       N       E                     dE             d eps       ncg     rms          rms(c)
...
DAV:   6    -0.101491942280E+04    0.99704E-03   -0.14534E-02  3120   0.316E-01    0.539E-01
DAV:   7    -0.101491889350E+04    0.52931E-03   -0.70667E-03  3112   0.179E-01    0.341E-01
DAV:   8    -0.101491868671E+04    0.20679E-03   -0.23978E-03  2160   0.105E-01    0.189E-01
DAV:   9    -0.101491825522E+04    0.43149E-03   -0.41044E-04  1248   0.849E-02    0.116E-01
DAV:  10    -0.101491788729E+04    0.36792E-03   -0.44400E-04  1200   0.987E-02    0.609E-02
DAV:  11    -0.101491792215E+04   -0.34853E-04   -0.45262E-04  1264   0.789E-02
   1 F= -.10149179E+04 E0= -.10149102E+04  d E =-.153984E-01  mag=    47.0000

  free  energy   TOTEN  =     -1014.91792215 eV
  energy  without entropy=    -1014.90252377  energy(sigma->0) =    -1014.91022296
```

It started from the perfect crystal's positions, with the bonds round one or two ions bent to hold the extra charge, slightly shaken. In 6 steps F fell by 0.44 eV, E0 ended at −1014.9102 eV, and the largest force ended at 0.051 eV/Å. The cell's moment is 47.00 μB, against 48.00 without the defect. The relaxation and the second sampling of k took 32 min of wall time on 16 CPU cores.

Its atoms are Cl 1 to 80, Cr 81 to 96 and Sn 97 to 104. None ended more than 0.02 Å from its place in the perfect crystal.

VASP's levels round the last filled one were these, in eV.

```
 spin component 1
 k-point     1 :       0.2300   -0.1050   -0.2500
  band No.  band energies     occupation
    466      -0.4928      0.99641
    467      -0.4857      0.98540
    468      -0.4775      0.94567
    469      -0.4754      0.92720
    470      -0.4729      0.89930
    471      -0.4696      0.85181
    472      -0.4510      0.39422
    473       2.7404      0.00000
    474       2.7458      0.00000
    475       2.7498      0.00000
    476       2.7530      0.00000
    477       2.7594      0.00000
 spin component 2
 k-point     1 :       0.2300   -0.1050   -0.2500
  band No.  band energies     occupation
    419      -0.7507      1.00000
    420      -0.7490      1.00000
    421      -0.7376      1.00000
    422      -0.7337      1.00000
    423      -0.7234      1.00000
    424      -0.7160      1.00000
    425       3.5376      0.00000
    426       3.6475      0.00000
    427       3.6743      0.00000
    428       3.6783      0.00000
    429       3.6931      0.00000
    430       3.7039      0.00000
```

The mean potential at the atoms differs from the perfect cell's so that +0.058 eV is added to each, and the perfect cell's highest filled level, −0.348 eV, is taken away. The shares are from VASP's projections on the atoms.

| Spin | Band | Level (eV) | Filling | Atoms spanned | Largest shares |
|---|---|---|---|---|---|
| up | 471 | −0.06 | 0.85 | 47.9 | Cl13 4%, Cl53 4%, Cl15 4% |
| up | 472 | −0.05 | 0.39 | 49.3 | Cl34 3%, Cl74 3%, Cr96 3% |
| down | 424 | −0.31 | 1.00 | 50.2 | Cl46 5%, Cl6 4%, Cl31 4% |
| down | 425 | 3.94 | 0.00 | 37.6 | Sn98 5%, Sn100 5%, Sn97 5% |

The orbital that holds the hole, or part of it, spans 49.3 atoms and lies near the valence band's edge, so the hole has gone to the band. It didn't trap itself from this one start, though another start might find a trapped state.

#### An added electron

VASP printed this energy after each step of the relaxation, in eV, and then these last iterations.

```
   1 F= -.10123907E+04 E0= -.10123891E+04  d E =-.327745E-02  mag=    48.9999
   1 F= -.10125336E+04 E0= -.10125328E+04  d E =-.101253E+04  mag=    49.0000
   2 F= -.10125582E+04 E0= -.10125582E+04  d E =-.101256E+04  mag=    49.0000
   3 F= -.10125646E+04 E0= -.10125646E+04  d E =-.101256E+04  mag=    49.0000
   4 F= -.10125657E+04 E0= -.10125657E+04  d E =-.101257E+04  mag=    49.0000
   1 F= -.10125678E+04 E0= -.10125678E+04  d E =-.602534E-14  mag=    49.0000
   1 F= -.10124969E+04 E0= -.10124969E+04  d E =-.389554E-07  mag=    49.0001
   1 F= -.10125686E+04 E0= -.10125686E+04  d E =-.441578E-12  mag=    49.0000
   1 F= -.10125715E+04 E0= -.10125715E+04  d E =-.592040E-12  mag=    49.0000
   1 F= -.10124625E+04 E0= -.10124625E+04  d E =-.234959E-13  mag=    49.0001
   1 F= -.10125675E+04 E0= -.10125675E+04  d E =-.604566E-12  mag=    48.9991
   1 F= -.10125708E+04 E0= -.10125708E+04  d E =-.420970E-16  mag=    49.0000
   1 F= -.10125669E+04 E0= -.10125669E+04  d E =-.914849E-22  mag=    49.0000

       N       E                     dE             d eps       ncg     rms          rms(c)
...
DAV:  12    -0.101256762309E+04    0.28631E-04   -0.46522E-03  2640   0.141E-01    0.618E-01
DAV:  13    -0.101256631424E+04    0.13088E-02   -0.23886E-02  2888   0.432E-01    0.294E-01
DAV:  14    -0.101256687744E+04   -0.56320E-03   -0.10600E-02  2680   0.164E-01    0.193E-01
DAV:  15    -0.101256682624E+04    0.51206E-04   -0.22829E-03  1792   0.114E-01    0.141E-01
DAV:  16    -0.101256676121E+04    0.65032E-04   -0.27921E-03  2136   0.112E-01    0.923E-02
DAV:  17    -0.101256686203E+04   -0.10082E-03   -0.18134E-03  1944   0.729E-02
   1 F= -.10125669E+04 E0= -.10125669E+04  d E =-.914849E-22  mag=    49.0000

  free  energy   TOTEN  =     -1012.56686203 eV
  energy  without entropy=    -1012.56686203  energy(sigma->0) =    -1012.56686203
```

It started from the perfect crystal's positions, with the bonds round one or two ions bent to hold the extra charge, slightly shaken. In 13 steps F fell by 0.18 eV, E0 ended at −1012.5669 eV, and the largest force ended at 0.125 eV/Å. The cell's moment is 49.00 μB, against 48.00 without the defect. The relaxation and the second sampling of k took 107 min of wall time on 16 CPU cores.

Its atoms are Cl 1 to 80, Cr 81 to 96 and Sn 97 to 104. These are the relaxed atoms nearest to the carrier, which is placed at the centre of the change in the moments, and any others that moved far, with the moments that VASP found in their spheres.

| Atom | From the carrier (Å) | Offset x, y, z (Å) | Moved (Å) | Moment (μB) |
|---|---|---|---|---|
| Cr81 | 0.00 | 0.00 0.00 0.00 | 0.07 | 3.48 |
| Cl2 | 2.37 | 1.07 −1.74 1.22 | 0.06 | −0.03 |
| Cl13 | 2.37 | −1.02 1.68 −1.33 | 0.09 | −0.03 |
| Cl4 | 2.44 | −1.20 −1.77 −1.19 | 0.11 | −0.02 |
| Cl14 | 2.45 | 1.01 1.67 1.48 | 0.09 | −0.02 |
| Cl39 | 2.59 | 1.95 0.17 −1.69 | 0.29 | 0.01 |
| Cl40 | 2.64 | −1.98 0.13 1.74 | 0.22 | 0.01 |
| Cr87 | 3.38 | −0.07 −3.38 0.02 | 0.02 | 2.81 |
| Cr86 | 3.43 | 0.74 1.73 −2.87 | 0.09 | 2.81 |
| Cr82 | 3.48 | −0.82 1.70 2.93 | 0.06 | 2.81 |
| Cl38 | 4.16 | 1.71 −3.47 −1.52 | 0.01 | −0.03 |
| Cl60 | 4.23 | −0.38 0.13 −4.21 | 0.05 | −0.03 |
| Cl37 | 4.24 | −1.83 −3.48 1.60 | 0.01 | −0.03 |
| Cl63 | 4.28 | 1.84 3.47 −1.69 | 0.07 | −0.03 |

VASP's levels round the last filled one were these, in eV.

```
 spin component 1
 k-point     1 :       0.2300   -0.1050   -0.2500
  band No.  band energies     occupation
    468       0.0316      1.00000
    469       0.1262      1.00000
    470       0.6330      1.00000
    471       1.0260      1.00000
    472       1.3321      1.00000
    473       2.5977      1.00000
    474       2.8707      0.00000
    475       2.8986      0.00000
    476       2.9065      0.00000
    477       2.9208      0.00000
    478       2.9373      0.00000
    479       2.9494      0.00000
 spin component 2
 k-point     1 :       0.2300   -0.1050   -0.2500
  band No.  band energies     occupation
    419      -0.4376      1.00000
    420      -0.4195      1.00000
    421      -0.3275      1.00000
    422      -0.2137      1.00000
    423      -0.1904      1.00000
    424      -0.1007      1.00000
    425       3.3290      0.00000
    426       3.4381      0.00000
    427       3.4897      0.00000
    428       3.5098      0.00000
    429       3.5403      0.00000
    430       3.5658      0.00000
```

The mean potential at the atoms differs from the perfect cell's so that −0.075 eV is added to each, and the perfect cell's highest filled level, −0.348 eV, is taken away. The shares are from VASP's projections on the atoms.

| Spin | Band | Level (eV) | Filling | Atoms spanned | Largest shares |
|---|---|---|---|---|---|
| up | 468 | 0.31 | 1.00 | 5.3 | Cl39 38%, Cr86 14%, Cl4 14% |
| up | 469 | 0.40 | 1.00 | 3.8 | Cl40 47%, Cr82 15%, Cl2 10% |
| up | 470 | 0.91 | 1.00 | 1.8 | Cr81 73%, Cl13 11%, Cl14 7% |
| up | 471 | 1.30 | 1.00 | 1.5 | Cr81 82%, Cl2 8%, Cl40 4% |
| up | 472 | 1.61 | 1.00 | 1.4 | Cr81 86%, Cl4 6%, Cl39 4% |
| up | 473 | 2.87 | 1.00 | 1.8 | Cr81 73%, Cl40 8%, Cl39 8% |
| up | 474 | 3.14 | 0.00 | 2.6 | Cr90 61%, Cr84 6%, Cl54 6% |
| down | 424 | 0.17 | 1.00 | 2.3 | Cl40 65%, Cl19 7%, Cl2 6% |
| down | 425 | 3.60 | 0.00 | 26.4 | Sn97 10%, Sn104 7%, Sn103 6% |

VASP's potentials at the atoms were these, in eV.

```
       1 -97.3363       2 -96.7256       3 -97.3406       4 -96.5782       5 -97.3868
       6 -97.2499       7 -97.4606       8 -97.2675       9 -97.4520      10 -97.3527
      11 -97.3149      12 -97.3354      13 -96.6613      14 -96.5380      15 -97.1915
      16 -97.2430      17 -97.3066      18 -97.3047      19 -97.1363      20 -97.3248
      21 -97.1315      22 -97.3161      23 -97.3576      24 -97.2929      25 -97.4196
      26 -97.3165      27 -97.3694      28 -97.2624      29 -97.4390      30 -97.3396
      31 -97.2919      32 -97.2273      33 -97.1258      34 -97.3319      35 -97.3811
      36 -97.3163      37 -97.2004      38 -97.2185      39 -96.2276      40 -96.1089
      41 -97.1081      42 -97.3931      43 -97.0446      44 -97.3878      45 -97.4639
      46 -97.3793      47 -97.3706      48 -97.3274      49 -97.4263      50 -97.1986
      51 -97.4342      52 -97.3477      53 -97.4020      54 -97.4608      55 -97.3017
      56 -97.3794      57 -97.2900      58 -97.2737      59 -97.3442      60 -97.1686
      61 -97.3592      62 -97.2827      63 -97.1740      64 -97.3112      65 -97.3510
      66 -97.2209      67 -97.4799      68 -97.3581      69 -97.2932      70 -97.4044
      71 -97.3462      72 -97.3408      73 -97.4162      74 -97.1118      75 -97.3603
      76 -97.2775      77 -97.2963      78 -97.3229      79 -97.3901      80 -97.4121
      81-157.5641      82-160.5455      83-160.9360      84-160.9692      85-160.8861
      86-160.5776      87-160.6765      88-160.9492      89-161.0518      90-161.0621
      91-160.9151      92-160.9450      93-160.9134      94-161.0067      95-160.9844
      96-160.8767      97-111.9681      98-111.9452      99-111.8527     100-111.8449
     101-111.8479     102-111.8986     103-111.9435     104-111.9587
```

The point-charge model gives +0.368 eV for the images. Beyond 6.60 Å the 60 far atoms' potentials differ from the model's by −0.043 V, with a scatter of 0.064 V. So E_corr = 0.368 − (−1)(−0.043) = +0.326 eV.

E_defect − E_perfect = −1012.5669 − (−1015.3131) = 2.746 eV.

With the second sampling of k the same atoms gave this.

```
   1 F= -.10127152E+04 E0= -.10127152E+04  d E =-.303875E-15  mag=    49.0001
```

There the difference is −1012.7152 − (−1015.4622) = 2.747 eV. The error bar is √(0.001² + 0.064² + 0.011²), which is rounded to 0.07 eV.

Against a free electron at the band's edge its energy is 2.746 + 0.326 + (−1)(2.851) = +0.22 ± 0.07 eV. A negative value means that it traps itself.

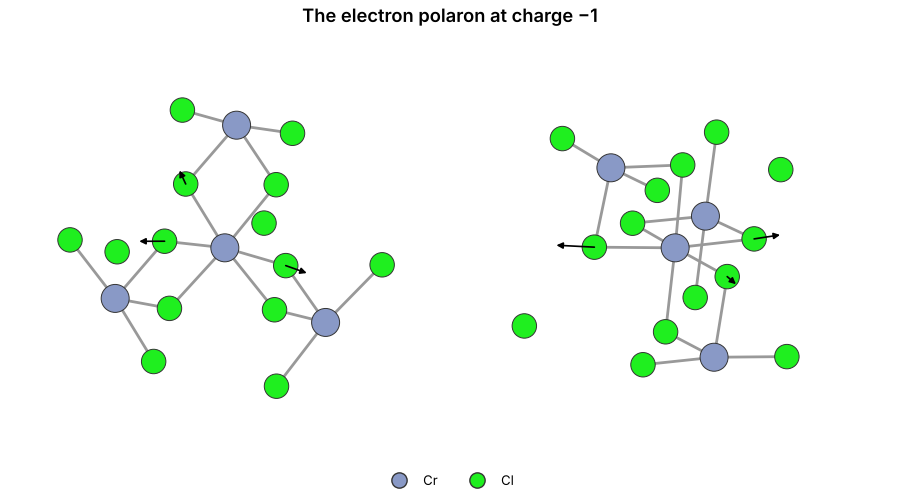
The relaxed atoms within 4.8 Å of the electron polaron at charge −1, in two views. An arrow starts at an atom's new place and shows the move that brought it there, 4 times enlarged, where that is over 0.1 Å.

### All the formation energies

| Defect | Charge | Cl-rich (eV) | Cl-poor (eV) | Error bar (eV) |
|---|---|---|---|---|
| Cr vacancy | 0 | 3.14 | 5.89 | 0.01 |
| Cr vacancy | −1 | 3.81 | 6.56 | 0.06 |
| Cr vacancy | −2 | 5.90 | 8.65 | 0.32 |
| Cr vacancy | −3 | 9.16 | 11.91 | 0.72 |
| Cr interstitial | +3 | 3.19 | 0.45 | 1.07 |
| Cr interstitial | +2 | 3.06 | 0.31 | 0.20 |
| Cr interstitial | +1 | 4.21 | 1.47 | 0.05 |
| Cr-on-Sn antisite | 0 | 1.22 | 2.14 | 0.01 |
| Cr-on-Sn antisite | −1 | 3.66 | 4.57 | 0.08 |
| Sn vacancy | −1 | 4.51 | 8.18 | 0.17 |
| Sn vacancy | −2 | 5.20 | 8.86 | 0.59 |
| Sn vacancy | −4 | 13.10 | 16.76 | 1.65 |
| Sn interstitial | +2 | 2.57 | −1.09 | 0.17 |
| Sn-on-Cr antisite | +1 | −0.33 | −1.24 | 0.06 |
| Sn-on-Cr antisite | −1 | 4.59 | 3.67 | 0.06 |
| Cl vacancy | +1 | 1.43 | 0.51 | 0.08 |
| Cl vacancy | 0 | 2.69 | 1.77 | 0.01 |
| Cl vacancy | −1 | 5.26 | 4.34 | 0.10 |
| Cl interstitial | +1 | 1.24 | 2.16 | 0.08 |
| Cl interstitial | 0 | 0.91 | 1.83 | 0.01 |
| Cl interstitial | −1 | 1.97 | 2.88 | 0.07 |

These are for a Fermi level at the valence band's top, and each grows by its charge times the Fermi level.

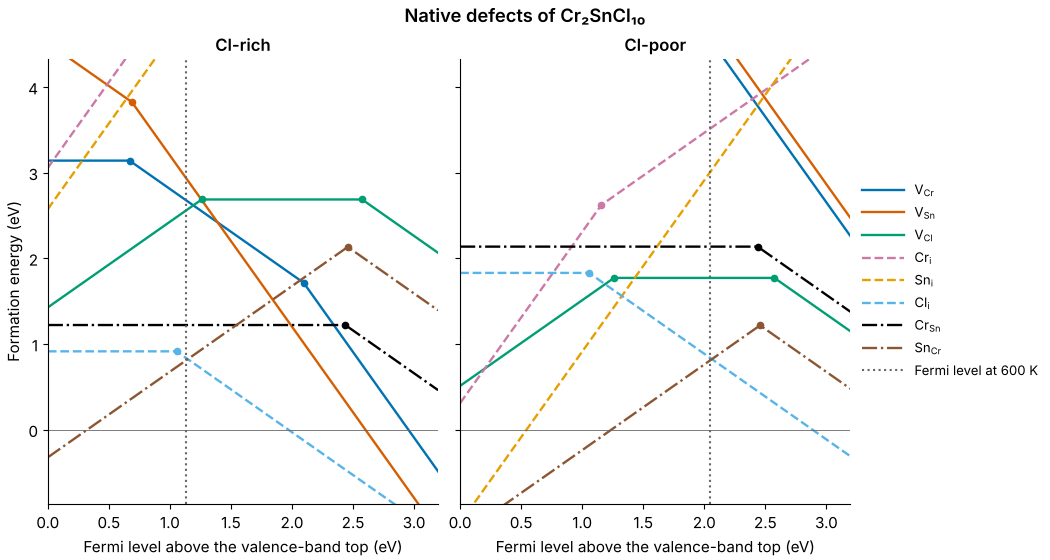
Each defect's formation energy against the Fermi level, in the lowest of the charge states that gave an energy, under Cl-rich and Cl-poor conditions. A line's slope is the charge, and a dot is a transition level. Vacancies (V) are solid, interstitials (i) dashed and antisites dash-dotted. The dotted line is the Fermi level at which the undoped crystal is neutral at 600 K. Lines above 4.3 eV or below −0.9 eV are cut off.

| Defect | Transition levels (eV above the valence band's top) |
|---|---|
| Cr vacancy | (0/−1) at 0.67 ± 0.06; (−1/−2) at 2.10 ± 0.33 |
| Cr interstitial | (+2/+1) at 1.16 ± 0.21 |
| Cr-on-Sn antisite | (0/−1) at 2.44 ± 0.08 |
| Sn vacancy | (−1/−2) at 0.69 ± 0.61 (no energy for charge −3) |
| Sn interstitial | +2 throughout, of the charges tried |
| Sn-on-Cr antisite | (+1/−1) at 2.46 ± 0.04 (no energy for charge 0) |
| Cl vacancy | (+1/0) at 1.26 ± 0.08; (0/−1) at 2.57 ± 0.10 |
| Cl interstitial | (0/−1) at 1.06 ± 0.07 |

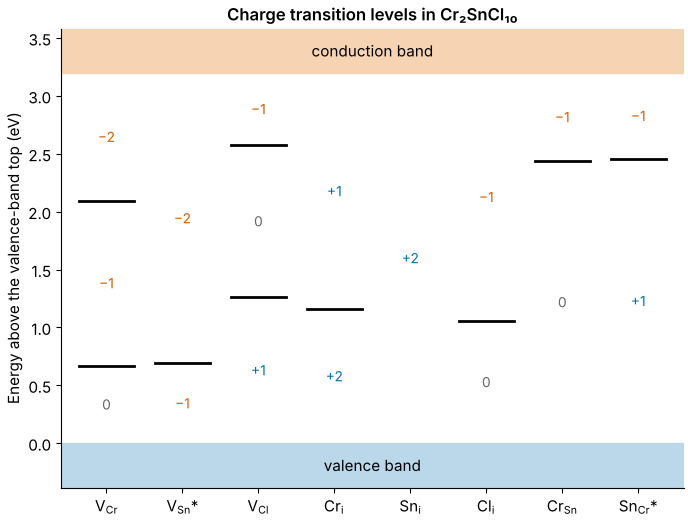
Each defect's transition levels in the gap, as black bars, with the charge that it takes for a Fermi level between them. Only some charges were tried, so a level can be missing, most of all for a dear defect. A defect without a bar keeps one of those charges across the gap, and a range too narrow for a label has none. A star marks one for which some charge gave no energy, so that its levels may be incomplete or misplaced.

### Disorder that keeps the composition

A set of defects that changes neither the composition nor the charge has an energy that depends on no chemical potential or band edge. Its members are far apart, and take the cheapest of their calculated charges that cancel, one for each kind. Where a charge gave no energy, that can force unlikely ones, and the sum is only an upper bound. In its error bar their changes with k add with their signs.

| Set | Defects | Their E_f against the pure elements (eV) | Sum (eV) | For each defect (eV) |
|---|---|---|---|---|
| Cr–Sn exchange | Cr-on-Sn antisite at −1, Sn-on-Cr antisite at +1 | (1.40) + (1.93) | 3.33 ± 0.11 | 1.67 |
| Cl Frenkel pair | Cl vacancy at +1, Cl interstitial at −1 | (1.41) + (1.98) | 3.39 ± 0.11 | 1.70 |
| Schottky set | 10 × Cl vacancy at +1, 2 × Cr vacancy at −3, Sn vacancy at −4 | 10 × (1.41) + 2 × (16.43) + (18.11), with 13 atoms returned to the crystal at −1.492 each | 45.68 ± 2.32 | 3.51 |
| Sn Frenkel pair | Sn vacancy at −2, Sn interstitial at +2 | (10.21) + (−2.43) | 7.77 ± 0.62 | 3.89 |
| Cr Frenkel pair | Cr vacancy at −1, Cr interstitial at +1 | (11.08) + (−3.05) | 8.02 ± 0.08 | 4.01 |

### A larger supercell

The error bars leave out the supercell's size, so the leading defects were relaxed again in 156 atoms, a cell with edges of 15.70, 15.71 and 19.61 Å. Only the directions in which it grew are tested. Each started from the smaller cell's displacements, with the k-point (0.230, −0.230, −0.250).

The perfect supercell's last run took 79 min of wall time on 16 CPU cores. VASP's last iterations for it, and its energy in eV, were these.

```
       N       E                     dE             d eps       ncg     rms          rms(c)
...
DAV:   4    -0.152304011262E+04    0.20705E-01   -0.14437E-01  3888   0.796E-01    0.366E-01
DAV:   5    -0.152304223173E+04   -0.21191E-02   -0.33949E-02  3800   0.369E-01    0.547E-01
DAV:   6    -0.152304199716E+04    0.23457E-03   -0.50157E-03  3824   0.185E-01    0.287E-01
DAV:   7    -0.152304083767E+04    0.11595E-02   -0.15325E-03  2528   0.106E-01    0.205E-01
DAV:   8    -0.152304006802E+04    0.76965E-03   -0.23973E-03  3048   0.107E-01    0.791E-02
DAV:   9    -0.152303997760E+04    0.90417E-04   -0.83719E-04  1936   0.707E-02
   1 F= -.15230400E+04 E0= -.15230400E+04  d E =-.681576E-71  mag=    72.0000

  free  energy   TOTEN  =     -1523.03997760 eV
  energy  without entropy=    -1523.03997760  energy(sigma->0) =    -1523.03997760
```

It printed this electrostatic potential at each atom, as an electron's energy in eV. Its atoms are Cl 1 to 120, Cr 121 to 144 and Sn 145 to 156.

```
       1 -97.3298       2 -97.3318       3 -97.3227       4 -97.3343       5 -97.3028
       6 -97.1984       7 -97.2944       8 -97.1733       9 -97.3016      10 -97.1752
      11 -97.2543      12 -97.1935      13 -97.3354      14 -97.3783      15 -97.3301
      16 -97.3738      17 -97.3425      18 -97.3079      19 -97.3369      20 -97.3162
      21 -97.3224      22 -97.3285      23 -97.3283      24 -97.3368      25 -97.2462
      26 -97.1792      27 -97.3087      28 -97.2004      29 -97.2488      30 -97.2455
      31 -97.1976      32 -97.1824      33 -97.3947      34 -97.3275      35 -97.3836
      36 -97.3270      37 -97.3208      38 -97.3333      39 -97.3152      40 -97.3301
      41 -97.3308      42 -97.3396      43 -97.3307      44 -97.3376      45 -97.3051
      46 -97.1988      47 -97.3039      48 -97.1721      49 -97.2958      50 -97.1873
      51 -97.2444      52 -97.2053      53 -97.3294      54 -97.3935      55 -97.3316
      56 -97.3920      57 -97.3316      58 -97.3242      59 -97.3349      60 -97.3162
      61 -97.3213      62 -97.3367      63 -97.3340      64 -97.3323      65 -97.2540
      66 -97.1734      67 -97.3004      68 -97.2054      69 -97.2616      70 -97.2490
      71 -97.1995      72 -97.1800      73 -97.3875      74 -97.3184      75 -97.4042
      76 -97.3196      77 -97.3319      78 -97.3310      79 -97.3269      80 -97.3248
      81 -97.3195      82 -97.3455      83 -97.3270      84 -97.3350      85 -97.2995
      86 -97.2097      87 -97.3052      88 -97.1823      89 -97.3022      90 -97.1792
      91 -97.2538      92 -97.2005      93 -97.3329      94 -97.3890      95 -97.3373
      96 -97.3863      97 -97.3391      98 -97.3246      99 -97.3388     100 -97.3205
     101 -97.3314     102 -97.3371     103 -97.3172     104 -97.3431     105 -97.2468
     106 -97.1791     107 -97.3026     108 -97.2012     109 -97.2462     110 -97.2548
     111 -97.2046     112 -97.1760     113 -97.4025     114 -97.3249     115 -97.3944
     116 -97.3278     117 -97.3212     118 -97.3246     119 -97.3310     120 -97.3397
     121-160.9807     122-161.0184     123-160.9800     124-161.0179     125-160.9866
     126-160.9795     127-160.9777     128-160.9832     129-160.9839     130-161.0168
     131-160.9824     132-161.0222     133-160.9799     134-160.9879     135-160.9796
     136-160.9893     137-160.9809     138-161.0228     139-160.9826     140-161.0155
     141-160.9789     142-160.9815     143-160.9862     144-160.9788     145-111.7795
     146-111.7839     147-111.7812     148-111.7878     149-111.7943     150-111.7768
     151-111.7817     152-111.7844     153-111.7864     154-111.7807     155-111.7837
     156-111.7810
```

#### The Sn-on-Cr antisite at +1

VASP's energies, step by step, were these.

```
   1 F= -.15335024E+04 E0= -.15335024E+04  d E =-.106836E-31  mag=    69.0015
   1 F= -.15335284E+04 E0= -.15335284E+04  d E =-.153353E+04  mag=    69.0000
   2 F= -.15335653E+04 E0= -.15335653E+04  d E =-.153357E+04  mag=    69.0000
   3 F= -.15335648E+04 E0= -.15335648E+04  d E =-.153356E+04  mag=    69.0000
   4 F= -.15335663E+04 E0= -.15335663E+04  d E =-.153357E+04  mag=    69.0000
   5 F= -.15335650E+04 E0= -.15335650E+04  d E =-.153357E+04  mag=    69.0000
   6 F= -.15335674E+04 E0= -.15335674E+04  d E =-.153357E+04  mag=    69.0000
   1 F= -.15335687E+04 E0= -.15335687E+04  d E =-.406361E-31  mag=    69.0000

  free  energy   TOTEN  =     -1533.56867380 eV
  energy  without entropy=    -1533.56867380  energy(sigma->0) =    -1533.56867380
```

Its potentials at the atoms were these. Its atoms are Cl 1 to 120, Cr 121 to 143 and Sn 144 to 156.

```
       1 -97.3735       2 -97.3756       3 -98.2725       4 -97.1987       5 -97.1690
       6 -97.0664       7 -97.1522       8 -97.0309       9 -97.2130      10 -97.1514
      11 -97.1177      12 -97.0539      13 -97.1967      14 -97.3194      15 -97.5591
      16 -97.3145      17 -97.2289      18 -97.5771      19 -97.2370      20 -97.2978
      21 -97.2552      22 -97.3165      23 -97.3865      24 -97.2207      25 -97.1898
      26 -97.0586      27 -97.1820      28 -97.0603      29 -97.2026      30 -97.1300
      31 -97.0887      32 -97.0682      33 -97.2905      34 -97.2121      35 -97.4160
      36 -97.2049      37 -97.1929      38 -97.4068      39 -97.3548      40 -97.1962
      41 -97.2145      42 -97.5415      43 -97.2672      44 -97.3873      45 -97.1665
      46 -97.1911      47 -97.1821      48 -97.0482      49 -97.1684      50 -97.0537
      51 -97.1125      52 -97.0608      53 -97.3716      54 -98.2857      55 -97.3522
      56 -97.4572      57 -97.3580      58 -97.3797      59 -98.2820      60 -97.2121
      61 -97.2193      62 -97.6130      63 -97.2169      64 -97.3197      65 -97.1049
      66 -97.0933      67 -97.2504      68 -97.0625      69 -97.1140      70 -97.1060
      71 -97.0631      72 -97.0613      73 -97.3072      74 -97.5583      75 -97.4629
      76 -97.5509      77 -97.6023      78 -97.3094      79 -97.5759      80 -97.2791
      81 -97.3713      82 -97.2090      83 -97.2094      84 -97.5844      85 -97.2581
      86 -97.0583      87 -97.2015      88 -97.1106      89 -97.1674      90 -97.0736
      91 -97.2143      92 -97.1130      93 -97.5303      94 -97.2616      95 -97.2090
      96 -97.3663      97 -97.3967      98 -97.1994      99 -97.2401     100 -97.5898
     101 -98.2597     102 -97.2280     103 -97.3558     104 -97.5737     105 -97.1028
     106 -97.0414     107 -97.1475     108 -97.1872     109 -97.1300     110 -97.1566
     111 -97.0775     112 -97.1529     113 -98.2985     114 -97.3197     115 -97.2927
     116 -97.3575     117 -97.3530     118 -97.2521     119 -97.1890     120 -98.2699
     121-160.9797     122-160.9311     123-161.0496     124-161.0712     125-160.9013
     126-161.0764     127-160.8639     128-161.3957     129-161.3684     130-161.0860
     131-160.9343     132-160.9012     133-161.0533     134-161.0831     135-160.9865
     136-160.8416     137-160.9156     138-160.8657     139-161.0160     140-161.3960
     141-160.8525     142-161.0451     143-160.8544     144-111.7360     145-111.7015
     146-111.6771     147-111.6478     148-112.7420     149-111.6382     150-111.6320
     151-111.6361     152-111.6497     153-111.6617     154-111.6429     155-111.6588
     156-111.7402
```

The difference from the perfect cell is −1533.5687 − (−1523.0400) = −10.529 eV, and E_corr = 0.318 − (+1)(0.011) = +0.306 eV. So the formation energy changes by (−10.222) − (−10.207) = −0.01 eV. The relaxation took 97 min of wall time on 16 CPU cores.

#### The Cl interstitial at −1

VASP's energies, step by step, were these.

```
   1 F= -.15273578E+04 E0= -.15273578E+04  d E =-.176971E-20  mag=    71.9949
   1 F= -.15275359E+04 E0= -.15275359E+04  d E =-.152754E+04  mag=    71.9996
   2 F= -.15276011E+04 E0= -.15276011E+04  d E =-.152760E+04  mag=    72.0001
   3 F= -.15276146E+04 E0= -.15276146E+04  d E =-.152761E+04  mag=    71.9999
   4 F= -.15276244E+04 E0= -.15276244E+04  d E =-.152762E+04  mag=    72.0000
   5 F= -.15276305E+04 E0= -.15276305E+04  d E =-.152763E+04  mag=    72.0002
   6 F= -.15276295E+04 E0= -.15276295E+04  d E =-.152763E+04  mag=    72.0000
   7 F= -.15276323E+04 E0= -.15276323E+04  d E =-.152763E+04  mag=    72.0001
   8 F= -.15276339E+04 E0= -.15276339E+04  d E =-.152763E+04  mag=    72.0000
   9 F= -.15276363E+04 E0= -.15276363E+04  d E =-.152764E+04  mag=    72.0000
  10 F= -.15276355E+04 E0= -.15276355E+04  d E =-.152764E+04  mag=    71.9999
  11 F= -.15276381E+04 E0= -.15276381E+04  d E =-.152764E+04  mag=    71.9999
  12 F= -.15276384E+04 E0= -.15276384E+04  d E =-.152764E+04  mag=    72.0002
  13 F= -.15276401E+04 E0= -.15276401E+04  d E =-.152764E+04  mag=    72.0000
   1 F= -.15276428E+04 E0= -.15276428E+04  d E =-.326647E-15  mag=    72.0000

  free  energy   TOTEN  =     -1527.64275771 eV
  energy  without entropy=    -1527.64275771  energy(sigma->0) =    -1527.64275771
```

Its potentials at the atoms were these. Its atoms are Cl 1 to 121, Cr 122 to 145 and Sn 146 to 157.

```
       1 -97.4060       2 -97.4115       3 -97.4168       4 -97.3744       5 -97.4079
       6 -97.2949       7 -97.2904       8 -97.1145       9 -97.4117      10 -97.1542
      11 -97.3501      12 -97.0699      13 -97.3461      14 -97.4181      15 -97.4082
      16 -97.4489      17 -97.3816      18 -97.3860      19 -97.3467      20 -97.3933
      21 -97.3542      22 -97.3271      23 -97.4067      24 -97.3962      25 -97.3684
      26 -97.0805      27 -97.3965      28 -97.3064      29 -97.1635      30 -97.3289
      31 -97.2761      32 -97.2893      33 -97.4342      34 -97.3114      35 -97.4585
      36 -97.3528      37 -97.3792      38 -97.4128      39 -97.4068      40 -97.3571
      41 -97.3182      42 -97.3875      43 -97.3207      44 -97.4060      45 -96.4985
      46 -97.1660      47 -97.1513      48 -97.1677      49 -97.1774      50 -96.4320
      51 -95.8897      52 -97.1235      53 -97.4059      54 -97.4708      55 -97.3004
      56 -97.4648      57 -97.3931      58 -97.3455      59 -97.4237      60 -97.2935
      61 -97.3301      62 -97.4152      63 -97.3385      64 -97.3369      65 -97.1517
      66 -97.2707      67 -97.2179      68 -96.4577      69 -96.3901      70 -97.2412
      71 -97.1763      72 -96.4124      73 -97.3059      74 -97.4273      75 -97.4593
      76 -97.3468      77 -97.3673      78 -97.3552      79 -97.4063      80 -97.3396
      81 -97.4127      82 -97.3541      83 -97.3573      84 -97.3930      85 -97.1264
      86 -96.4193      87 -97.3935      88 -97.2958      89 -97.2701      90 -97.2734
      91 -97.1349      92 -97.3178      93 -97.4062      94 -97.3383      95 -97.3808
      96 -97.4308      97 -97.3929      98 -97.3691      99 -97.3661     100 -97.4067
     101 -97.3921     102 -97.3911     103 -97.4120     104 -97.4130     105 -97.2235
     106 -97.1777     107 -95.9732     108 -97.1316     109 -97.3449     110 -97.1547
     111 -97.0195     112 -97.0964     113 -97.4745     114 -97.3943     115 -97.4288
     116 -97.3667     117 -97.3689     118 -97.3877     119 -97.3001     120 -97.4185
     121 -96.1340     122-161.0410     123-161.0124     124-161.0201     125-161.0876
     126-161.0377     127-161.0743     128-161.0311     129-161.0436     130-161.0402
     131-161.0952     132-161.0247     133-161.0316     134-160.9423     135-161.0583
     136-161.0487     137-161.0058     138-160.9738     139-161.0150     140-161.0222
     141-161.0929     142-161.0613     143-160.9598     144-161.0158     145-161.0123
     146-111.7403     147-111.9095     148-111.8757     149-111.8954     150-111.0309
     151-111.6892     152-111.7757     153-111.0443     154-111.8826     155-111.7494
     156-111.6709     157-111.6985
```

The difference from the perfect cell is −1527.6428 − (−1523.0400) = −4.603 eV, and E_corr = 0.318 − (−1)(−0.055) = +0.263 eV. So the formation energy changes by (−4.340) − (−4.312) = −0.03 eV. The relaxation took 150 min of wall time on 16 CPU cores.

The tables and diagrams keep the smaller cell's energies, so that all the defects are treated alike.

### Equilibrium

A charge state's concentration is its sites per cm³ times exp(−E_f/kT), held below the number of sites, which a defect's charges share, and the Fermi level is where all charges cancel. Different defects don't compete for a site. Only the chosen site and its equivalents are counted. The entropy of vibrations and of spins is left out, as are clusters of defects. Free carriers follow Boltzmann's statistics in one parabolic valley, whose mass comes from the curvatures along x, y and z at the band's very edge. Those are taken from the calculation that relaxed the crystal with no Hubbard term. In a band this undercounts the states, and so the carriers, if there are several valleys, other bands near the edge, or a heavy direction between the axes. For holes the inverse masses along x, y and z are 0.031, 0.220 and 0.451, so the mass is (1² × 32.26 × 4.55 × 2.22)^(1/3) = 6.88, where the first factor is the edge's degeneracy. For electrons the inverse masses along x, y and z are −0.042, 0.126 and −0.115, so the mass is (1² × 23.81 × 7.94 × 8.70)^(1/3) = 11.80, where the first factor is the edge's degeneracy. With a net moment each edge is taken to have one spin, so a band offers (2πmkT/h²)^(3/2) states, which at 600 K is 6.4×10²⁰ cm⁻³ for holes and 1.4×10²¹ cm⁻³ for electrons. The temperatures are chosen to show the trend, and aren't a recipe for growth. The crystal may not survive the higher ones.

#### Cl-rich

|  | 450 K | 600 K | 750 K | 900 K | E_f at 600 K (eV) |
|---|---|---|---|---|---|
| Fermi level (eV) | 1.13 | 1.13 | 1.12 | 1.12 |  |
| Cl interstitial at −1 (cm⁻³) | 1.2×10¹² | 2.5×10¹⁴ | 5.9×10¹⁵ | 5.0×10¹⁶ | 0.84 |
| Sn-on-Cr antisite at +1 (cm⁻³) | 1.2×10¹² | 2.5×10¹⁴ | 5.9×10¹⁵ | 4.9×10¹⁶ | 0.80 |
| Cl interstitial at 0 (cm⁻³) | 1.7×10¹¹ | 6.0×10¹³ | 2.0×10¹⁵ | 2.1×10¹⁶ | 0.91 |
| Cr-on-Sn antisite at 0 (cm⁻³) | 6.0×10⁷ | 1.6×10¹¹ | 1.8×10¹³ | 4.1×10¹⁴ | 1.22 |
| Cl interstitial at +1 (cm⁻³) | under 1 | 3.5×10¹ | 3.6×10⁵ | 1.7×10⁸ | 2.37 |
| Cr-on-Sn antisite at −1 (cm⁻³) | under 1 | 1.6×10⁰ | 2.7×10⁴ | 1.7×10⁷ | 2.53 |
| Cl vacancy at +1 (cm⁻³) | under 1 | under 1 | 2.0×10⁴ | 1.5×10⁷ | 2.55 |
| Cl vacancy at 0 (cm⁻³) | under 1 | under 1 | 2.5×10³ | 2.5×10⁶ | 2.69 |
| Cr vacancy at −1 (cm⁻³) | under 1 | under 1 | 1.3×10³ | 1.2×10⁶ | 2.68 |
| Free holes (cm⁻³) | 8.5×10⁷ | 2.1×10¹¹ | 2.5×10¹³ | 6.3×10¹⁴ |  |
| Free electrons (cm⁻³) | under 1 | 6.1×10³ | 2.4×10⁷ | 6.2×10⁹ |  |
| Fermi level after cooling to 300 K (eV) | 1.11 | 1.09 | 1.08 | 1.08 |  |
| Free holes after cooling (cm⁻³) | 5.7×10¹ | 1.0×10² | 1.5×10² | 1.9×10² |  |
| Free electrons after cooling (cm⁻³) | under 1 | under 1 | under 1 | under 1 |  |

For example, the Cl interstitial at −1 has 2.8×10²¹ sites per cm³, and at 600 K it costs 0.840 eV, where kT is 0.0517 eV. That gives 2.5×10¹⁴ cm⁻³.

The neutrality was solved again 300 times, with each formation energy drawn independently from its error bar. The middle 68% of those put the Fermi level at 600 K at 1.09 to 1.17 eV and the Cl interstitial at −1 at 1.1×10¹⁴ to 6.7×10¹⁴ cm⁻³, and after cooling gave 1.2×10¹ to 6.9×10² free holes and under 1 free electrons per cm³.

#### Cl-poor

|  | 450 K | 600 K | 750 K | 900 K | E_f at 600 K (eV) |
|---|---|---|---|---|---|
| Fermi level (eV) | 2.05 | 2.04 | 2.04 | 2.03 |  |
| Sn-on-Cr antisite at +1 (cm⁻³) | 1.2×10¹² | 2.5×10¹⁴ | 5.9×10¹⁵ | 4.9×10¹⁶ | 0.80 |
| Cl interstitial at −1 (cm⁻³) | 1.2×10¹² | 2.5×10¹⁴ | 5.9×10¹⁵ | 4.9×10¹⁶ | 0.84 |
| Sn-on-Cr antisite at −1 (cm⁻³) | 9.0×10² | 2.9×10⁷ | 1.5×10¹⁰ | 9.3×10¹¹ | 1.63 |
| Cl vacancy at 0 (cm⁻³) | 4.1×10¹ | 3.7×10⁶ | 3.5×10⁹ | 3.4×10¹¹ | 1.77 |
| Cl interstitial at 0 (cm⁻³) | 9.2×10⁰ | 1.2×10⁶ | 1.4×10⁹ | 1.6×10¹¹ | 1.83 |
| Cr-on-Sn antisite at 0 (cm⁻³) | under 1 | 3.2×10³ | 1.2×10⁷ | 3.1×10⁹ | 2.14 |
| Cl vacancy at −1 (cm⁻³) | under 1 | 1.3×10² | 9.1×10⁵ | 3.2×10⁸ | 2.30 |
| Cr-on-Sn antisite at −1 (cm⁻³) | under 1 | 1.6×10⁰ | 2.7×10⁴ | 1.7×10⁷ | 2.53 |
| Cl vacancy at +1 (cm⁻³) | under 1 | under 1 | 2.0×10⁴ | 1.6×10⁷ | 2.55 |
| Free holes (cm⁻³) | under 1 | 4.3×10³ | 1.8×10⁷ | 4.7×10⁹ |  |
| Free electrons (cm⁻³) | 1.3×10⁸ | 3.0×10¹¹ | 3.4×10¹³ | 8.2×10¹⁴ |  |
| Fermi level after cooling to 300 K (eV) | 2.33 | 2.36 | 2.38 | 2.39 |  |
| Free holes after cooling (cm⁻³) | under 1 | under 1 | under 1 | under 1 |  |
| Free electrons after cooling (cm⁻³) | 1.3×10⁶ | 4.6×10⁶ | 9.9×10⁶ | 1.7×10⁷ |  |

For example, the Sn-on-Cr antisite at +1 has 1.4×10²¹ sites per cm³, and at 600 K it costs 0.804 eV, where kT is 0.0517 eV. That gives 2.5×10¹⁴ cm⁻³.

The neutrality was solved again 300 times, with each formation energy drawn independently from its error bar. The middle 68% of those put the Fermi level at 600 K at 2.00 to 2.09 eV and the Sn-on-Cr antisite at +1 at 1.1×10¹⁴ to 6.7×10¹⁴ cm⁻³, and after cooling gave under 1 free holes and 1.1×10⁶ to 3.3×10⁷ free electrons per cm³.

In cooling, each kind of defect keeps the number that it had when hot, and only its charge changes.

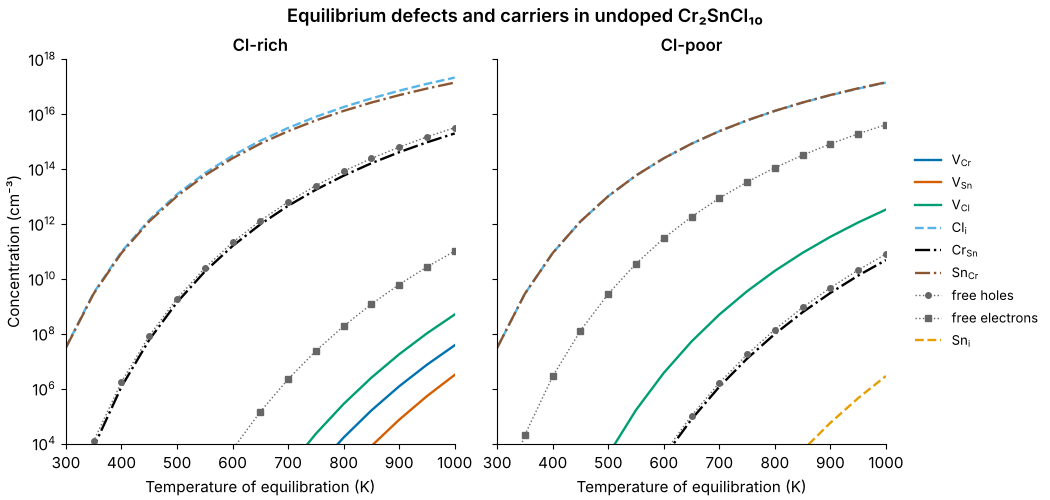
The concentrations of defects, summed over their charge states, and of carriers, if the crystal reaches equilibrium at each temperature. The formation energies and chemical potentials are those at 0 K. Two defects that compensate each other have nearly the same curve, so one can hide the other. What stays below the axis is left out.

### Limits on doping

Doping moves the Fermi level towards a band, which makes the defects of opposite sign cheaper, and it stops where one of them costs nothing. Each limit is taken at the point of the chemical potentials' region that favours it most, which a linear programme finds, and which can lie between corners. For p-type doping that is Δμ = −7.27 eV for Cr, −5.01 eV for Sn and 0.02 eV for Cl. For n-type doping that is Δμ = −4.52 eV for Cr, −1.35 eV for Sn and −0.90 eV for Cl. Even under the best conditions for p-type doping, the Sn-on-Cr antisite at +1 costs nothing once the Fermi level falls to 0.33 eV, which is 0.33 eV short of the valence band. Even under the best conditions for n-type doping, the Cl interstitial at −1 costs nothing once the Fermi level rises to 2.88 eV, which is 0.31 eV short of the conduction band. This says nothing of whether a suitable dopant exists.

### Limits

The supercell has 104 atoms. In 156 atoms the energy changed by −0.01 eV for the Sn-on-Cr antisite at +1 and −0.03 eV for the Cl interstitial at −1. Each kind was calculated on one site, from one start for each charge, except for the few that were started again, where the lowest corrected formation energy counts. Clusters and impurities are left out, so the commonest defect is only that among defects of single atoms. The diagrams, the sets and the equilibrium lack the Sn vacancy at −3 and Sn-on-Cr antisite at 0, for which no run reached a usable energy. In 4 of the states that count the energy had nearly stopped falling, but a force of over 0.1 eV/Å was left. The error bars cover the k-points, the charge correction and the unfinished relaxation, and leave out the cell's size, the functional and any lower minimum that no start found. The gap of 3.20 eV is that of r²SCAN+rVV10+U, against 4.11 eV in HSE06, and the free carriers and doping limits depend on it. Charges beyond those listed weren't tried. Semilocal DFT tends to bind holes on anions too weakly. The filling of the shells with U wasn't controlled, so part of an energy's change with k may be a change of filling. Spin–orbit coupling is left out. The balance between an ion's charges, and so the levels and chemical potentials, depends on U. The ions' moments start parallel. A Hubbard term is added, with U − J = 2.3 eV on the d shell of Cr (fitted so that the shell has HSE06's moment), in the crystal and in every phase that holds that element.

## Dopants and hydrogen in polymorph S2 of Cr₂SnCl₁₀

### The set-up

A dopant is useful if it takes a site as an ion of another charge, and leaves its spare electron or hole in a band. For each of the crystal's ions, the ion of one charge more or less that is nearest to it in tabulated radius, from a list of common dopants, was tried where one was near enough. Hydrogen, which gets into most crystals, was put between the sites.

The supercell of 104 atoms, the settings of VASP's r²SCAN+rVV10+U, the formation energy and the crystal's chemical potentials are those of the native point defects. There the perfect cell's energy was −1015.3131 eV, and the band edges gave E_v = −0.346 eV and a gap of 3.20 eV.

### The dopants' chemical potentials

Each dopant is as rich as it can be without forming its pure element, or one of a few of its binaries with the crystal's elements. Unlike the crystal's own competing phases, these keep their calculated energies. Its other compounds weren't calculated, and any that form first would raise its formation energy, so these values favour dissolving it. The transition levels don't depend on that. A substitute was tried ionised and neutral, and with one more carrier if the neutral one kept its first, since two carriers together can be cheaper than one.

VASP's last line for each pure dopant is this, with the cell that it's for.

```
Ti3     1 F= -.38150348E+02 E0= -.38145159E+02  d E =-.103782E-01
S32     1 F= -.25202777E+03 E0= -.25202777E+03  d E =-.457657E-12
Nb1     1 F= -.24538030E+02 E0= -.24533870E+02  d E =-.831998E-02
Sc2     1 F= -.22179520E+02 E0= -.22170399E+02  d E =-.182421E-01
Mg2     1 F= -.80571146E+01 E0= -.80553713E+01  d E =-.348669E-02
H2      1 F= -.67942095E+01 E0= -.67942095E+01  d E =-.125739E-33
```

So for each atom they have −12.7151 eV for Ti, −7.8759 eV for S, −24.5339 eV for Nb, −11.0852 eV for Sc, −4.0277 eV for Mg and −3.3971 eV for H.

For the binaries it printed these.

```
Ti4Cl16     1 F= -.17988937E+03 E0= -.17988937E+03  d E =-.130623E-40
Ti2Cl6      1 F= -.75273815E+02 E0= -.75273815E+02  d E =-.548338E-31
Cr4S6       1 F= -.11067749E+03 E0= -.11067749E+03  d E =-.897818E-17  mag=    12.0000
Cr5S8       1 F= -.14167830E+03 E0= -.14166950E+03  d E =-.175841E-01  mag=    14.0252
Cr3S4       1 F= -.78508627E+02 E0= -.78505843E+02  d E =-.556893E-02  mag=    10.0000
Sn1S2       1 F= -.41593465E+02 E0= -.41593465E+02  d E =-.174212E-18
Sn4S4       1 F= -.13285978E+03 E0= -.13285978E+03  d E =-.494650E-11
Nb2Cl10     1 F= -.12478643E+03 E0= -.12478643E+03  d E =-.112862E-52
Nb2Cl8      1 F= -.11066582E+03 E0= -.11066582E+03  d E =-.427926E-13
Cl6Sc2      1 F= -.76599341E+02 E0= -.76599341E+02  d E =-.304624E-22
Sc5Cl8      1 F= -.12887132E+03 E0= -.12886255E+03  d E =-.175405E-01
Sc2Cl2      1 F= -.40395996E+02 E0= -.40376271E+02  d E =-.394495E-01
Mg1Cl2      1 F= -.22166382E+02 E0= -.22166382E+02  d E =-.103048E-20
H2Cl2       1 F= -.20805412E+02 E0= -.20805412E+02  d E =-.170802E-24
```

A binary D_m X_n with a formation energy ΔH from the pure elements allows at most Δμ(D) = (ΔH − n Δμ(X))/m.

| Binary | ΔH (eV for its formula) | Most Δμ of the dopant, Cl-rich (eV) | Most Δμ of the dopant, Cl-poor (eV) |
|---|---|---|---|
| TiCl₄ | −8.46 | −8.52 | −4.86 |
| TiCl₃ | −7.08 | −7.12 | −4.37 |
| Cr₂S₃ | −8.01 | 2.17 | 0.34 |
| Cr₅S₈ | −19.42 | 2.11 | 0.40 |
| Cr₃S₄ | −11.46 | 2.59 | 0.53 |
| SnS₂ | −1.51 | 1.75 | −0.08 |
| SnS | −1.00 | 4.00 | 0.34 |
| NbCl₅ | −8.11 | −8.19 | −3.61 |
| NbCl₄ | −7.00 | −7.06 | −3.40 |
| ScCl₃ | −9.37 | −9.41 | −6.67 |
| Sc₅Cl₈ | −25.85 | −5.19 | −3.73 |
| ScCl | −3.15 | −3.17 | −2.25 |
| MgCl₂ | −6.24 | −6.27 | −4.44 |
| HCl | −1.06 | −1.07 | −0.16 |

The lowest limit counts, and the pure element's is 0.

| Dopant | Δμ, Cl-rich (eV) | Δμ, Cl-poor (eV) |
|---|---|---|
| Ti | −8.52, by TiCl₄ | −4.86, by TiCl₄ |
| S | 0.00, by S | −0.08, by SnS₂ |
| Nb | −8.19, by NbCl₅ | −3.61, by NbCl₅ |
| Sc | −9.41, by ScCl₃ | −6.67, by ScCl₃ |
| Mg | −6.27, by MgCl₂ | −4.44, by MgCl₂ |
| H | −1.07, by HCl | −0.16, by HCl |

### Choosing each dopant's site

Each was first relaxed on every distinct site, neutral, in the potential PET-MAD, which returned these energies in eV. A star marks a relaxation that hadn't ended. An element's distinct sites are numbered, and so are the voids between the atoms, the widest first.

| Dopant | Sites |
|---|---|
| Ti-on-Cr substitute | Cr1 −454.263; Cr2 −454.256; Cr3 −454.253 |
| S-on-Cl substitute | Cl1 −455.159; Cl2 −455.139; Cl3 −453.361; Cl4 −453.294; Cl5 −453.247; Cl6 −453.306; Cl7 −454.798; Cl8 −454.797; Cl9 −454.785; Cl10 −454.768 |
| Nb-on-Sn substitute | Sn1 −460.671 |
| Sc-on-Sn substitute | Sn1 −457.558 |
| Mg-on-Cr substitute | Cr1 −448.244; Cr2 −448.294; Cr3 −448.252 |
| H interstitial | void 1 −453.413*; void 2 −455.645*; void 3 −453.659*; void 4 −453.726*; void 5 −453.543*; void 6 −454.716*; void 7 −453.732*; void 8 −453.487* |

Together these 26 relaxations took 2 min of wall time on 60 CPU cores.

### The dopants, one by one

Each cell's orbitals, correction and error bar are found as for the native defects.

#### The Ti-on-Cr substitute, on site Cr1

##### Charge +1

VASP printed this energy after each step of the relaxation, in eV, and then these last iterations.

```
   1 F= -.10173308E+04 E0= -.10173308E+04  d E =-.569601E-47  mag=    44.9999
   1 F= -.10175032E+04 E0= -.10175032E+04  d E =-.101750E+04  mag=    45.0000
   2 F= -.10175171E+04 E0= -.10175171E+04  d E =-.101752E+04  mag=    45.0000
   3 F= -.10175194E+04 E0= -.10175194E+04  d E =-.101752E+04  mag=    45.0000
   4 F= -.10175196E+04 E0= -.10175196E+04  d E =-.101752E+04  mag=    45.0000
   5 F= -.10175200E+04 E0= -.10175200E+04  d E =-.101752E+04  mag=    45.0000
   6 F= -.10175192E+04 E0= -.10175192E+04  d E =-.101752E+04  mag=    45.0000
   7 F= -.10175190E+04 E0= -.10175190E+04  d E =-.101752E+04  mag=    45.0000
   8 F= -.10175192E+04 E0= -.10175192E+04  d E =-.101752E+04  mag=    45.0000
   9 F= -.10175199E+04 E0= -.10175199E+04  d E =-.101752E+04  mag=    45.0000
   1 F= -.10175198E+04 E0= -.10175198E+04  d E =-.925386E-34  mag=    45.0000

       N       E                     dE             d eps       ncg     rms          rms(c)
...
DAV:   5    -0.101752416616E+04   -0.78784E-02   -0.90033E-02  2320   0.631E-01    0.679E-01
DAV:   6    -0.101752427165E+04   -0.10549E-03   -0.14016E-02  3384   0.287E-01    0.547E-01
DAV:   7    -0.101752196646E+04    0.23052E-02   -0.27330E-03  2648   0.177E-01    0.323E-01
DAV:   8    -0.101752016524E+04    0.18012E-02   -0.40203E-03  2648   0.201E-01    0.120E-01
DAV:   9    -0.101751987152E+04    0.29372E-03   -0.21958E-03  2168   0.995E-02    0.135E-01
DAV:  10    -0.101751980165E+04    0.69875E-04   -0.38552E-04  1200   0.492E-02
   1 F= -.10175198E+04 E0= -.10175198E+04  d E =-.925386E-34  mag=    45.0000

  free  energy   TOTEN  =     -1017.51980165 eV
  energy  without entropy=    -1017.51980165  energy(sigma->0) =    -1017.51980165
```

At this charge every ion could keep its nominal one. It started from the perfect crystal's positions, slightly shaken. In 11 steps F fell by 0.19 eV, E0 ended at −1017.5198 eV, and the largest force ended at 0.052 eV/Å. The cell's moment is 45.00 μB, against 48.00 without the defect. The relaxation and the second sampling of k took 60 min of wall time on 16 CPU cores.

Its atoms are Cl 1 to 80, Ti 81, Cr 82 to 96 and Sn 97 to 104. These are the relaxed atoms nearest to the defect, and any others that moved far, with the moments that VASP found in their spheres.

| Atom | From the defect (Å) | Offset x, y, z (Å) | Moved (Å) | Moment (μB) |
|---|---|---|---|---|
| Ti81 (the defect's) | 0.00 | 0.00 0.00 0.00 | 0.01 | 0.02 |
| Cl53 | 2.34 | −1.05 1.63 −1.31 | 0.02 | −0.01 |
| Cl44 | 2.34 | −1.12 −1.70 −1.16 | 0.02 | −0.01 |
| Cl79 | 2.34 | 1.78 0.11 −1.52 | 0.02 | −0.02 |
| Cl80 | 2.35 | −1.77 0.08 1.53 | 0.02 | −0.02 |
| Cl42 | 2.35 | 1.12 −1.69 1.17 | 0.02 | −0.01 |
| Cl54 | 2.35 | 1.07 1.59 1.36 | 0.03 | −0.02 |
| Cr95 | 3.47 | 0.00 −3.47 0.02 | 0.06 | 2.81 |
| Cr94 | 3.49 | 0.72 1.74 −2.93 | 0.05 | 2.81 |
| Cr90 | 3.49 | −0.73 1.72 2.95 | 0.05 | 2.81 |
| Cl78 | 4.19 | 1.76 −3.49 −1.52 | 0.02 | −0.03 |
| Cl20 | 4.22 | −0.36 0.10 −4.21 | 0.01 | −0.03 |
| Cl77 | 4.22 | −1.76 −3.51 1.56 | 0.01 | −0.03 |
| Cl23 | 4.23 | 1.82 3.41 −1.71 | 0.02 | −0.03 |

VASP's levels round the last filled one were these, in eV.

```
 spin component 1
 k-point     1 :       0.2300   -0.1050   -0.2500
  band No.  band energies     occupation
    463      -0.4648      1.00000
    464      -0.4322      1.00000
    465      -0.4137      1.00000
    466      -0.3764      1.00000
    467      -0.3646      1.00000
    468      -0.3551      1.00000
    469       1.3085      0.00000
    470       1.3299      0.00000
    471       1.3357      0.00000
    472       2.4814      0.00000
    473       2.5108      0.00000
    474       2.5269      0.00000
 spin component 2
 k-point     1 :       0.2300   -0.1050   -0.2500
  band No.  band energies     occupation
    418      -0.7004      1.00000
    419      -0.6894      1.00000
    420      -0.6801      1.00000
    421      -0.6634      1.00000
    422      -0.6479      1.00000
    423      -0.6330      1.00000
    424       1.3315      0.00000
    425       1.3628      0.00000
    426       1.3701      0.00000
    427       3.0964      0.00000
    428       3.1068      0.00000
    429       3.5296      0.00000
```

The mean potential at the atoms differs from the perfect cell's so that +0.055 eV is added to each, and the perfect cell's highest filled level, −0.348 eV, is taken away. The shares are from VASP's projections on the atoms.

| Spin | Band | Level (eV) | Filling | Atoms spanned | Largest shares |
|---|---|---|---|---|---|
| up | 468 | 0.05 | 1.00 | 23 | Cl13 10%, Cl39 9%, Cr87 8% |
| up | 469 | 1.71 | 0.00 | 1.4 | Ti81 86% |
| up | 470 | 1.73 | 0.00 | 1.4 | Ti81 86%, Cl42 3%, Cl80 3% |
| up | 471 | 1.74 | 0.00 | 1.4 | Ti81 85%, Cl44 3% |
| up | 472 | 2.88 | 0.00 | 4.3 | Cr90 40%, Cr94 23%, Cr95 11% |
| up | 473 | 2.91 | 0.00 | 3.9 | Cr94 38%, Cr90 32%, Cl1 3% |
| up | 474 | 2.93 | 0.00 | 2.6 | Cr95 60%, Cr94 12%, Cl56 5% |
| down | 423 | −0.23 | 1.00 | 20.5 | Cl13 10%, Cl28 9%, Cl40 9% |
| down | 424 | 1.73 | 0.00 | 1.3 | Ti81 87% |
| down | 425 | 1.77 | 0.00 | 1.3 | Ti81 87%, Cl42 3%, Cl80 3% |
| down | 426 | 1.77 | 0.00 | 1.3 | Ti81 87%, Cl44 3%, Cl79 3% |

VASP's potentials at the atoms were these, in eV.

```
       1 -97.5790       2 -97.2939       3 -97.5476       4 -97.2854       5 -97.1495
       6 -97.0338       7 -97.1957       8 -96.9926       9 -97.2330      10 -97.1373
      11 -97.1066      12 -97.0185      13 -97.2619      14 -97.3284      15 -97.3540
      16 -97.4180      17 -97.4002      18 -97.3672      19 -97.3647      20 -97.5660
      21 -97.3348      22 -97.4248      23 -97.5441      24 -97.3781      25 -97.1821
      26 -97.1329      27 -97.1278      28 -97.0290      29 -97.1802      30 -97.0936
      31 -97.0627      32 -97.0201      33 -97.4087      34 -97.5952      35 -97.4461
      36 -97.3594      37 -97.3379      38 -97.3521      39 -97.2534      40 -97.2754
      41 -97.3590      42 -98.2214      43 -97.3638      44 -98.2766      45 -97.1916
      46 -97.1434      47 -97.1871      48 -97.1823      49 -97.1233      50 -97.0343
      51 -97.1552      52 -97.1407      53 -98.2559      54 -98.2284      55 -97.5758
      56 -97.6283      57 -97.3824      58 -97.3710      59 -97.5276      60 -97.3276
      61 -97.5313      62 -97.3646      63 -97.3570      64 -97.3831      65 -97.0874
      66 -97.0430      67 -97.2719      68 -97.1458      69 -97.0929      70 -97.1877
      71 -97.1129      72 -97.1279      73 -97.6035      74 -97.3329      75 -97.4281
      76 -97.3708      77 -97.5452      78 -97.5597      79 -98.2371      80 -98.2301
      81 -63.2054      82-160.9196      83-161.0132      84-161.0370      85-161.1064
      86-161.0840      87-160.9645      88-160.9754      89-161.0678      90-161.3782
      91-161.0207      92-161.1138      93-161.0482      94-161.3798      95-161.3676
      96-161.0750      97-111.7161      98-111.7360      99-111.6349     100-111.6167
     101-111.6151     102-111.5924     103-111.7019     104-111.6982
```

The point-charge model gives +0.368 eV for the images. Beyond 6.60 Å the 60 far atoms' potentials differ from the model's by +0.053 V, with a scatter of 0.055 V. So E_corr = 0.368 − (+1)(0.053) = +0.316 eV.

E_defect − E_perfect = −1017.5198 − (−1015.3131) = −2.207 eV.

With the second sampling of k the same atoms gave this.

```
   1 F= -.10176603E+04 E0= -.10176603E+04  d E =-.173945E-43  mag=    45.0000
```

There the difference is −1017.6603 − (−1015.4622) = −2.198 eV. The error bar is √(0.009² + 0.055² + 0.001²), which is rounded to 0.06 eV.

Against the pure elements, with E_F = 0, E_f = −2.207 + (0.316) + (−11.849) − (−12.715) + (+1)(−0.346) = −1.37 ± 0.06 eV. It becomes −1.37 + (−7.27) − (−8.52) = −0.12 eV when Cl-rich and −1.37 + (−4.52) − (−4.86) = −1.03 eV when Cl-poor.

##### Charge 0

VASP printed this energy after each step of the relaxation, in eV, and then these last iterations.

```
   1 F= -.10149369E+04 E0= -.10149369E+04  d E =-.446666E-35  mag=    46.0009
   1 F= -.10158994E+04 E0= -.10158994E+04  d E =-.101590E+04  mag=    43.9987
   2 F= -.10159469E+04 E0= -.10159469E+04  d E =-.101595E+04  mag=    43.9995
   3 F= -.10159647E+04 E0= -.10159647E+04  d E =-.101596E+04  mag=    43.9992
   4 F= -.10159683E+04 E0= -.10159683E+04  d E =-.101597E+04  mag=    43.9990
   5 F= -.10159689E+04 E0= -.10159689E+04  d E =-.101597E+04  mag=    43.9999
   6 F= -.10159643E+04 E0= -.10159643E+04  d E =-.101596E+04  mag=    44.0006
   7 F= -.10159698E+04 E0= -.10159698E+04  d E =-.101597E+04  mag=    44.0000
   8 F= -.10159705E+04 E0= -.10159705E+04  d E =-.101597E+04  mag=    44.0005
   1 F= -.10159707E+04 E0= -.10159707E+04  d E =-.105119E-13  mag=    44.0000
   1 F= -.10159690E+04 E0= -.10159690E+04  d E =-.707996E-15  mag=    44.0000
   1 F= -.10159719E+04 E0= -.10159719E+04  d E =-.134886E-16  mag=    44.0000
   1 F= -.10159769E+04 E0= -.10159769E+04  d E =-.174540E-13  mag=    44.0000
   1 F= -.10157463E+04 E0= -.10157463E+04  d E =-.105921E-19  mag=    45.9991
   1 F= -.10159752E+04 E0= -.10159752E+04  d E =-.147427E-32  mag=    44.0007

       N       E                     dE             d eps       ncg     rms          rms(c)
...
DAV:  22    -0.101597383297E+04   -0.10456E-02   -0.63435E-03  2856   0.173E-01    0.507E-01
DAV:  23    -0.101597405629E+04   -0.22332E-03   -0.14737E-03  1760   0.100E-01    0.441E-01
DAV:  24    -0.101597388719E+04    0.16910E-03   -0.91868E-03  2448   0.218E-01    0.297E-01
DAV:  25    -0.101597468550E+04   -0.79832E-03   -0.63333E-03  2600   0.149E-01    0.238E-01
DAV:  26    -0.101597519386E+04   -0.50836E-03   -0.17967E-03  1904   0.102E-01    0.175E-01
DAV:  27    -0.101597520286E+04   -0.89913E-05   -0.11921E-03  1816   0.104E-01
   1 F= -.10159752E+04 E0= -.10159752E+04  d E =-.147427E-32  mag=    44.0007

  free  energy   TOTEN  =     -1015.97520286 eV
  energy  without entropy=    -1015.97520286  energy(sigma->0) =    -1015.97520286
```

It has 1 electron more than the nominal charges would give. It started from PET-MAD's structure, with the bonds round one or two ions bent to hold the extra charge, slightly shaken. In 15 steps F fell by 1.04 eV, E0 ended at −1015.9752 eV, and the largest force ended at 0.115 eV/Å. The cell's moment is 44.00 μB, against 48.00 without the defect. The relaxation and the second sampling of k took 74 min of wall time on 16 CPU cores.

Its atoms are Cl 1 to 80, Ti 81, Cr 82 to 96 and Sn 97 to 104. These are the relaxed atoms nearest to the defect, and any others that moved far, with the moments that VASP found in their spheres.

| Atom | From the defect (Å) | Offset x, y, z (Å) | Moved (Å) | Moment (μB) |
|---|---|---|---|---|
| Ti81 (the defect's) | 0.00 | 0.00 0.00 0.00 | 0.03 | −0.88 |
| Cl53 | 2.39 | −1.04 1.66 −1.37 | 0.05 | 0.00 |
| Cl80 | 2.40 | −1.81 0.08 1.58 | 0.07 | −0.01 |
| Cl42 | 2.40 | 1.14 −1.77 1.16 | 0.05 | 0.00 |
| Cl54 | 2.41 | 1.11 1.61 1.41 | 0.09 | −0.01 |
| Cl79 | 2.43 | 1.81 0.11 −1.61 | 0.06 | −0.01 |
| Cl44 | 2.43 | −1.14 −1.78 −1.19 | 0.07 | −0.01 |
| Cr90 | 3.43 | −0.71 1.69 2.90 | 0.03 | 2.80 |
| Cr95 | 3.46 | −0.01 −3.46 −0.02 | 0.03 | 2.80 |
| Cr94 | 3.48 | 0.72 1.71 −2.94 | 0.04 | 2.80 |
| Cl61 | 4.21 | −1.82 3.39 1.71 | 0.02 | −0.03 |
| Cl78 | 4.23 | 1.76 −3.52 −1.56 | 0.01 | −0.03 |
| Cl77 | 4.25 | −1.77 −3.54 1.54 | 0.01 | −0.03 |
| Cl59 | 4.25 | 0.34 0.06 4.24 | 0.02 | −0.03 |

VASP's levels round the last filled one were these, in eV.

```
 spin component 1
 k-point     1 :       0.2300   -0.1050   -0.2500
  band No.  band energies     occupation
    463      -0.4059      1.00000
    464      -0.3994      1.00000
    465      -0.3852      1.00000
    466      -0.3800      1.00000
    467      -0.3757      1.00000
    468      -0.3594      1.00000
    469       2.8436      0.00000
    470       2.8659      0.00000
    471       2.8803      0.00000
    472       2.8932      0.00000
    473       2.9030      0.00000
    474       2.9095      0.00000
 spin component 2
 k-point     1 :       0.2300   -0.1050   -0.2500
  band No.  band energies     occupation
    419      -0.6943      1.00000
    420      -0.6889      1.00000
    421      -0.6711      1.00000
    422      -0.6690      1.00000
    423      -0.6446      1.00000
    424       1.9386      1.00000
    425       2.7352      0.00000
    426       2.7746      0.00000
    427       3.4400      0.00000
    428       3.5633      0.00000
    429       3.5830      0.00000
    430       3.6104      0.00000
```

The mean potential at the atoms differs from the perfect cell's so that +0.013 eV is added to each, and the perfect cell's highest filled level, −0.348 eV, is taken away. The shares are from VASP's projections on the atoms.

| Spin | Band | Level (eV) | Filling | Atoms spanned | Largest shares |
|---|---|---|---|---|---|
| up | 468 | 0.00 | 1.00 | 31.8 | Cl13 8%, Cl55 6%, Cr96 6% |
| up | 469 | 3.21 | 0.00 | 3.9 | Cr94 49%, Ti81 8%, Cl23 5% |
| down | 424 | 2.30 | 1.00 | 1.3 | Ti81 88% |
| down | 425 | 3.10 | 0.00 | 1.3 | Ti81 89% |

E_defect − E_perfect = −1015.9752 − (−1015.3131) = −0.662 eV.

With the second sampling of k the same atoms gave this.

```
   1 F= -.10161155E+04 E0= -.10161155E+04  d E =-.158008E-12  mag=    44.0000
```

There the difference is −1016.1155 − (−1015.4622) = −0.653 eV. The error bar is √(0.009² + 0.004²), which is rounded to 0.01 eV.

Against the pure elements, with E_F = 0, E_f = −0.662 + (−11.849) − (−12.715) = 0.20 ± 0.01 eV. It becomes 0.20 + (−7.27) − (−8.52) = 1.46 eV when Cl-rich and 0.20 + (−4.52) − (−4.86) = 0.54 eV when Cl-poor.

##### Charge −1

VASP printed this energy after each step of the relaxation, in eV, and then these last iterations.

```
   1 F= -.10131672E+04 E0= -.10131653E+04  d E =-.374321E-02  mag=    47.0000
   1 F= -.10132555E+04 E0= -.10132555E+04  d E =-.101326E+04  mag=    47.0000
   2 F= -.10132746E+04 E0= -.10132746E+04  d E =-.101327E+04  mag=    47.0000
   3 F= -.10132972E+04 E0= -.10132972E+04  d E =-.101330E+04  mag=    47.0000
   4 F= -.10133157E+04 E0= -.10133157E+04  d E =-.101332E+04  mag=    47.0000
   5 F= -.10133358E+04 E0= -.10133358E+04  d E =-.101334E+04  mag=    47.0000
   6 F= -.10133457E+04 E0= -.10133457E+04  d E =-.101335E+04  mag=    47.0000
   7 F= -.10133556E+04 E0= -.10133556E+04  d E =-.101336E+04  mag=    47.0000
   8 F= -.10133646E+04 E0= -.10133646E+04  d E =-.101336E+04  mag=    47.0000
   9 F= -.10133692E+04 E0= -.10133692E+04  d E =-.101337E+04  mag=    47.0000
  10 F= -.10133721E+04 E0= -.10133721E+04  d E =-.101337E+04  mag=    47.0000
  11 F= -.10133705E+04 E0= -.10133705E+04  d E =-.101337E+04  mag=    47.0000
  12 F= -.10133765E+04 E0= -.10133765E+04  d E =-.101338E+04  mag=    47.0000
  13 F= -.10125827E+04 E0= -.10125827E+04  d E =-.101258E+04  mag=    47.0000
  14 F= -.10133711E+04 E0= -.10133711E+04  d E =-.101337E+04  mag=    47.0000
  15 F= -.10133587E+04 E0= -.10133587E+04  d E =-.101336E+04  mag=    47.0000
  16 F= -.10133738E+04 E0= -.10133738E+04  d E =-.101337E+04  mag=    47.0000
  17 F= -.10133754E+04 E0= -.10133754E+04  d E =-.101338E+04  mag=    47.0000
   1 F= -.10133769E+04 E0= -.10133769E+04  d E =-.138719E-17  mag=    47.0000

       N       E                     dE             d eps       ncg     rms          rms(c)
DAV:   1    -0.101337685511E+04   -0.10134E+04   -0.50204E-04  1160   0.214E-02    0.471E-02
DAV:   2    -0.101337686280E+04   -0.76974E-05   -0.56501E-05  1136   0.226E-02    0.455E-02
DAV:   3    -0.101337686477E+04   -0.19651E-05   -0.22171E-05  1112   0.125E-02
   1 F= -.10133769E+04 E0= -.10133769E+04  d E =-.138719E-17  mag=    47.0000

  free  energy   TOTEN  =     -1013.37686477 eV
  energy  without entropy=    -1013.37686477  energy(sigma->0) =    -1013.37686477
```

It has 2 electrons more than the nominal charges would give. It started from the neutral state's atoms. In 19 steps F fell by 0.21 eV, E0 ended at −1013.3769 eV, and the largest force ended at 0.094 eV/Å. The cell's moment is 47.00 μB, against 48.00 without the defect. The relaxation and the second sampling of k took 251 min of wall time on 16 CPU cores.

Its atoms are Cl 1 to 80, Ti 81, Cr 82 to 96 and Sn 97 to 104. These are the relaxed atoms nearest to the defect, and any others that moved far, with the moments that VASP found in their spheres.

| Atom | From the defect (Å) | Offset x, y, z (Å) | Moved (Å) | Moment (μB) |
|---|---|---|---|---|
| Ti81 (the defect's) | 0.00 | 0.00 0.00 0.00 | 0.04 | 0.93 |
| Cl53 | 2.33 | −1.10 1.62 −1.27 | 0.05 | −0.03 |
| Cl79 | 2.39 | 1.82 0.04 −1.55 | 0.07 | −0.01 |
| Cl54 | 2.41 | 1.10 1.57 1.47 | 0.11 | −0.03 |
| Cl80 | 2.43 | −1.78 0.03 1.66 | 0.09 | −0.02 |
| Cl42 | 2.44 | 1.11 −1.80 1.21 | 0.06 | −0.02 |
| Cl44 | 2.44 | −1.17 −1.81 −1.15 | 0.09 | −0.02 |
| Cr94 | 3.43 | 0.72 1.67 −2.90 | 0.04 | 3.43 |
| Cr90 | 3.47 | −0.72 1.67 2.96 | 0.05 | 2.88 |
| Cr95 | 3.47 | −0.01 −3.47 0.02 | 0.02 | 2.82 |
| Cl61 | 4.22 | −1.83 3.37 1.75 | 0.02 | −0.03 |
| Cl78 | 4.24 | 1.75 −3.54 −1.53 | 0.01 | −0.03 |
| Cl77 | 4.29 | −1.78 −3.57 1.58 | 0.02 | −0.03 |
| Cl59 | 4.33 | 0.34 0.04 4.32 | 0.06 | −0.04 |

VASP's levels round the last filled one were these, in eV.

```
 spin component 1
 k-point     1 :       0.2300   -0.1050   -0.2500
  band No.  band energies     occupation
    465      -0.0566      1.00000
    466       0.4518      1.00000
    467       0.7623      1.00000
    468       1.0032      1.00000
    469       2.3382      1.00000
    470       2.5210      1.00000
    471       2.8672      0.00000
    472       2.8881      0.00000
    473       2.8974      0.00000
    474       2.9049      0.00000
    475       2.9199      0.00000
    476       2.9319      0.00000
 spin component 2
 k-point     1 :       0.2300   -0.1050   -0.2500
  band No.  band energies     occupation
    418      -0.5251      1.00000
    419      -0.4715      1.00000
    420      -0.3456      1.00000
    421      -0.3309      1.00000
    422      -0.2940      1.00000
    423      -0.2509      1.00000
    424       3.3114      0.00000
    425       3.4226      0.00000
    426       3.4685      0.00000
    427       3.4935      0.00000
    428       3.5083      0.00000
    429       3.5509      0.00000
```

The mean potential at the atoms differs from the perfect cell's so that −0.058 eV is added to each, and the perfect cell's highest filled level, −0.348 eV, is taken away. The shares are from VASP's projections on the atoms.

| Spin | Band | Level (eV) | Filling | Atoms spanned | Largest shares |
|---|---|---|---|---|---|
| up | 465 | 0.23 | 1.00 | 10.6 | Cl34 17%, Cl1 16%, Cr86 11% |
| up | 466 | 0.74 | 1.00 | 2.1 | Cr94 67%, Cl34 12%, Cl1 10% |
| up | 467 | 1.05 | 1.00 | 1.6 | Cr94 78%, Cl20 8%, Cl79 6% |
| up | 468 | 1.29 | 1.00 | 1.4 | Cr94 84%, Cl23 5%, Cl53 4% |
| up | 469 | 2.63 | 1.00 | 1.5 | Ti81 80%, Cr90 7%, Cl79 3% |
| up | 470 | 2.81 | 1.00 | 2.1 | Cr94 67%, Ti81 10%, Cl20 8% |
| up | 471 | 3.16 | 0.00 | 7.4 | Cr90 26%, Cr95 20%, Ti81 14% |
| down | 423 | 0.04 | 1.00 | 4 | Cl20 47%, Cl34 11%, Cl22 7% |
| down | 424 | 3.60 | 0.00 | 28.4 | Sn99 9%, Sn101 7%, Sn104 5% |

VASP's potentials at the atoms were these, in eV.

```
       1 -96.7185       2 -97.3555       3 -97.2419       4 -97.3707       5 -97.4077
       6 -97.3823       7 -97.3980       8 -97.3154       9 -97.4346      10 -97.2620
      11 -97.3690      12 -97.3226      13 -97.4140      14 -97.3945      15 -97.2761
      16 -97.2507      17 -97.3011      18 -97.2953      19 -97.1236      20 -96.3187
      21 -97.3244      22 -97.1757      23 -96.3492      24 -97.1407      25 -97.3983
      26 -97.2297      27 -97.4973      28 -97.3348      29 -97.3392      30 -97.4480
      31 -97.3971      32 -97.2909      33 -97.2654      34 -96.5608      35 -97.3820
      36 -97.2933      37 -97.2843      38 -97.1501      39 -97.3960      40 -97.3661
      41 -97.4017      42 -97.1407      43 -97.2998      44 -97.0455      45 -97.4695
      46 -97.3172      47 -97.4967      48 -97.2736      49 -97.4518      50 -97.3624
      51 -97.4217      52 -97.3490      53 -96.8820      54 -97.1691      55 -97.2938
      56 -97.3760      57 -97.1353      58 -97.3100      59 -97.2823      60 -97.3847
      61 -97.2344      62 -97.3552      63 -97.3993      64 -97.3348      65 -97.3725
      66 -97.3686      67 -97.4019      68 -97.3588      69 -97.4432      70 -97.3309
      71 -97.2841      72 -97.3297      73 -97.3176      74 -97.3994      75 -97.2702
      76 -97.3128      77 -97.2971      78 -97.3285      79 -96.6604      80 -97.0462
      81 -60.1487      82-161.0219      83-160.9639      84-160.9006      85-160.6593
      86-160.5785      87-161.0498      88-160.9207      89-160.9226      90-160.7131
      91-160.9280      92-161.0189      93-160.9914      94-157.9422      95-160.8617
      96-160.9621      97-111.8895      98-111.9216      99-111.9852     100-111.9107
     101-111.9790     102-111.9219     103-111.8648     104-111.9512
```

The point-charge model gives +0.368 eV for the images. Beyond 6.60 Å the 60 far atoms' potentials differ from the model's by −0.055 V, with a scatter of 0.103 V. So E_corr = 0.368 − (−1)(−0.055) = +0.313 eV.

E_defect − E_perfect = −1013.3769 − (−1015.3131) = 1.936 eV.

With the second sampling of k the same atoms gave this.

```
   1 F= -.10135137E+04 E0= -.10135137E+04  d E =-.130025E-20  mag=    47.0000
```

There the difference is −1013.5137 − (−1015.4622) = 1.949 eV. The error bar is √(0.012² + 0.103² + 0.006²), which is rounded to 0.11 eV.

Against the pure elements, with E_F = 0, E_f = 1.936 + (0.313) + (−11.849) − (−12.715) + (−1)(−0.346) = 3.46 ± 0.11 eV. It becomes 3.46 + (−7.27) − (−8.52) = 4.72 eV when Cl-rich and 3.46 + (−4.52) − (−4.86) = 3.80 eV when Cl-poor.

##### Its transition levels

Its lowest states cross where E_F = (0.20 − (−1.37))/1 = 1.58 eV, from +1 to 0.

#### The S-on-Cl substitute, on site Cl1

##### Charge +1

VASP printed this energy after each step of the relaxation, in eV, and then these last iterations.

```
   1 F= -.10149079E+04 E0= -.10149031E+04  d E =-.951707E-02  mag=    46.0001
   1 F= -.10149394E+04 E0= -.10149380E+04  d E =-.101494E+04  mag=    46.0000
   2 F= -.10149477E+04 E0= -.10149467E+04  d E =-.101495E+04  mag=    46.0000
   3 F= -.10149500E+04 E0= -.10149492E+04  d E =-.101495E+04  mag=    46.0000
   1 F= -.10149507E+04 E0= -.10149499E+04  d E =-.160358E-02  mag=    46.0000
   1 F= -.10149263E+04 E0= -.10149254E+04  d E =-.185380E-02  mag=    45.9999
   1 F= -.10149506E+04 E0= -.10149497E+04  d E =-.176551E-02  mag=    46.0000

       N       E                     dE             d eps       ncg     rms          rms(c)
...
DAV:  13    -0.101495393045E+04    0.79529E-03   -0.12570E-02  2792   0.215E-01    0.275E-01
DAV:  14    -0.101495322394E+04    0.70651E-03   -0.15511E-03  1952   0.925E-02    0.224E-01
DAV:  15    -0.101495086484E+04    0.23591E-02   -0.45433E-03  2208   0.225E-01    0.145E-01
DAV:  16    -0.101495040516E+04    0.45968E-03   -0.76846E-03  2528   0.172E-01    0.120E-01
DAV:  17    -0.101495063317E+04   -0.22800E-03   -0.23515E-03  1944   0.881E-02    0.996E-02
DAV:  18    -0.101495057796E+04    0.55202E-04   -0.18454E-04  1192   0.526E-02
   1 F= -.10149506E+04 E0= -.10149497E+04  d E =-.176551E-02  mag=    46.0000

  free  energy   TOTEN  =     -1014.95057796 eV
  energy  without entropy=    -1014.94881245  energy(sigma->0) =    -1014.94969521
```

It has 2 holes more than the nominal charges would give. It started from the neutral state's atoms. In 7 steps F fell by 0.04 eV, E0 ended at −1014.9497 eV, and the largest force ended at 0.037 eV/Å. The cell's moment is 46.00 μB, against 48.00 without the defect. The relaxation and the second sampling of k took 55 min of wall time on 16 CPU cores.

Its atoms are S 1, Cl 2 to 80, Cr 81 to 96 and Sn 97 to 104. These are the relaxed atoms nearest to the defect, and any others that moved far, with the moments that VASP found in their spheres.

| Atom | From the defect (Å) | Offset x, y, z (Å) | Moved (Å) | Moment (μB) |
|---|---|---|---|---|
| S1 (the defect's) | 0.00 | 0.00 0.00 0.00 | 0.10 | −0.75 |
| Cr92 | 2.33 | 1.03 1.73 1.17 | 0.06 | 2.75 |
| Cr86 | 2.33 | 1.00 −1.75 1.17 | 0.04 | 2.75 |
| Cl63 | 3.15 | 2.12 −0.01 2.33 | 0.05 | −0.05 |
| Cl74 | 3.32 | 2.75 −1.81 −0.40 | 0.02 | −0.08 |
| Cl56 | 3.33 | −0.75 1.78 2.71 | 0.04 | −0.05 |
| Cl14 | 3.36 | −0.73 −1.79 2.74 | 0.04 | −0.04 |
| Cl36 | 3.36 | 2.82 1.80 −0.35 | 0.03 | −0.06 |
| Cl18 | 3.37 | 0.00 3.37 −0.13 | 0.06 | −0.06 |
| Cl60 | 3.40 | −0.04 −3.39 −0.12 | 0.05 | −0.06 |
| Cl37 | 3.52 | 0.69 1.75 −2.97 | 0.04 | −0.06 |
| Cl73 | 3.59 | 0.63 −1.86 −3.01 | 0.04 | −0.05 |
| Cl51 | 3.85 | −2.52 0.00 −2.91 | 0.02 | −0.01 |
| Cl32 | 3.98 | −3.32 2.18 −0.07 | 0.06 | −0.01 |

VASP's levels round the last filled one were these, in eV.

```
 spin component 1
 k-point     1 :       0.2300   -0.1050   -0.2500
  band No.  band energies     occupation
    465      -0.4708      1.00000
    466      -0.4467      1.00000
    467      -0.4336      1.00000
    468      -0.4203      0.99999
    469      -0.4096      0.99983
    470      -0.3863      0.97322
    471      -0.3317      0.02696
    472       1.0512      0.00000
    473       2.6312      0.00000
    474       2.6407      0.00000
    475       2.6991      0.00000
    476       2.7195      0.00000
 spin component 2
 k-point     1 :       0.2300   -0.1050   -0.2500
  band No.  band energies     occupation
    419      -0.7211      1.00000
    420      -0.7182      1.00000
    421      -0.7043      1.00000
    422      -0.6902      1.00000
    423      -0.6815      1.00000
    424      -0.6614      1.00000
    425       3.5188      0.00000
    426       3.5580      0.00000
    427       3.5789      0.00000
    428       3.6329      0.00000
    429       3.6782      0.00000
    430       3.6877      0.00000
```

The mean potential at the atoms differs from the perfect cell's so that +0.034 eV is added to each, and the perfect cell's highest filled level, −0.348 eV, is taken away. The shares are from VASP's projections on the atoms.

| Spin | Band | Level (eV) | Filling | Atoms spanned | Largest shares |
|---|---|---|---|---|---|
| up | 470 | 0.00 | 0.97 | 26.1 | Cl76 9%, Cl35 8%, Cr85 7% |
| up | 471 | 0.05 | 0.03 | 16.9 | S1 14%, Cr86 11%, Cr92 11% |
| up | 472 | 1.43 | 0.00 | 1.9 | S1 72%, Cr92 7%, Cr86 7% |
| up | 473 | 3.01 | 0.00 | 2.5 | Cr92 61%, Cr86 9%, Cl36 6% |
| up | 474 | 3.02 | 0.00 | 2.6 | Cr86 61%, Cr92 9%, Cl63 8% |
| up | 475 | 3.08 | 0.00 | 6.3 | Cr92 31%, Cr86 20%, Cr90 12% |
| up | 476 | 3.10 | 0.00 | 7.8 | Cr86 26%, Cr88 16%, Cr90 15% |
| down | 424 | −0.28 | 1.00 | 25.3 | Cl71 11%, Cl7 9%, Cl29 5% |
| down | 425 | 3.90 | 0.00 | 17.1 | Cr86 14%, Cr92 12%, Sn99 11% |

VASP's potentials at the atoms were these, in eV.

```
       1 -94.1136       2 -97.3714       3 -97.4263       4 -97.5209       5 -97.4244
       6 -97.1401       7 -97.0548       8 -97.1264       9 -97.0654      10 -97.1805
      11 -97.0528      12 -97.0971      13 -97.0561      14 -97.5724      15 -97.4286
      16 -97.4260      17 -97.4152      18 -97.6962      19 -97.4459      20 -97.3662
      21 -97.3979      22 -97.3506      23 -97.4449      24 -97.3640      25 -97.4267
      26 -97.1471      27 -97.0278      28 -97.1667      29 -97.0400      30 -97.1094
      31 -97.2040      32 -97.2114      33 -97.0384      34 -97.4221      35 -97.4007
      36 -97.7392      37 -97.5876      38 -97.3902      39 -97.4410      40 -97.6189
      41 -97.4113      42 -97.4332      43 -97.3520      44 -97.4303      45 -97.2178
      46 -97.0662      47 -97.2487      48 -97.0776      49 -97.1621      50 -97.0480
      51 -97.2296      52 -97.0841      53 -97.3687      54 -97.4726      55 -97.3912
      56 -97.6266      57 -97.4036      58 -97.3660      59 -97.4651      60 -97.7104
      61 -97.4552      62 -97.4639      63 -97.5363      64 -97.4547      65 -97.1126
      66 -97.1594      67 -97.1564      68 -97.1137      69 -97.1096      70 -97.0893
      71 -97.0322      72 -97.1094      73 -97.6325      74 -97.7573      75 -97.4307
      76 -97.3834      77 -97.3948      78 -97.6286      79 -97.4249      80 -97.4157
      81-161.1166      82-161.0531      83-161.1483      84-161.0720      85-161.0452
      86-161.4060      87-161.0754      88-161.1466      89-161.0869      90-161.1771
      91-161.0553      92-161.4144      93-161.1726      94-161.0548      95-161.1176
      96-161.0331      97-111.6325      98-111.6673      99-111.7437     100-111.6184
     101-111.6400     102-111.6321     103-111.6099     104-111.7004
```

The point-charge model gives +0.368 eV for the images. Beyond 6.60 Å the 56 far atoms' potentials differ from the model's by +0.091 V, with a scatter of 0.090 V. So E_corr = 0.368 − (+1)(0.091) = +0.278 eV.

E_defect − E_perfect = −1014.9497 − (−1015.3131) = 0.363 eV.

With the second sampling of k the same atoms gave this.

```
   1 F= -.10151005E+04 E0= -.10150999E+04  d E =-.103176E-02  mag=    46.0000
```

There the difference is −1015.0999 − (−1015.4622) = 0.362 eV. The error bar is √(0.001² + 0.090² + 0.001²), which is rounded to 0.09 eV.

Against the pure elements, with E_F = 0, E_f = 0.363 + (0.278) + (−5.949) − (−7.876) + (+1)(−0.346) = 2.22 ± 0.09 eV. It becomes 2.22 + (0.02) − (0.00) = 2.24 eV when Cl-rich and 2.22 + (−0.90) − (−0.08) = 1.40 eV when Cl-poor.

##### Charge 0

VASP printed this energy after each step of the relaxation, in eV, and then these last iterations.

```
   1 F= -.10151101E+04 E0= -.10151101E+04  d E =-.607399E-41  mag=    46.9995
   1 F= -.10152129E+04 E0= -.10152129E+04  d E =-.101521E+04  mag=    47.0000
   2 F= -.10152212E+04 E0= -.10152212E+04  d E =-.101522E+04  mag=    47.0000
   3 F= -.10152224E+04 E0= -.10152224E+04  d E =-.101522E+04  mag=    47.0000
   4 F= -.10152228E+04 E0= -.10152228E+04  d E =-.101522E+04  mag=    47.0000
   1 F= -.10152226E+04 E0= -.10152226E+04  d E =-.503202E-28  mag=    47.0000

       N       E                     dE             d eps       ncg     rms          rms(c)
...
DAV:   3    -0.101524277277E+04    0.10330E+00   -0.92270E-02  3072   0.166E+00    0.133E+00
DAV:   4    -0.101521863701E+04    0.24136E-01   -0.13692E-01  2856   0.137E+00    0.520E-01
DAV:   5    -0.101522326167E+04   -0.46247E-02   -0.41280E-02  2488   0.442E-01    0.509E-01
DAV:   6    -0.101522376011E+04   -0.49843E-03   -0.59864E-03  2984   0.201E-01    0.340E-01
DAV:   7    -0.101522276098E+04    0.99913E-03   -0.34628E-03  2832   0.225E-01    0.122E-01
DAV:   8    -0.101522262117E+04    0.13981E-03   -0.10854E-03  1760   0.794E-02
   1 F= -.10152226E+04 E0= -.10152226E+04  d E =-.503202E-28  mag=    47.0000

  free  energy   TOTEN  =     -1015.22262117 eV
  energy  without entropy=    -1015.22262117  energy(sigma->0) =    -1015.22262117
```

It has 1 hole more than the nominal charges would give. It started from PET-MAD's structure, with the bonds round one or two ions bent to hold the extra charge, slightly shaken. In 6 steps F fell by 0.11 eV, E0 ended at −1015.2226 eV, and the largest force ended at 0.029 eV/Å. The cell's moment is 47.00 μB, against 48.00 without the defect. The relaxation and the second sampling of k took 49 min of wall time on 16 CPU cores.

Its atoms are S 1, Cl 2 to 80, Cr 81 to 96 and Sn 97 to 104. These are the relaxed atoms nearest to the defect, and any others that moved far, with the moments that VASP found in their spheres.

| Atom | From the defect (Å) | Offset x, y, z (Å) | Moved (Å) | Moment (μB) |
|---|---|---|---|---|
| S1 (the defect's) | 0.00 | 0.00 0.00 0.00 | 0.03 | −0.62 |
| Cr86 | 2.32 | 1.09 −1.69 1.16 | 0.02 | 2.81 |
| Cr92 | 2.32 | 1.11 1.68 1.17 | 0.03 | 2.81 |
| Cl63 | 3.24 | 2.24 −0.01 2.35 | 0.02 | −0.04 |
| Cl56 | 3.31 | −0.68 1.78 2.71 | 0.01 | −0.05 |
| Cl14 | 3.33 | −0.65 −1.78 2.74 | 0.01 | −0.04 |
| Cl18 | 3.34 | 0.07 3.34 −0.16 | 0.02 | −0.04 |
| Cl60 | 3.35 | 0.03 −3.35 −0.16 | 0.02 | −0.03 |
| Cl74 | 3.38 | 2.84 −1.78 −0.41 | 0.01 | −0.05 |
| Cl36 | 3.43 | 2.90 1.79 −0.37 | 0.01 | −0.04 |
| Cl37 | 3.57 | 0.78 1.76 −3.01 | 0.02 | −0.04 |
| Cl73 | 3.62 | 0.72 −1.82 −3.05 | 0.01 | −0.04 |
| Cl51 | 3.87 | −2.48 0.03 −2.97 | 0.02 | 0.00 |
| Cl32 | 3.97 | −3.28 2.24 −0.09 | 0.02 | 0.00 |

VASP's levels round the last filled one were these, in eV.

```
 spin component 1
 k-point     1 :       0.2300   -0.1050   -0.2500
  band No.  band energies     occupation
    466      -0.3564      1.00000
    467      -0.3458      1.00000
    468      -0.3385      1.00000
    469      -0.3170      1.00000
    470      -0.2304      1.00000
    471      -0.1961      1.00000
    472       1.6286      0.00000
    473       2.8757      0.00000
    474       2.9016      0.00000
    475       2.9124      0.00000
    476       2.9235      0.00000
    477       2.9261      0.00000
 spin component 2
 k-point     1 :       0.2300   -0.1050   -0.2500
  band No.  band energies     occupation
    419      -0.6540      1.00000
    420      -0.6475      1.00000
    421      -0.6269      1.00000
    422      -0.6129      1.00000
    423      -0.5614      1.00000
    424      -0.4893      1.00000
    425       3.4512      0.00000
    426       3.5737      0.00000
    427       3.5965      0.00000
    428       3.6243      0.00000
    429       3.6469      0.00000
    430       3.6839      0.00000
```

The mean potential at the atoms differs from the perfect cell's so that −0.015 eV is added to each, and the perfect cell's highest filled level, −0.348 eV, is taken away. The shares are from VASP's projections on the atoms.

| Spin | Band | Level (eV) | Filling | Atoms spanned | Largest shares |
|---|---|---|---|---|---|
| up | 470 | 0.10 | 1.00 | 17.7 | Cl18 12%, S1 11%, Cl36 9% |
| up | 471 | 0.14 | 1.00 | 13.3 | S1 16%, Cr86 12%, Cr92 10% |
| up | 472 | 1.96 | 0.00 | 2 | S1 70%, Cr92 8%, Cr86 7% |
| down | 424 | −0.16 | 1.00 | 11.5 | S1 18%, Cl18 16%, Cl60 13% |
| down | 425 | 3.78 | 0.00 | 33.3 | Sn99 7%, Sn104 5%, Sn102 5% |

E_defect − E_perfect = −1015.2226 − (−1015.3131) = 0.090 eV.

With the second sampling of k the same atoms gave this.

```
   1 F= -.10153718E+04 E0= -.10153718E+04  d E =-.356828E-52  mag=    46.9999
```

There the difference is −1015.3718 − (−1015.4622) = 0.090 eV. The error bar is √(0.000² + 0.001²), which is rounded to 0.01 eV.

Against the pure elements, with E_F = 0, E_f = 0.090 + (−5.949) − (−7.876) = 2.02 ± 0.01 eV. It becomes 2.02 + (0.02) − (0.00) = 2.03 eV when Cl-rich and 2.02 + (−0.90) − (−0.08) = 1.20 eV when Cl-poor.

##### Charge −1

VASP printed this energy after each step of the relaxation, in eV, and then these last iterations.

```
   1 F= -.10131389E+04 E0= -.10131389E+04  d E =-.260946E-28  mag=    47.9987
   1 F= -.10133672E+04 E0= -.10133672E+04  d E =-.101337E+04  mag=    48.0000
   2 F= -.10133913E+04 E0= -.10133913E+04  d E =-.101339E+04  mag=    48.0000
   3 F= -.10133929E+04 E0= -.10133929E+04  d E =-.101339E+04  mag=    48.0000
   4 F= -.10133935E+04 E0= -.10133935E+04  d E =-.101339E+04  mag=    48.0000
   5 F= -.10133931E+04 E0= -.10133931E+04  d E =-.101339E+04  mag=    48.0000
   6 F= -.10133930E+04 E0= -.10133930E+04  d E =-.101339E+04  mag=    48.0000
   1 F= -.10133930E+04 E0= -.10133930E+04  d E =-.124404E-51  mag=    48.0000

       N       E                     dE             d eps       ncg     rms          rms(c)
...
DAV:   3    -0.101341967541E+04    0.10690E+00   -0.10899E-01  3016   0.156E+00    0.136E+00
DAV:   4    -0.101338856827E+04    0.31107E-01   -0.13996E-01  2880   0.134E+00    0.553E-01
DAV:   5    -0.101339358952E+04   -0.50212E-02   -0.45424E-02  2680   0.423E-01    0.488E-01
DAV:   6    -0.101339376340E+04   -0.17388E-03   -0.58236E-03  2816   0.198E-01    0.325E-01
DAV:   7    -0.101339312433E+04    0.63907E-03   -0.38888E-03  2784   0.216E-01    0.122E-01
DAV:   8    -0.101339300707E+04    0.11726E-03   -0.90648E-04  1640   0.725E-02
   1 F= -.10133930E+04 E0= -.10133930E+04  d E =-.124404E-51  mag=    48.0000

  free  energy   TOTEN  =     -1013.39300707 eV
  energy  without entropy=    -1013.39300707  energy(sigma->0) =    -1013.39300707
```

At this charge every ion could keep its nominal one. It started from the perfect crystal's positions, slightly shaken. In 8 steps F fell by 0.25 eV, E0 ended at −1013.3930 eV, and the largest force ended at 0.032 eV/Å. The cell's moment is 48.00 μB, against 48.00 without the defect. The relaxation and the second sampling of k took 48 min of wall time on 16 CPU cores.

Its atoms are S 1, Cl 2 to 80, Cr 81 to 96 and Sn 97 to 104. These are the relaxed atoms nearest to the defect, and any others that moved far, with the moments that VASP found in their spheres.

| Atom | From the defect (Å) | Offset x, y, z (Å) | Moved (Å) | Moment (μB) |
|---|---|---|---|---|
| S1 (the defect's) | 0.00 | 0.00 0.00 0.00 | 0.06 | −0.13 |
| Cr86 | 2.29 | 1.13 −1.66 1.11 | 0.07 | 2.85 |
| Cr92 | 2.29 | 1.14 1.64 1.11 | 0.08 | 2.85 |
| Cl63 | 3.27 | 2.31 −0.01 2.32 | 0.02 | −0.03 |
| Cl56 | 3.31 | −0.62 1.81 2.70 | 0.03 | −0.04 |
| Cl14 | 3.33 | −0.59 −1.80 2.74 | 0.03 | −0.04 |
| Cl18 | 3.35 | 0.13 3.34 −0.22 | 0.03 | −0.04 |
| Cl60 | 3.36 | 0.09 −3.35 −0.22 | 0.03 | −0.03 |
| Cl74 | 3.46 | 2.92 −1.80 −0.46 | 0.02 | −0.03 |
| Cl36 | 3.51 | 2.98 1.80 −0.42 | 0.03 | −0.03 |
| Cl37 | 3.63 | 0.86 1.76 −3.06 | 0.01 | −0.03 |
| Cl73 | 3.68 | 0.80 −1.81 −3.10 | 0.01 | −0.03 |
| Cl51 | 3.83 | −2.39 0.03 −2.99 | 0.01 | 0.00 |
| Cl32 | 3.95 | −3.22 2.28 −0.14 | 0.03 | 0.00 |

VASP's levels round the last filled one were these, in eV.

```
 spin component 1
 k-point     1 :       0.2300   -0.1050   -0.2500
  band No.  band energies     occupation
    467      -0.0131      1.00000
    468       0.0341      1.00000
    469       0.0835      1.00000
    470       0.6281      1.00000
    471       0.8401      1.00000
    472       2.2018      1.00000
    473       2.8533      0.00000
    474       2.8928      0.00000
    475       2.9004      0.00000
    476       2.9178      0.00000
    477       2.9331      0.00000
    478       2.9418      0.00000
 spin component 2
 k-point     1 :       0.2300   -0.1050   -0.2500
  band No.  band energies     occupation
    419      -0.4653      1.00000
    420      -0.3994      1.00000
    421      -0.3500      1.00000
    422       0.5028      1.00000
    423       0.6546      1.00000
    424       1.5853      1.00000
    425       3.3246      0.00000
    426       3.4317      0.00000
    427       3.4788      0.00000
    428       3.5130      0.00000
    429       3.5271      0.00000
    430       3.5718      0.00000
```

The mean potential at the atoms differs from the perfect cell's so that −0.043 eV is added to each, and the perfect cell's highest filled level, −0.348 eV, is taken away. The shares are from VASP's projections on the atoms.

| Spin | Band | Level (eV) | Filling | Atoms spanned | Largest shares |
|---|---|---|---|---|---|
| up | 467 | 0.29 | 1.00 | 11.1 | Cr92 17%, Cr86 15%, Cl78 11% |
| up | 468 | 0.34 | 1.00 | 9.3 | Cr92 20%, Cr86 20%, Cl14 7% |
| up | 469 | 0.39 | 1.00 | 4.9 | Cl63 32%, Cr86 24%, Cr92 20% |
| up | 470 | 0.93 | 1.00 | 6.1 | S1 27%, Cr92 20%, Cr86 20% |
| up | 471 | 1.15 | 1.00 | 4 | S1 40%, Cr86 21%, Cr92 20% |
| up | 472 | 2.51 | 1.00 | 2.2 | S1 66%, Cr92 10%, Cr86 9% |
| up | 473 | 3.16 | 0.00 | 2.6 | Cr84 60%, Cl17 6%, Cl75 6% |
| down | 422 | 0.81 | 1.00 | 3.6 | S1 50%, Cl60 10%, Cl18 9% |
| down | 423 | 0.96 | 1.00 | 2.4 | S1 63%, Cl63 9%, Cr86 9% |
| down | 424 | 1.89 | 1.00 | 1.9 | S1 73%, Cr92 5%, Cr86 5% |
| down | 425 | 3.63 | 0.00 | 26.3 | Sn103 10%, Sn97 7%, Sn100 6% |

VASP's potentials at the atoms were these, in eV.

```
       1 -90.5539       2 -97.4174       3 -97.2135       4 -97.2994       5 -97.2614
       6 -97.4623       7 -97.3263       8 -97.4944       9 -97.2829      10 -97.4152
      11 -97.3376      12 -97.4241      13 -97.3434      14 -96.8911      15 -97.2889
      16 -97.3150      17 -97.4337      18 -96.9286      19 -97.2364      20 -97.3502
      21 -97.3681      22 -97.3063      23 -97.2841      24 -97.4190      25 -97.2671
      26 -97.3388      27 -97.3634      28 -97.3973      29 -97.3563      30 -97.4286
      31 -97.2600      32 -97.1900      33 -97.3347      34 -97.4041      35 -97.3972
      36 -96.9919      37 -97.2298      38 -97.3222      39 -97.3657      40 -96.6732
      41 -97.2179      42 -97.2028      43 -97.3212      44 -97.2448      45 -97.4000
      46 -97.3661      47 -97.3188      48 -97.2521      49 -97.4336      50 -97.2812
      51 -97.3255      52 -97.2818      53 -97.3674      54 -97.3655      55 -97.2257
      56 -96.9426      57 -97.3777      58 -97.3304      59 -97.2525      60 -96.9280
      61 -97.3197      62 -97.2788      63 -96.6834      64 -97.2685      65 -97.4006
      66 -97.1552      67 -97.4828      68 -97.3135      69 -97.3487      70 -97.4411
      71 -97.4005      72 -97.2762      73 -97.2976      74 -96.9212      75 -97.4455
      76 -97.3299      77 -97.1931      78 -96.6915      79 -97.3426      80 -97.3400
      81-160.6703      82-160.9898      83-160.8044      84-161.0763      85-160.9905
      86-159.7097      87-160.9626      88-160.9304      89-160.9589      90-160.9716
      91-160.9862      92-159.7371      93-160.8000      94-161.0412      95-160.6613
      96-160.9488      97-111.9639      98-111.8814      99-111.7906     100-111.9493
     101-111.8967     102-111.9214     103-111.9814     104-111.8883
```

The point-charge model gives +0.368 eV for the images. Beyond 6.60 Å the 56 far atoms' potentials differ from the model's by −0.053 V, with a scatter of 0.076 V. So E_corr = 0.368 − (−1)(−0.053) = +0.315 eV.

E_defect − E_perfect = −1013.3930 − (−1015.3131) = 1.920 eV.

With the second sampling of k the same atoms gave this.

```
   1 F= -.10135413E+04 E0= -.10135413E+04  d E =-.190582E-18  mag=    48.0000
```

There the difference is −1013.5413 − (−1015.4622) = 1.921 eV. The error bar is √(0.001² + 0.076² + 0.001²), which is rounded to 0.08 eV.

Against the pure elements, with E_F = 0, E_f = 1.920 + (0.315) + (−5.949) − (−7.876) + (−1)(−0.346) = 4.51 ± 0.08 eV. It becomes 4.51 + (0.02) − (0.00) = 4.52 eV when Cl-rich and 4.51 + (−0.90) − (−0.08) = 3.69 eV when Cl-poor.

##### Its transition levels

Its lowest states cross where E_F = (4.51 − (2.02))/1 = 2.49 eV, from 0 to −1.

#### The Nb-on-Sn substitute, on site Sn1

##### Charge +1

VASP printed this energy after each step of the relaxation, in eV, and then these last iterations.

```
   1 F= -.10180193E+04 E0= -.10180193E+04  d E =-.390475-105  mag=    48.0004
   1 F= -.10170600E+04 E0= -.10170600E+04  d E =-.101706E+04  mag=    48.0282
   2 F= -.10183267E+04 E0= -.10183267E+04  d E =-.101833E+04  mag=    48.0129
   3 F= -.10183574E+04 E0= -.10183574E+04  d E =-.101836E+04  mag=    48.0009
   4 F= -.10184132E+04 E0= -.10184132E+04  d E =-.101841E+04  mag=    47.9939
   5 F= -.10184200E+04 E0= -.10184200E+04  d E =-.101842E+04  mag=    48.0000
   6 F= -.10184220E+04 E0= -.10184220E+04  d E =-.101842E+04  mag=    48.0001
   1 F= -.10184219E+04 E0= -.10184219E+04  d E =-.679137E-53  mag=    48.0000
   1 F= -.10184235E+04 E0= -.10184235E+04  d E =-.483127E-52  mag=    48.0000
   1 F= -.10184321E+04 E0= -.10184321E+04  d E =-.635561E-42  mag=    48.0000
   1 F= -.10184231E+04 E0= -.10184231E+04  d E =-.633582E-50  mag=    48.0000
   1 F= -.10184098E+04 E0= -.10184098E+04  d E =-.251580E-72  mag=    47.9998
   1 F= -.10184209E+04 E0= -.10184209E+04  d E =-.140459E-55  mag=    48.0000
   1 F= -.10182625E+04 E0= -.10182625E+04  d E =-.386270E-16  mag=    48.0000
   1 F= -.10184226E+04 E0= -.10184226E+04  d E =-.254988-105  mag=    48.0016

       N       E                     dE             d eps       ncg     rms          rms(c)
...
DAV:  19    -0.101842555295E+04   -0.30265E-02   -0.38783E-02  2552   0.291E-01    0.263E-01
DAV:  20    -0.101842472830E+04    0.82465E-03   -0.50592E-03  2584   0.152E-01    0.231E-01
DAV:  21    -0.101842319229E+04    0.15360E-02   -0.21211E-03  2224   0.162E-01    0.186E-01
DAV:  22    -0.101842240893E+04    0.78336E-03   -0.33901E-03  2608   0.150E-01    0.140E-01
DAV:  23    -0.101842265239E+04   -0.24347E-03   -0.21717E-03  2064   0.809E-02    0.804E-02
DAV:  24    -0.101842259301E+04    0.59385E-04   -0.12578E-04  1184   0.429E-02
   1 F= -.10184226E+04 E0= -.10184226E+04  d E =-.254988-105  mag=    48.0016

  free  energy   TOTEN  =     -1018.42259301 eV
  energy  without entropy=    -1018.42259301  energy(sigma->0) =    -1018.42259301
```

At this charge every ion could keep its nominal one. It started from the perfect crystal's positions, slightly shaken. In 15 steps F fell by 0.40 eV, E0 ended at −1018.4226 eV, and the largest force ended at 0.051 eV/Å. The cell's moment is 48.00 μB, against 48.00 without the defect. The relaxation and the second sampling of k took 188 min of wall time on 16 CPU cores.

Its atoms are Cl 1 to 80, Cr 81 to 96, Nb 97 and Sn 98 to 104. These are the relaxed atoms nearest to the defect, and any others that moved far, with the moments that VASP found in their spheres.

| Atom | From the defect (Å) | Offset x, y, z (Å) | Moved (Å) | Moment (μB) |
|---|---|---|---|---|
| Nb97 (the defect's) | 0.00 | 0.00 0.00 0.00 | 0.02 | 0.00 |
| Cl50 | 2.22 | 2.13 0.19 0.56 | 0.10 | 0.00 |
| Cl6 | 2.22 | −1.18 −0.26 1.86 | 0.13 | 0.00 |
| Cl69 | 2.22 | −0.63 1.87 −1.02 | 0.06 | 0.00 |
| Cl27 | 2.23 | −0.29 −1.77 −1.32 | 0.13 | 0.00 |
| Cl14 | 3.94 | −3.84 0.08 −0.91 | 0.03 | −0.03 |
| Cl47 | 3.95 | 2.42 0.47 −3.09 | 0.09 | 0.00 |
| Cl11 | 4.16 | 1.52 −3.17 2.22 | 0.06 | 0.00 |
| Cl45 | 4.32 | 1.07 3.28 2.60 | 0.05 | 0.00 |
| Cl32 | 5.05 | −1.31 −4.85 0.59 | 0.06 | 0.00 |
| Cl2 | 5.12 | −3.82 −3.24 −1.09 | 0.01 | −0.03 |
| Cl39 | 5.16 | −3.15 −1.44 −3.82 | 0.02 | −0.03 |
| Cl19 | 5.19 | −4.57 −1.45 1.98 | 0.03 | −0.03 |
| Cl68 | 5.22 | 2.12 4.72 −0.66 | 0.04 | 0.00 |

VASP's levels round the last filled one were these, in eV.

```
 spin component 1
 k-point     1 :       0.2300   -0.1050   -0.2500
  band No.  band energies     occupation
    465      -0.3043      1.00000
    466      -0.2862      1.00000
    467      -0.2773      1.00000
    468      -0.2643      1.00000
    469      -0.2519      1.00000
    470      -0.2304      1.00000
    471       1.2716      0.00000
    472       1.2824      0.00000
    473       2.3867      0.00000
    474       2.4288      0.00000
    475       2.4571      0.00000
    476       2.8681      0.00000
 spin component 2
 k-point     1 :       0.2300   -0.1050   -0.2500
  band No.  band energies     occupation
    417      -0.6148      1.00000
    418      -0.5988      1.00000
    419      -0.5822      1.00000
    420      -0.5670      1.00000
    421      -0.5582      1.00000
    422      -0.5388      1.00000
    423       1.2744      0.00000
    424       1.2854      0.00000
    425       2.3918      0.00000
    426       2.4334      0.00000
    427       2.4716      0.00000
    428       3.4011      0.00000
```

The mean potential at the atoms differs from the perfect cell's so that +0.030 eV is added to each, and the perfect cell's highest filled level, −0.348 eV, is taken away. The shares are from VASP's projections on the atoms.

| Spin | Band | Level (eV) | Filling | Atoms spanned | Largest shares |
|---|---|---|---|---|---|
| up | 467 | 0.10 | 1.00 | 30.4 | Cl22 6%, Cr83 6%, Cr89 6% |
| up | 468 | 0.11 | 1.00 | 31.6 | Cl36 8%, Cr88 7%, Cl18 5% |
| up | 469 | 0.13 | 1.00 | 28.6 | Cr90 8%, Cl61 7%, Cl54 6% |
| up | 470 | 0.15 | 1.00 | 22.2 | Cl53 10%, Cl15 9%, Cr88 8% |
| up | 471 | 1.65 | 0.00 | 1.6 | Nb97 77%, Cl6 6%, Cl50 6% |
| up | 472 | 1.66 | 0.00 | 1.6 | Nb97 77%, Cl50 6%, Cl6 6% |
| up | 473 | 2.77 | 0.00 | 1.8 | Nb97 74%, Cl27 10%, Cl69 6% |
| up | 474 | 2.81 | 0.00 | 1.8 | Nb97 73%, Cl69 8%, Cl6 7% |
| up | 475 | 2.84 | 0.00 | 1.9 | Nb97 71%, Cl50 9%, Cl6 7% |
| down | 422 | −0.16 | 1.00 | 23.5 | Cl36 12%, Cl3 11%, Cl61 4% |
| down | 423 | 1.65 | 0.00 | 1.6 | Nb97 77%, Cl6 6%, Cl50 6% |
| down | 424 | 1.66 | 0.00 | 1.6 | Nb97 77%, Cl50 6%, Cl6 6% |
| down | 425 | 2.77 | 0.00 | 1.8 | Nb97 74%, Cl27 10%, Cl69 6% |
| down | 426 | 2.81 | 0.00 | 1.8 | Nb97 74%, Cl6 8%, Cl69 8% |
| down | 427 | 2.85 | 0.00 | 1.8 | Nb97 74%, Cl50 10%, Cl6 7% |

VASP's potentials at the atoms were these, in eV.

```
       1 -97.2089       2 -97.3408       3 -97.1697       4 -97.2829       5 -97.3720
       6 -99.2305       7 -97.1569       8 -97.1148       9 -97.2374      10 -96.9959
      11 -97.4070      12 -97.1363      13 -97.3001      14 -97.5176      15 -97.1953
      16 -97.2754      17 -97.2323      18 -97.1847      19 -97.3592      20 -97.2173
      21 -97.3477      22 -97.2283      23 -97.1958      24 -97.2239      25 -97.1744
      26 -97.0542      27 -99.2274      28 -97.2459      29 -97.0729      30 -97.3730
      31 -97.3631      32 -97.2726      33 -97.3657      34 -97.2171      35 -97.2829
      36 -97.1783      37 -97.1794      38 -97.2283      39 -97.3516      40 -97.3209
      41 -97.2715      42 -97.2350      43 -97.3833      44 -97.2560      45 -97.4313
      46 -97.0176      47 -97.5326      48 -97.0993      49 -97.2529      50 -99.2348
      51 -97.3376      52 -97.1743      53 -97.1876      54 -97.2299      55 -97.3604
      56 -97.3328      57 -97.2537      58 -97.2835      59 -97.2096      60 -97.2595
      61 -97.1706      62 -97.2708      63 -97.3242      64 -97.3282      65 -97.2473
      66 -97.3131      67 -97.1301      68 -97.2722      69 -99.2276      70 -97.1162
      71 -97.1437      72 -97.2456      73 -97.2879      74 -97.2652      75 -97.2996
      76 -97.3804      77 -97.3574      78 -97.2769      79 -97.1714      80 -97.2048
      81-161.0028      82-161.0660      83-160.8615      84-160.9088      85-160.9162
      86-160.9639      87-160.8869      88-160.8345      89-160.8532      90-160.8819
      91-160.9537      92-160.9608      93-160.9213      94-160.8507      95-160.9572
      96-161.0270      97 -47.2168      98-111.5901      99-111.7123     100-111.9283
     101-111.8585     102-111.7278     103-111.6566     104-111.8541
```

The point-charge model gives +0.368 eV for the images. Beyond 6.60 Å the 70 far atoms' potentials differ from the model's by +0.025 V, with a scatter of 0.049 V. So E_corr = 0.368 − (+1)(0.025) = +0.343 eV.

E_defect − E_perfect = −1018.4226 − (−1015.3131) = −3.110 eV.

With the second sampling of k the same atoms gave this.

```
   1 F= -.10185725E+04 E0= -.10185725E+04  d E =-.357049E-11  mag=    47.9999
```

There the difference is −1018.5725 − (−1015.4622) = −3.110 eV. The error bar is √(0.001² + 0.049² + 0.011²), which is rounded to 0.05 eV.

Against the pure elements, with E_F = 0, E_f = −3.110 + (0.343) + (−24.336) − (−24.534) + (+1)(−0.346) = −2.91 ± 0.05 eV. It becomes −2.91 + (−5.01) − (−8.19) = 0.27 eV when Cl-rich and −2.91 + (−1.35) − (−3.61) = −0.65 eV when Cl-poor.

##### Charge 0

VASP printed this energy after each step of the relaxation, in eV, and then these last iterations.

```
   1 F= -.10163491E+04 E0= -.10163491E+04  d E =-.264726E-41  mag=    49.0006
   1 F= -.10159190E+04 E0= -.10159189E+04  d E =-.101592E+04  mag=    48.9997
   2 F= -.10165741E+04 E0= -.10165741E+04  d E =-.101657E+04  mag=    48.9996
   3 F= -.10165749E+04 E0= -.10165749E+04  d E =-.101657E+04  mag=    49.0001
   4 F= -.10166201E+04 E0= -.10166201E+04  d E =-.101662E+04  mag=    49.0000
   5 F= -.10166228E+04 E0= -.10166228E+04  d E =-.101662E+04  mag=    49.0000
   6 F= -.10166244E+04 E0= -.10166244E+04  d E =-.101662E+04  mag=    48.9999
   7 F= -.10166260E+04 E0= -.10166260E+04  d E =-.101663E+04  mag=    49.0000
   8 F= -.10166283E+04 E0= -.10166283E+04  d E =-.101663E+04  mag=    48.9996
   9 F= -.10166293E+04 E0= -.10166293E+04  d E =-.101663E+04  mag=    49.0000
  10 F= -.10166306E+04 E0= -.10166306E+04  d E =-.101663E+04  mag=    49.0000
  11 F= -.10166320E+04 E0= -.10166320E+04  d E =-.101663E+04  mag=    48.9999
   1 F= -.10166326E+04 E0= -.10166326E+04  d E =-.424915E-42  mag=    49.0000
   1 F= -.10165223E+04 E0= -.10165223E+04  d E =-.336225E-18  mag=    47.0011
   1 F= -.10166267E+04 E0= -.10166267E+04  d E =-.105622E-51  mag=    47.0000

       N       E                     dE             d eps       ncg     rms          rms(c)
...
DAV:  15    -0.101662624312E+04   -0.16186E-01   -0.16119E-01  2680   0.647E-01    0.153E+00
DAV:  16    -0.101662790164E+04   -0.16585E-02   -0.19036E-02  3168   0.303E-01    0.161E+00
DAV:  17    -0.101662766124E+04    0.24040E-03   -0.53980E-03  2416   0.235E-01    0.166E+00
DAV:  18    -0.101662722844E+04    0.43280E-03   -0.71131E-03  2600   0.204E-01    0.955E-01
DAV:  19    -0.101662686427E+04    0.36417E-03   -0.58667E-03  2696   0.163E-01    0.555E-01
DAV:  20    -0.101662666128E+04    0.20300E-03   -0.14182E-03  1952   0.925E-02
   1 F= -.10166267E+04 E0= -.10166267E+04  d E =-.105622E-51  mag=    47.0000

  free  energy   TOTEN  =     -1016.62666128 eV
  energy  without entropy=    -1016.62666128  energy(sigma->0) =    -1016.62666128
```

It has 1 electron more than the nominal charges would give. It started from PET-MAD's structure, with the bonds round one or two ions bent to hold the extra charge, slightly shaken. In 15 steps F fell by 0.28 eV, E0 ended at −1016.6267 eV, and the largest force ended at 0.098 eV/Å. The cell's moment is 47.00 μB, against 48.00 without the defect. The relaxation and the second sampling of k took 72 min of wall time on 16 CPU cores.

Its atoms are Cl 1 to 80, Cr 81 to 96, Nb 97 and Sn 98 to 104. These are the relaxed atoms nearest to the defect, and any others that moved far, with the moments that VASP found in their spheres.

| Atom | From the defect (Å) | Offset x, y, z (Å) | Moved (Å) | Moment (μB) |
|---|---|---|---|---|
| Nb97 (the defect's) | 0.00 | 0.00 0.00 0.00 | 0.02 | −0.84 |
| Cl50 | 2.27 | 2.21 0.31 0.46 | 0.15 | −0.01 |
| Cl6 | 2.28 | −1.32 −0.37 1.82 | 0.10 | −0.01 |
| Cl69 | 2.28 | −0.67 2.01 −0.85 | 0.21 | −0.01 |
| Cl27 | 2.30 | −0.10 −1.90 −1.29 | 0.20 | −0.01 |
| Cl14 | 3.98 | −3.87 0.11 −0.93 | 0.01 | −0.03 |
| Cl47 | 4.07 | 2.47 0.51 −3.19 | 0.03 | 0.00 |
| Cl11 | 4.17 | 1.53 −3.16 2.24 | 0.02 | 0.00 |
| Cl45 | 4.40 | 1.08 3.35 2.64 | 0.02 | 0.00 |
| Cl32 | 5.11 | −1.34 −4.89 0.62 | 0.03 | 0.00 |
| Cl2 | 5.11 | −3.82 −3.21 −1.10 | 0.01 | −0.03 |
| Cl39 | 5.16 | −3.15 −1.40 −3.83 | 0.01 | −0.03 |
| Cl19 | 5.21 | −4.62 −1.43 1.95 | 0.02 | −0.03 |
| Cl71 | 5.22 | 0.69 −0.95 5.08 | 0.02 | 0.00 |

VASP's levels round the last filled one were these, in eV.

```
 spin component 1
 k-point     1 :       0.2300   -0.1050   -0.2500
  band No.  band energies     occupation
    465      -0.4237      1.00000
    466      -0.4155      1.00000
    467      -0.4126      1.00000
    468      -0.4103      1.00000
    469      -0.4092      1.00000
    470      -0.3961      1.00000
    471       2.8147      0.00000
    472       2.8382      0.00000
    473       2.8499      0.00000
    474       2.8642      0.00000
    475       2.8697      0.00000
    476       2.8726      0.00000
 spin component 2
 k-point     1 :       0.2300   -0.1050   -0.2500
  band No.  band energies     occupation
    418      -0.7260      1.00000
    419      -0.7247      1.00000
    420      -0.7050      1.00000
    421      -0.7025      1.00000
    422      -0.6843      1.00000
    423       2.3031      1.00000
    424       2.8946      0.00000
    425       3.4297      0.00000
    426       3.5457      0.00000
    427       3.5624      0.00000
    428       3.5955      0.00000
    429       3.6184      0.00000
```

The mean potential at the atoms differs from the perfect cell's so that +0.045 eV is added to each, and the perfect cell's highest filled level, −0.348 eV, is taken away. The shares are from VASP's projections on the atoms.

| Spin | Band | Level (eV) | Filling | Atoms spanned | Largest shares |
|---|---|---|---|---|---|
| up | 470 | 0.00 | 1.00 | 39.3 | Cr88 5%, Cl15 5%, Cl53 5% |
| up | 471 | 3.21 | 0.00 | 4.1 | Cr82 45%, Cr92 16%, Cr84 9% |
| down | 423 | 2.70 | 1.00 | 1.6 | Nb97 78%, Cl50 6%, Cl6 6% |
| down | 424 | 3.29 | 0.00 | 1.5 | Nb97 80%, Cl50 5%, Cl69 5% |

E_defect − E_perfect = −1016.6267 − (−1015.3131) = −1.314 eV.

With the second sampling of k the same atoms gave this.

```
   1 F= -.10167764E+04 E0= -.10167764E+04  d E =-.143059E-22  mag=    47.0002
```

There the difference is −1016.7764 − (−1015.4622) = −1.314 eV. The error bar is √(0.001² + 0.010²), which is rounded to 0.01 eV.

Against the pure elements, with E_F = 0, E_f = −1.314 + (−24.336) − (−24.534) = −1.12 ± 0.01 eV. It becomes −1.12 + (−5.01) − (−8.19) = 2.07 eV when Cl-rich and −1.12 + (−1.35) − (−3.61) = 1.15 eV when Cl-poor.

##### Charge −1

VASP printed this energy after each step of the relaxation, in eV, and then these last iterations.

```
   1 F= -.10137818E+04 E0= -.10137787E+04  d E =-.609907E-02  mag=    47.8454
   1 F= -.10139007E+04 E0= -.10138988E+04  d E =-.101390E+04  mag=    47.9871
   2 F= -.10139062E+04 E0= -.10139042E+04  d E =-.101391E+04  mag=    48.0004
   3 F= -.10139228E+04 E0= -.10139207E+04  d E =-.101392E+04  mag=    48.0006
   4 F= -.10139299E+04 E0= -.10139273E+04  d E =-.101393E+04  mag=    47.9994
   5 F= -.10137595E+04 E0= -.10137595E+04  d E =-.101376E+04  mag=    48.0031
   6 F= -.10139617E+04 E0= -.10139579E+04  d E =-.101396E+04  mag=    48.0001
   7 F= -.10139868E+04 E0= -.10139868E+04  d E =-.101399E+04  mag=    47.9995
   8 F= -.10140045E+04 E0= -.10140045E+04  d E =-.101400E+04  mag=    47.9999
   9 F= -.10140402E+04 E0= -.10140402E+04  d E =-.101404E+04  mag=    48.0001
  10 F= -.10138407E+04 E0= -.10138407E+04  d E =-.101384E+04  mag=    48.0000
  11 F= -.10140389E+04 E0= -.10140389E+04  d E =-.101404E+04  mag=    48.0000
  12 F= -.10140621E+04 E0= -.10140621E+04  d E =-.101406E+04  mag=    48.0002
  13 F= -.10140874E+04 E0= -.10140874E+04  d E =-.101409E+04  mag=    47.9998
  14 F= -.10140978E+04 E0= -.10140978E+04  d E =-.101410E+04  mag=    48.0000
  15 F= -.10141115E+04 E0= -.10141115E+04  d E =-.101411E+04  mag=    48.0000
  16 F= -.10140984E+04 E0= -.10140984E+04  d E =-.101410E+04  mag=    48.0000
  17 F= -.10141241E+04 E0= -.10141241E+04  d E =-.101412E+04  mag=    48.0000
  18 F= -.10141275E+04 E0= -.10141275E+04  d E =-.101413E+04  mag=    47.9999
  19 F= -.10141319E+04 E0= -.10141319E+04  d E =-.101413E+04  mag=    48.0000
  20 F= -.10141317E+04 E0= -.10141317E+04  d E =-.101413E+04  mag=    48.0000
  21 F= -.10141358E+04 E0= -.10141358E+04  d E =-.101414E+04  mag=    48.0001
   1 F= -.10141371E+04 E0= -.10141371E+04  d E =-.232489E-17  mag=    48.0000
   1 F= -.10139322E+04 E0= -.10139322E+04  d E =-.243745E-17  mag=    48.0005
   1 F= -.10141372E+04 E0= -.10141372E+04  d E =-.644105E-29  mag=    48.0074

       N       E                     dE             d eps       ncg     rms          rms(c)
...
DAV:  14    -0.101415852450E+04    0.14924E-01   -0.85531E-02  3224   0.650E-01    0.636E-01
DAV:  15    -0.101414537602E+04    0.13148E-01   -0.57174E-02  3152   0.625E-01    0.461E-01
DAV:  16    -0.101413696846E+04    0.84076E-02   -0.42411E-02  3104   0.550E-01    0.303E-01
DAV:  17    -0.101413687255E+04    0.95912E-04   -0.27962E-02  3136   0.313E-01    0.352E-01
DAV:  18    -0.101413710575E+04   -0.23320E-03   -0.40714E-03  2296   0.121E-01    0.383E-01
DAV:  19    -0.101413717044E+04   -0.64690E-04   -0.31225E-04  1232   0.500E-02
   1 F= -.10141372E+04 E0= -.10141372E+04  d E =-.644105E-29  mag=    48.0074

  free  energy   TOTEN  =     -1014.13717044 eV
  energy  without entropy=    -1014.13717044  energy(sigma->0) =    -1014.13717044
```

It has 2 electrons more than the nominal charges would give. It started from the neutral state's atoms. In 25 steps F fell by 0.36 eV, E0 ended at −1014.1372 eV, and the largest force ended at 0.113 eV/Å. The cell's moment is 48.00 μB, against 48.00 without the defect. The relaxation and the second sampling of k took 137 min of wall time on 16 CPU cores.

Its atoms are Cl 1 to 80, Cr 81 to 96, Nb 97 and Sn 98 to 104. These are the relaxed atoms nearest to the defect, and any others that moved far, with the moments that VASP found in their spheres.

| Atom | From the defect (Å) | Offset x, y, z (Å) | Moved (Å) | Moment (μB) |
|---|---|---|---|---|
| Nb97 (the defect's) | 0.00 | 0.00 0.00 0.00 | 0.63 | −0.85 |
| Cl6 | 2.30 | −0.84 −0.27 2.12 | 0.16 | −0.02 |
| Cl27 | 2.30 | 0.21 −1.89 −1.30 | 0.24 | 0.02 |
| Cl69 | 2.31 | −0.20 2.20 −0.66 | 0.29 | 0.00 |
| Cl50 | 2.31 | 2.23 0.15 0.60 | 0.62 | −0.02 |
| Cl14 | 2.92 | −2.82 0.03 −0.75 | 0.50 | 0.00 |
| Cl47 | 4.30 | 3.04 0.55 −2.99 | 0.09 | 0.00 |
| Cl11 | 4.53 | 2.04 −3.15 2.53 | 0.07 | 0.00 |
| Cl2 | 4.59 | −3.12 −3.26 −0.85 | 0.16 | −0.03 |
| Cl39 | 4.66 | −2.47 −1.43 −3.69 | 0.17 | −0.03 |
| Cl45 | 4.74 | 1.64 3.38 2.89 | 0.02 | 0.00 |
| Cr81 | 4.83 | −4.14 −1.49 −2.00 | 0.23 | 2.82 |
| Cl43 | 4.88 | −3.92 2.05 2.06 | 0.13 | −0.03 |
| Cl19 | 4.88 | −4.07 −1.41 2.31 | 0.10 | −0.03 |

VASP's levels round the last filled one were these, in eV.

```
 spin component 1
 k-point     1 :       0.2300   -0.1050   -0.2500
  band No.  band energies     occupation
    466      -0.1608      1.00000
    467      -0.0809      1.00000
    468       0.4619      1.00000
    469       0.9132      1.00000
    470       1.0522      1.00000
    471       2.1176      1.00000
    472       2.7529      0.00000
    473       2.7915      0.00000
    474       2.8245      0.00000
    475       2.8307      0.00000
    476       2.8385      0.00000
    477       2.8443      0.00000
 spin component 2
 k-point     1 :       0.2300   -0.1050   -0.2500
  band No.  band energies     occupation
    418      -0.4788      1.00000
    419      -0.4639      1.00000
    420      -0.4041      1.00000
    421      -0.3338      1.00000
    422      -0.2794      1.00000
    423       2.4190      1.00000
    424       3.0259      0.00000
    425       3.3076      0.00000
    426       3.4129      0.00000
    427       3.4397      0.00000
    428       3.4929      0.00000
    429       3.5111      0.00000
```

The mean potential at the atoms differs from the perfect cell's so that −0.011 eV is added to each, and the perfect cell's highest filled level, −0.348 eV, is taken away. The shares are from VASP's projections on the atoms.

| Spin | Band | Level (eV) | Filling | Atoms spanned | Largest shares |
|---|---|---|---|---|---|
| up | 466 | 0.18 | 1.00 | 10.6 | Cl33 23%, Cr85 12%, Cl40 9% |
| up | 467 | 0.26 | 1.00 | 10.3 | Cl33 17%, Cl40 15%, Cl19 14% |
| up | 468 | 0.80 | 1.00 | 1.9 | Cr82 71%, Cl19 11%, Cl40 8% |
| up | 469 | 1.25 | 1.00 | 1.4 | Cr82 84%, Cl21 9% |
| up | 470 | 1.39 | 1.00 | 1.5 | Cr82 82%, Cl43 7%, Cl33 4% |
| up | 471 | 2.46 | 1.00 | 1.7 | Cr82 76%, Cl33 10%, Cl14 6% |
| up | 472 | 3.09 | 0.00 | 2.7 | Cr90 60%, Cr92 11%, Cl54 6% |
| down | 423 | 2.76 | 1.00 | 1.6 | Nb97 79%, Cl50 7%, Cl6 7% |
| down | 424 | 3.36 | 0.00 | 1.5 | Nb97 82%, Cl27 6%, Cl50 5% |

VASP's potentials at the atoms were these, in eV.

```
       1 -97.3645       2 -97.3454       3 -97.4743       4 -97.3076       5 -97.2968
       6 -96.7868       7 -97.4824       8 -97.3613       9 -97.4587      10 -97.3682
      11 -97.2123      12 -97.3660      13 -97.3415      14 -96.7902      15 -97.4293
      16 -97.4686      17 -97.4086      18 -97.3760      19 -96.7068      20 -97.1722
      21 -96.8113      22 -97.1891      23 -97.4111      24 -97.2608      25 -97.4484
      26 -97.3474      27 -97.1372      28 -97.2106      29 -97.4292      30 -97.4267
      31 -97.3789      32 -97.0974      33 -96.3629      34 -97.2534      35 -97.4618
      36 -97.4091      37 -97.3988      38 -97.4196      39 -97.2706      40 -96.7843
      41 -97.4407      42 -97.4666      43 -96.7737      44 -97.4442      45 -97.4758
      46 -97.4176      47 -97.4495      48 -97.3412      49 -97.4841      50 -96.5715
      51 -97.4168      52 -97.3729      53 -97.4199      54 -97.5465      55 -97.2981
      56 -97.4781      57 -97.4108      58 -97.2761      59 -97.4968      60 -97.4484
      61 -97.4726      62 -97.4424      63 -97.4060      64 -97.4325      65 -97.4108
      66 -97.3528      67 -97.5111      68 -97.3976      69 -96.9048      70 -97.4284
      71 -97.3704      72 -97.3650      73 -97.5613      74 -97.4426      75 -97.4351
      76 -97.2573      77 -97.2499      78 -97.4094      79 -97.4144      80 -97.4889
      81-160.8436      82-157.7763      83-160.9863      84-161.0683      85-160.6491
      86-161.0369      87-161.0228      88-161.0874      89-161.1028      90-161.1786
      91-161.0209      92-161.1104      93-161.1176      94-160.9796      95-161.0311
      96-160.7799      97 -44.4023      98-111.9724      99-111.9711     100-111.9578
     101-111.7576     102-111.9471     103-111.9585     104-112.0083
```

Cr82, 5.1 Å away, lies 3.2 V from the far atoms' median, and its moment has gone from 2.81 to 3.49 μB, so it holds a carrier. So the alignment leaves out Cl33.

The point-charge model gives +0.368 eV for the images. Beyond 6.60 Å the 66 remaining far atoms' potentials differ from the model's by −0.028 V, with a scatter of 0.107 V. So E_corr = 0.368 − (−1)(−0.028) = +0.340 eV.

E_defect − E_perfect = −1014.1372 − (−1015.3131) = 1.176 eV.

With the second sampling of k the same atoms gave this.

```
   1 F= -.10142856E+04 E0= -.10142856E+04  d E =-.192640E-66  mag=    48.0000
```

There the difference is −1014.2856 − (−1015.4622) = 1.177 eV. The error bar is √(0.001² + 0.107² + 0.002²), which is rounded to 0.11 eV.

Against the pure elements, with E_F = 0, E_f = 1.176 + (0.340) + (−24.336) − (−24.534) + (−1)(−0.346) = 2.06 ± 0.11 eV. It becomes 2.06 + (−5.01) − (−8.19) = 5.24 eV when Cl-rich and 2.06 + (−1.35) − (−3.61) = 4.33 eV when Cl-poor.

##### Its transition levels

Its lowest states cross where E_F = (−1.12 − (−2.91))/1 = 1.80 eV, from +1 to 0 and E_F = (2.06 − (−1.12))/1 = 3.18 eV, from 0 to −1.

#### The Sc-on-Sn substitute, on site Sn1

##### Charge +1

VASP printed this energy after each step of the relaxation, in eV, and then these last iterations.

```
   1 F= -.10038799E+04 E0= -.10038726E+04  d E =-.146013E-01  mag=    47.3089
   1 F= -.10042226E+04 E0= -.10042222E+04  d E =-.100422E+04  mag=    46.5181
   2 F= -.10043660E+04 E0= -.10043658E+04  d E =-.100437E+04  mag=    48.0001
   3 F= -.10044560E+04 E0= -.10044560E+04  d E =-.100446E+04  mag=    47.9990
   4 F= -.10045811E+04 E0= -.10045811E+04  d E =-.100458E+04  mag=    47.9945
   5 F= -.10046289E+04 E0= -.10046289E+04  d E =-.100463E+04  mag=    48.0062
   6 F= -.10046465E+04 E0= -.10046465E+04  d E =-.100465E+04  mag=    48.0014
   7 F= -.10046630E+04 E0= -.10046630E+04  d E =-.100466E+04  mag=    47.9991
   8 F= -.10046763E+04 E0= -.10046763E+04  d E =-.100468E+04  mag=    48.0016
   9 F= -.10046912E+04 E0= -.10046912E+04  d E =-.100469E+04  mag=    48.0008
  10 F= -.10047227E+04 E0= -.10047227E+04  d E =-.100472E+04  mag=    48.0061
  11 F= -.10047260E+04 E0= -.10047260E+04  d E =-.100473E+04  mag=    48.0039
  12 F= -.10047642E+04 E0= -.10047642E+04  d E =-.100476E+04  mag=    48.0007
  13 F= -.10047893E+04 E0= -.10047893E+04  d E =-.100479E+04  mag=    48.0003
  14 F= -.10048133E+04 E0= -.10048133E+04  d E =-.100481E+04  mag=    48.0012
  15 F= -.10048219E+04 E0= -.10048219E+04  d E =-.100482E+04  mag=    47.9999
  16 F= -.10048264E+04 E0= -.10048264E+04  d E =-.100483E+04  mag=    47.9997
  17 F= -.10048309E+04 E0= -.10048309E+04  d E =-.100483E+04  mag=    48.0004
  18 F= -.10048318E+04 E0= -.10048318E+04  d E =-.100483E+04  mag=    47.9999
   1 F= -.10048333E+04 E0= -.10048333E+04  d E =-.339376E-32  mag=    48.0000
   1 F= -.10046078E+04 E0= -.10046078E+04  d E =-.418142E-65  mag=    47.9999
   1 F= -.10048313E+04 E0= -.10048313E+04  d E =-.184090E-38  mag=    47.9993

       N       E                     dE             d eps       ncg     rms          rms(c)
...
DAV:  17    -0.100482967149E+04    0.14073E-02   -0.43355E-02  2452   0.589E-01    0.567E-01
DAV:  18    -0.100483091456E+04   -0.12431E-02   -0.29955E-02  2872   0.294E-01    0.252E-01
DAV:  19    -0.100483135441E+04   -0.43985E-03   -0.42974E-03  2596   0.115E-01    0.166E-01
DAV:  20    -0.100483108846E+04    0.26594E-03   -0.76030E-04  1600   0.895E-02    0.142E-01
DAV:  21    -0.100483115300E+04   -0.64539E-04   -0.28638E-03  2480   0.116E-01    0.784E-02
DAV:  22    -0.100483125310E+04   -0.10010E-03   -0.72511E-04  1560   0.597E-02
   1 F= -.10048313E+04 E0= -.10048313E+04  d E =-.184090E-38  mag=    47.9993

  free  energy   TOTEN  =     -1004.83125310 eV
  energy  without entropy=    -1004.83125310  energy(sigma->0) =    -1004.83125310
```

It has 2 holes more than the nominal charges would give. It started from the neutral state's atoms. In 22 steps F fell by 0.95 eV, E0 ended at −1004.8312 eV, and the largest force ended at 0.099 eV/Å. The cell's moment is 48.00 μB, against 48.00 without the defect. The relaxation and the second sampling of k took 190 min of wall time on 16 CPU cores.

Its atoms are Cl 1 to 80, Sc 81, Cr 82 to 97 and Sn 98 to 104. These are the relaxed atoms nearest to the defect, and any others that moved far, with the moments that VASP found in their spheres.

| Atom | From the defect (Å) | Offset x, y, z (Å) | Moved (Å) | Moment (μB) |
|---|---|---|---|---|
| Sc81 (the defect's) | 0.00 | 0.00 0.00 0.00 | 1.75 | 0.00 |
| Cl6 | 2.26 | −1.81 0.49 1.26 | 0.72 | 0.00 |
| Cl27 | 2.27 | −0.36 −0.87 −2.07 | 0.67 | 0.00 |
| Cl11 | 2.54 | 1.12 −1.88 1.29 | 0.37 | 0.00 |
| Cl69 | 2.58 | 0.67 2.42 −0.61 | 2.35 | 0.01 |
| Cl50 | 2.64 | 2.24 1.37 0.34 | 0.76 | 0.00 |
| Cl32 | 3.91 | −1.85 −3.45 0.02 | 0.17 | 0.00 |
| Sn101 | 3.99 | 0.34 −3.96 0.29 | 0.46 | 0.00 |
| Cl71 | 4.43 | 0.30 0.44 4.40 | 0.15 | 0.00 |
| Cl76 | 4.45 | 4.20 0.11 1.49 | 0.14 | −0.04 |
| Cl28 | 4.73 | 1.63 −4.15 −1.56 | 0.31 | 0.00 |
| Cl47 | 4.84 | 2.21 1.88 −3.87 | 0.24 | 0.00 |
| Cl2 | 4.92 | −4.28 −1.67 −1.77 | 0.01 | −0.03 |
| Cl14 | 4.92 | −4.35 1.67 −1.58 | 0.06 | −0.03 |

These pairs are much closer than any of their kind in the perfect crystal: Cl–Cl at 2.11 Å and Cl–Cl at 2.60 Å.

VASP's levels round the last filled one were these, in eV.

```
 spin component 1
 k-point     1 :       0.2300   -0.1050   -0.2500
  band No.  band energies     occupation
    465      -0.3586      1.00000
    466      -0.3375      1.00000
    467      -0.3170      1.00000
    468      -0.3083      1.00000
    469      -0.3001      1.00000
    470      -0.2860      1.00000
    471       1.3713      0.00000
    472       2.6024      0.00000
    473       2.6338      0.00000
    474       2.8007      0.00000
    475       2.8396      0.00000
    476       2.8440      0.00000
 spin component 2
 k-point     1 :       0.2300   -0.1050   -0.2500
  band No.  band energies     occupation
    417      -0.6594      1.00000
    418      -0.6504      1.00000
    419      -0.6286      1.00000
    420      -0.6151      1.00000
    421      -0.6008      1.00000
    422      -0.5920      1.00000
    423       1.3540      0.00000
    424       2.7580      0.00000
    425       3.5141      0.00000
    426       3.5971      0.00000
    427       3.6720      0.00000
    428       3.7118      0.00000
```

The mean potential at the atoms differs from the perfect cell's so that +0.064 eV is added to each, and the perfect cell's highest filled level, −0.348 eV, is taken away. The shares are from VASP's projections on the atoms.

| Spin | Band | Level (eV) | Filling | Atoms spanned | Largest shares |
|---|---|---|---|---|---|
| up | 468 | 0.10 | 1.00 | 35.9 | Cl61 7%, Cr89 5%, Cl3 5% |
| up | 469 | 0.11 | 1.00 | 37.9 | Cl37 5%, Cr86 5%, Cr89 4% |
| up | 470 | 0.13 | 1.00 | 28 | Cl36 9%, Cr84 7%, Cr89 6% |
| up | 471 | 1.78 | 0.00 | 2.8 | Cl50 45%, Cl69 37%, Cl76 13% |
| up | 472 | 3.01 | 0.00 | 2.2 | Cr97 66%, Cr92 8%, Cl55 8% |
| up | 473 | 3.05 | 0.00 | 2.3 | Cr92 65%, Cl62 8%, Cr97 8% |
| down | 422 | −0.18 | 1.00 | 36.5 | Cl17 5%, Cl13 5%, Cl41 5% |
| down | 423 | 1.77 | 0.00 | 2.7 | Cl50 46%, Cl69 39%, Cl76 11% |

VASP's potentials at the atoms were these, in eV.

```
       1 -97.3457       2 -97.2720       3 -97.2494       4 -97.2752       5 -97.9149
       6 -96.6830       7 -97.1781       8 -97.0887       9 -97.2242      10 -97.2047
      11 -98.5352      12 -97.0785      13 -97.2602      14 -97.3154      15 -97.2620
      16 -97.3448      17 -97.2518      18 -97.2434      19 -97.3175      20 -97.2886
      21 -97.4707      22 -97.2631      23 -97.3036      24 -97.2839      25 -97.1522
      26 -97.0685      27 -96.8117      28 -97.8644      29 -97.3845      30 -97.1572
      31 -97.1027      32 -97.8335      33 -97.4596      34 -97.2782      35 -97.3085
      36 -97.2356      37 -97.2302      38 -97.2739      39 -97.2339      40 -97.3398
      41 -97.2475      42 -97.2951      43 -97.4853      44 -97.3162      45 -97.3032
      46 -97.2029      47 -97.1878      48 -97.0968      49 -97.2169      50-100.0189
      51 -97.2694      52 -97.1316      53 -97.2573      54 -97.3127      55 -97.4841
      56 -97.3382      57 -97.4378      58 -97.4713      59 -97.2777      60 -97.2744
      61 -97.2438      62 -97.4573      63 -97.2571      64 -97.4945      65 -97.1450
      66 -97.0826      67 -97.3044      68 -97.1843      69 -99.4832      70 -97.1481
      71 -97.1587      72 -97.1897      73 -97.3546      74 -97.2911      75 -97.5059
      76 -98.4708      77 -97.4866      78 -97.3107      79 -97.2509      80 -97.2665
      81 -54.5360      82-160.9271      83-161.0492      84-160.9070      85-161.0354
      86-160.9425      87-160.9147      88-160.9139      89-160.9027      90-160.9308
      91-160.9613      92-161.2262      93-160.9514      94-160.9950      95-160.9447
      96-161.0150      97-161.2538      98-111.8053      99-111.6902     100-111.6755
     101-112.5464     102-111.6759     103-111.6838     104-111.7815
```

The point-charge model gives +0.368 eV for the images. Beyond 6.60 Å the 66 far atoms' potentials differ from the model's by +0.080 V, with a scatter of 0.067 V. So E_corr = 0.368 − (+1)(0.080) = +0.289 eV.

E_defect − E_perfect = −1004.8312 − (−1015.3131) = 10.482 eV.

With the second sampling of k the same atoms gave this.

```
   1 F= -.10049805E+04 E0= -.10049805E+04  d E =-.246102E-71  mag=    48.0000
```

There the difference is −1004.9805 − (−1015.4622) = 10.482 eV. The error bar is √(0.000² + 0.067² + 0.005²), which is rounded to 0.07 eV.

Against the pure elements, with E_F = 0, E_f = 10.482 + (0.289) + (−24.336) − (−11.085) + (+1)(−0.346) = −2.83 ± 0.07 eV. It becomes −2.83 + (−5.01) − (−9.41) = 1.58 eV when Cl-rich and −2.83 + (−1.35) − (−6.67) = 2.49 eV when Cl-poor.

##### Charge 0

VASP printed this energy after each step of the relaxation, in eV, and then these last iterations.

```
   1 F= -.10037264E+04 E0= -.10037215E+04  d E =-.991971E-02  mag=    47.0011
   1 F= -.10041490E+04 E0= -.10041456E+04  d E =-.100415E+04  mag=    48.7514
   2 F= -.10041715E+04 E0= -.10041683E+04  d E =-.100417E+04  mag=    48.7463
   3 F= -.10041821E+04 E0= -.10041789E+04  d E =-.100418E+04  mag=    48.7705
   4 F= -.10041853E+04 E0= -.10041825E+04  d E =-.100419E+04  mag=    48.7915
   5 F= -.10041829E+04 E0= -.10041808E+04  d E =-.100418E+04  mag=    48.8804
   6 F= -.10041922E+04 E0= -.10041902E+04  d E =-.100419E+04  mag=    48.8822
   7 F= -.10042248E+04 E0= -.10042248E+04  d E =-.100422E+04  mag=    48.9899
   8 F= -.10042663E+04 E0= -.10042663E+04  d E =-.100427E+04  mag=    49.0052
   9 F= -.10043011E+04 E0= -.10043011E+04  d E =-.100430E+04  mag=    48.9992
  10 F= -.10043447E+04 E0= -.10043447E+04  d E =-.100434E+04  mag=    48.9990
  11 F= -.10043622E+04 E0= -.10043622E+04  d E =-.100436E+04  mag=    49.0016
  12 F= -.10043698E+04 E0= -.10043698E+04  d E =-.100437E+04  mag=    49.0061
  13 F= -.10043714E+04 E0= -.10043714E+04  d E =-.100437E+04  mag=    49.0005
  14 F= -.10043763E+04 E0= -.10043763E+04  d E =-.100438E+04  mag=    49.0001
  15 F= -.10043809E+04 E0= -.10043809E+04  d E =-.100438E+04  mag=    48.9986
  16 F= -.10043774E+04 E0= -.10043774E+04  d E =-.100438E+04  mag=    48.9994
  17 F= -.10044117E+04 E0= -.10044117E+04  d E =-.100441E+04  mag=    49.0007
  18 F= -.10044776E+04 E0= -.10044776E+04  d E =-.100448E+04  mag=    48.9988
  19 F= -.10044975E+04 E0= -.10044975E+04  d E =-.100450E+04  mag=    49.0012
  20 F= -.10045237E+04 E0= -.10045237E+04  d E =-.100452E+04  mag=    48.9987
  21 F= -.10043966E+04 E0= -.10043966E+04  d E =-.100440E+04  mag=    49.0005
  22 F= -.10045464E+04 E0= -.10045464E+04  d E =-.100455E+04  mag=    49.0009
  23 F= -.10045520E+04 E0= -.10045520E+04  d E =-.100455E+04  mag=    48.9995
  24 F= -.10045563E+04 E0= -.10045563E+04  d E =-.100456E+04  mag=    48.9998
  25 F= -.10045604E+04 E0= -.10045604E+04  d E =-.100456E+04  mag=    48.9999
   1 F= -.10045624E+04 E0= -.10045624E+04  d E =-.175181E-35  mag=    49.0000
   1 F= -.10045486E+04 E0= -.10045486E+04  d E =-.750980E-54  mag=    49.0000
   1 F= -.10045620E+04 E0= -.10045620E+04  d E =-.250758E-47  mag=    49.0000
   1 F= -.10044261E+04 E0= -.10044261E+04  d E =-.530693E-42  mag=    46.9957
   1 F= -.10045746E+04 E0= -.10045746E+04  d E =-.411740E-47  mag=    46.9996
   1 F= -.10045765E+04 E0= -.10045765E+04  d E =-.799446E-42  mag=    47.0000

       N       E                     dE             d eps       ncg     rms          rms(c)
...
DAV:   9    -0.100458108620E+04    0.36447E-02   -0.12538E-02  3024   0.245E-01    0.286E-01
DAV:  10    -0.100457922257E+04    0.18636E-02   -0.40578E-03  2688   0.156E-01    0.196E-01
DAV:  11    -0.100457804730E+04    0.11753E-02   -0.13000E-03  1984   0.151E-01    0.122E-01
DAV:  12    -0.100457669910E+04    0.13482E-02   -0.24081E-03  2272   0.199E-01    0.109E-01
DAV:  13    -0.100457647787E+04    0.22123E-03   -0.42159E-03  2600   0.140E-01    0.112E-01
DAV:  14    -0.100457653891E+04   -0.61037E-04   -0.11873E-03  1904   0.735E-02
   1 F= -.10045765E+04 E0= -.10045765E+04  d E =-.799446E-42  mag=    47.0000

  free  energy   TOTEN  =     -1004.57653891 eV
  energy  without entropy=    -1004.57653891  energy(sigma->0) =    -1004.57653891
```

It has 1 hole more than the nominal charges would give. It started from PET-MAD's structure, with the bonds round one or two ions bent to hold the extra charge, slightly shaken. In 32 steps F fell by 0.85 eV, E0 ended at −1004.5765 eV, and the largest force ended at 0.053 eV/Å. The cell's moment is 47.00 μB, against 48.00 without the defect. The relaxation and the second sampling of k took 227 min of wall time on 16 CPU cores.

Its atoms are Cl 1 to 80, Sc 81, Cr 82 to 97 and Sn 98 to 104. These are the relaxed atoms nearest to the defect, and any others that moved far, with the moments that VASP found in their spheres.

| Atom | From the defect (Å) | Offset x, y, z (Å) | Moved (Å) | Moment (μB) |
|---|---|---|---|---|
| Sc81 (the defect's) | 0.00 | 0.00 0.00 0.00 | 1.05 | 0.01 |
| Cl6 | 2.29 | −1.53 −0.06 1.70 | 0.71 | 0.00 |
| Cl27 | 2.32 | −0.26 −1.43 −1.81 | 0.59 | 0.00 |
| Cl50 | 2.45 | 1.98 1.44 0.20 | 0.24 | −0.39 |
| Cl69 | 2.46 | −0.29 2.27 −0.91 | 0.98 | −0.40 |
| Cl11 | 2.72 | 1.48 −1.89 1.27 | 0.69 | 0.00 |
| Sn101 | 4.11 | 0.69 −4.01 0.56 | 0.30 | 0.00 |
| Cl32 | 4.31 | −1.58 −4.00 0.34 | 0.17 | 0.00 |
| Cl14 | 4.37 | −4.04 1.05 −1.29 | 0.03 | −0.04 |
| Cl47 | 4.52 | 2.41 1.37 −3.57 | 0.13 | 0.00 |
| Cl71 | 4.79 | 0.58 −0.10 4.75 | 0.12 | 0.00 |
| Cl2 | 4.83 | −4.00 −2.27 −1.48 | 0.02 | −0.03 |
| Cl76 | 4.92 | 4.57 −0.46 1.77 | 0.05 | −0.05 |
| Cl19 | 5.10 | −4.83 −0.49 1.57 | 0.05 | −0.03 |
| Cl5 | 6.01 | 1.17 −5.44 2.29 | 0.60 | 0.00 |

VASP's levels round the last filled one were these, in eV.

```
 spin component 1
 k-point     1 :       0.2300   -0.1050   -0.2500
  band No.  band energies     occupation
    465      -0.4316      1.00000
    466      -0.4187      1.00000
    467      -0.4165      1.00000
    468      -0.4131      1.00000
    469      -0.4049      1.00000
    470      -0.3245      1.00000
    471       1.0345      0.00000
    472       2.8111      0.00000
    473       2.8297      0.00000
    474       2.8364      0.00000
    475       2.8408      0.00000
    476       2.8499      0.00000
 spin component 2
 k-point     1 :       0.2300   -0.1050   -0.2500
  band No.  band energies     occupation
    418      -0.6967      1.00000
    419      -0.6926      1.00000
    420      -0.6537      1.00000
    421      -0.5739      1.00000
    422      -0.5072      1.00000
    423      -0.4101      1.00000
    424       3.0565      0.00000
    425       3.4499      0.00000
    426       3.5538      0.00000
    427       3.5937      0.00000
    428       3.6360      0.00000
    429       3.6658      0.00000
```

The mean potential at the atoms differs from the perfect cell's so that +0.052 eV is added to each, and the perfect cell's highest filled level, −0.348 eV, is taken away. The shares are from VASP's projections on the atoms.

| Spin | Band | Level (eV) | Filling | Atoms spanned | Largest shares |
|---|---|---|---|---|---|
| up | 470 | 0.08 | 1.00 | 5.9 | Cl6 37%, Cl19 15%, Cl27 7% |
| up | 471 | 1.43 | 0.00 | 2.2 | Cl69 48%, Cl50 47% |
| down | 423 | −0.01 | 1.00 | 2.8 | Cl6 57%, Cl27 13%, Cl19 8% |
| down | 424 | 3.46 | 0.00 | 4.5 | Sn101 38%, Cl28 15%, Cl32 14% |

E_defect − E_perfect = −1004.5765 − (−1015.3131) = 10.737 eV.

With the second sampling of k the same atoms gave this.

```
   1 F= -.10047266E+04 E0= -.10047266E+04  d E =-.219414E-22  mag=    47.0000
```

There the difference is −1004.7266 − (−1015.4622) = 10.736 eV. The error bar is √(0.001² + 0.002²), which is rounded to 0.01 eV.

Against the pure elements, with E_F = 0, E_f = 10.737 + (−24.336) − (−11.085) = −2.51 ± 0.01 eV. It becomes −2.51 + (−5.01) − (−9.41) = 1.89 eV when Cl-rich and −2.51 + (−1.35) − (−6.67) = 2.81 eV when Cl-poor.

##### Charge −1

VASP printed this energy after each step of the relaxation, in eV, and then these last iterations.

```
   1 F= -.10040732E+04 E0= -.10040732E+04  d E =-.104325E-36  mag=    47.9974
   1 F= -.10041561E+04 E0= -.10041561E+04  d E =-.100416E+04  mag=    48.0000
   2 F= -.10042089E+04 E0= -.10042089E+04  d E =-.100421E+04  mag=    48.0000
   3 F= -.10042104E+04 E0= -.10042104E+04  d E =-.100421E+04  mag=    48.0000
   4 F= -.10042151E+04 E0= -.10042151E+04  d E =-.100422E+04  mag=    48.0000
   5 F= -.10042109E+04 E0= -.10042109E+04  d E =-.100421E+04  mag=    48.0000
   6 F= -.10042149E+04 E0= -.10042149E+04  d E =-.100421E+04  mag=    48.0000
   7 F= -.10042159E+04 E0= -.10042159E+04  d E =-.100422E+04  mag=    48.0000
   1 F= -.10042176E+04 E0= -.10042176E+04  d E =-.106965E-38  mag=    48.0000
   1 F= -.10040416E+04 E0= -.10040416E+04  d E =-.120349E-38  mag=    48.0000
   1 F= -.10042196E+04 E0= -.10042196E+04  d E =-.751000E-67  mag=    47.9970

       N       E                     dE             d eps       ncg     rms          rms(c)
...
DAV:  17    -0.100422088123E+04   -0.21133E-02   -0.88605E-03  2152   0.298E-01    0.193E-01
DAV:  18    -0.100422079911E+04    0.82122E-04   -0.10377E-02  2616   0.207E-01    0.197E-01
DAV:  19    -0.100422058715E+04    0.21196E-03   -0.38720E-03  2616   0.114E-01    0.181E-01
DAV:  20    -0.100422012352E+04    0.46363E-03   -0.85950E-04  1616   0.101E-01    0.114E-01
DAV:  21    -0.100421960692E+04    0.51660E-03   -0.19540E-03  2072   0.113E-01    0.797E-02
DAV:  22    -0.100421960935E+04   -0.24336E-05   -0.13464E-03  1920   0.676E-02
   1 F= -.10042196E+04 E0= -.10042196E+04  d E =-.751000E-67  mag=    47.9970

  free  energy   TOTEN  =     -1004.21960935 eV
  energy  without entropy=    -1004.21960935  energy(sigma->0) =    -1004.21960935
```

At this charge every ion could keep its nominal one. It started from the perfect crystal's positions, slightly shaken. In 11 steps F fell by 0.15 eV, E0 ended at −1004.2196 eV, and the largest force ended at 0.047 eV/Å. The cell's moment is 48.00 μB, against 48.00 without the defect. The relaxation and the second sampling of k took 122 min of wall time on 16 CPU cores.

Its atoms are Cl 1 to 80, Sc 81, Cr 82 to 97 and Sn 98 to 104. These are the relaxed atoms nearest to the defect, and any others that moved far, with the moments that VASP found in their spheres.

| Atom | From the defect (Å) | Offset x, y, z (Å) | Moved (Å) | Moment (μB) |
|---|---|---|---|---|
| Sc81 (the defect's) | 0.00 | 0.00 0.00 0.00 | 0.01 | 0.00 |
| Cl50 | 2.32 | 2.22 0.30 0.63 | 0.07 | 0.00 |
| Cl6 | 2.34 | −1.28 −0.41 1.92 | 0.06 | 0.00 |
| Cl69 | 2.36 | −0.68 2.03 −0.99 | 0.11 | 0.00 |
| Cl27 | 2.37 | −0.10 −1.85 −1.48 | 0.15 | 0.00 |
| Cl14 | 3.98 | −3.87 0.09 −0.92 | 0.01 | −0.03 |
| Cl47 | 4.01 | 2.47 0.55 −3.12 | 0.06 | 0.00 |
| Cl11 | 4.19 | 1.55 −3.17 2.27 | 0.04 | 0.00 |
| Cl45 | 4.36 | 1.05 3.30 2.65 | 0.02 | 0.00 |
| Cl32 | 5.12 | −1.36 −4.89 0.61 | 0.02 | 0.00 |
| Sn100 | 5.12 | 2.19 −1.31 −4.44 | 0.15 | 0.00 |
| Cl2 | 5.12 | −3.83 −3.23 −1.09 | 0.01 | −0.03 |
| Cl39 | 5.15 | −3.17 −1.41 −3.81 | 0.02 | −0.03 |
| Cl43 | 5.22 | −4.52 1.89 1.79 | 0.02 | −0.03 |

VASP's levels round the last filled one were these, in eV.

```
 spin component 1
 k-point     1 :       0.2300   -0.1050   -0.2500
  band No.  band energies     occupation
    466      -0.0213      1.00000
    467       0.0137      1.00000
    468       0.0586      1.00000
    469       0.3970      1.00000
    470       0.4610      1.00000
    471       0.5159      1.00000
    472       2.6818      0.00000
    473       2.7076      0.00000
    474       2.7146      0.00000
    475       2.7210      0.00000
    476       2.7361      0.00000
    477       2.7424      0.00000
 spin component 2
 k-point     1 :       0.2300   -0.1050   -0.2500
  band No.  band energies     occupation
    418      -0.0272      1.00000
    419       0.0079      1.00000
    420       0.0331      1.00000
    421       0.3967      1.00000
    422       0.4578      1.00000
    423       0.5099      1.00000
    424       3.3237      0.00000
    425       3.4255      0.00000
    426       3.5118      0.00000
    427       3.5312      0.00000
    428       3.5751      0.00000
    429       3.6106      0.00000
```

The mean potential at the atoms differs from the perfect cell's so that +0.063 eV is added to each, and the perfect cell's highest filled level, −0.348 eV, is taken away. The shares are from VASP's projections on the atoms.

| Spin | Band | Level (eV) | Filling | Atoms spanned | Largest shares |
|---|---|---|---|---|---|
| up | 466 | 0.39 | 1.00 | 5.3 | Cl6 26%, Cl69 24%, Cl50 20% |
| up | 467 | 0.43 | 1.00 | 4.8 | Cl50 29%, Cl27 25%, Cl69 23% |
| up | 468 | 0.47 | 1.00 | 4.9 | Cl6 32%, Cl27 23%, Cl69 22% |
| up | 469 | 0.81 | 1.00 | 3.7 | Cl6 33%, Cl69 31%, Cl27 24% |
| up | 470 | 0.87 | 1.00 | 3.6 | Cl50 43%, Cl27 22%, Cl6 18% |
| up | 471 | 0.93 | 1.00 | 3.2 | Cl6 37%, Cl50 34%, Cl69 23% |
| up | 472 | 3.09 | 0.00 | 2.8 | Cr91 59%, Cl73 6%, Cl54 6% |
| up | 473 | 3.12 | 0.00 | 8.1 | Cr91 27%, Cr89 18%, Cr93 6% |
| down | 418 | 0.38 | 1.00 | 5.1 | Cl6 26%, Cl69 23%, Cl50 21% |
| down | 419 | 0.42 | 1.00 | 4.6 | Cl50 28%, Cl27 27%, Cl69 24% |
| down | 420 | 0.44 | 1.00 | 4.4 | Cl6 34%, Cl27 23%, Cl69 22% |
| down | 421 | 0.81 | 1.00 | 3.8 | Cl6 32%, Cl69 31%, Cl27 24% |
| down | 422 | 0.87 | 1.00 | 3.5 | Cl50 43%, Cl27 23%, Cl6 19% |
| down | 423 | 0.92 | 1.00 | 3.1 | Cl6 37%, Cl50 35%, Cl69 25% |
| down | 424 | 3.74 | 0.00 | 12 | Sn98 21%, Cl67 8%, Cl46 8% |

VASP's potentials at the atoms were these, in eV.

```
       1 -97.5613       2 -97.4761       3 -97.5695       4 -97.5184       5 -97.2987
       6 -95.2694       7 -97.4985       8 -97.3185       9 -97.4455      10 -97.4161
      11 -97.2625      12 -97.3238      13 -97.4819      14 -97.4252      15 -97.5603
      16 -97.5993      17 -97.5225      18 -97.5468      19 -97.4257      20 -97.5214
      21 -97.4338      22 -97.5455      23 -97.5691      24 -97.5450      25 -97.3904
      26 -97.3752      27 -95.4302      28 -97.2635      29 -97.4830      30 -97.2300
      31 -97.0388      32 -97.2239      33 -97.5376      34 -97.5381      35 -97.5975
      36 -97.5545      37 -97.5490      38 -97.5440      39 -97.4246      40 -97.4637
      41 -97.4941      42 -97.5387      43 -97.3995      44 -97.5144      45 -97.2943
      46 -97.4373      47 -97.2364      48 -97.3322      49 -97.4093      50 -95.2858
      51 -97.1832      52 -97.3117      53 -97.5580      54 -97.6185      55 -97.4075
      56 -97.5381      57 -97.5176      58 -97.4631      59 -97.5453      60 -97.4901
      61 -97.5651      62 -97.5076      63 -97.4672      64 -97.4477      65 -97.3580
      66 -97.1598      67 -97.5385      68 -97.2382      69 -95.3438      70 -97.4478
      71 -97.3625      72 -97.2108      73 -97.5788      74 -97.4825      75 -97.5737
      76 -97.3912      77 -97.3959      78 -97.4845      79 -97.5552      80 -97.5520
      81 -52.5091      82-161.0912      83-161.1056      84-161.2018      85-161.2272
      86-161.1493      87-161.1218      88-161.1796      89-161.2270      90-161.1993
      91-161.2499      92-161.1169      93-161.1829      94-161.1332      95-161.2085
      96-161.0969      97-161.0592      98-112.0300      99-111.9261     100-111.7417
     101-111.8259     102-111.9069     103-111.9782     104-111.8034
```

The point-charge model gives +0.368 eV for the images. Beyond 6.60 Å the 69 far atoms' potentials differ from the model's by +0.056 V, with a scatter of 0.056 V. So E_corr = 0.368 − (−1)(0.056) = +0.424 eV.

E_defect − E_perfect = −1004.2196 − (−1015.3131) = 11.093 eV.

With the second sampling of k the same atoms gave this.

```
   1 F= -.10043700E+04 E0= -.10043700E+04  d E =-.187351E-97  mag=    48.0000
```

There the difference is −1004.3700 − (−1015.4622) = 11.092 eV. The error bar is √(0.001² + 0.056² + 0.002²), which is rounded to 0.06 eV.

Against the pure elements, with E_F = 0, E_f = 11.093 + (0.424) + (−24.336) − (−11.085) + (−1)(−0.346) = −1.39 ± 0.06 eV. It becomes −1.39 + (−5.01) − (−9.41) = 3.02 eV when Cl-rich and −1.39 + (−1.35) − (−6.67) = 3.93 eV when Cl-poor.

##### Its transition levels

Its lowest states cross where E_F = (−2.51 − (−2.83))/1 = 0.31 eV, from +1 to 0 and E_F = (−1.39 − (−2.51))/1 = 1.13 eV, from 0 to −1.

#### The Mg-on-Cr substitute, on site Cr2

##### Charge 0

VASP printed this energy after each step of the relaxation, in eV, and then these last iterations.

```
   1 F= -.10039430E+04 E0= -.10039404E+04  d E =-.520928E-02  mag=    44.0001
   1 F= -.10051434E+04 E0= -.10051424E+04  d E =-.100514E+04  mag=    44.0008
   2 F= -.10052177E+04 E0= -.10052170E+04  d E =-.100522E+04  mag=    43.9995
   3 F= -.10052976E+04 E0= -.10052970E+04  d E =-.100530E+04  mag=    43.9998
   4 F= -.10053024E+04 E0= -.10053019E+04  d E =-.100530E+04  mag=    44.0003
   5 F= -.10053056E+04 E0= -.10053052E+04  d E =-.100531E+04  mag=    43.9985
   6 F= -.10053065E+04 E0= -.10053061E+04  d E =-.100531E+04  mag=    43.9990
   7 F= -.10053075E+04 E0= -.10053071E+04  d E =-.100531E+04  mag=    44.0002
   8 F= -.10053067E+04 E0= -.10053063E+04  d E =-.100531E+04  mag=    44.0006
   9 F= -.10053070E+04 E0= -.10053066E+04  d E =-.100531E+04  mag=    43.9996
   1 F= -.10053074E+04 E0= -.10053070E+04  d E =-.952447E-03  mag=    44.0000

       N       E                     dE             d eps       ncg     rms          rms(c)
...
DAV:   5    -0.100531368841E+04    0.13446E-01   -0.10555E-01  2920   0.978E-01    0.129E+00
DAV:   6    -0.100530649306E+04    0.71954E-02   -0.46783E-02  2880   0.629E-01    0.748E-01
DAV:   7    -0.100530758826E+04   -0.10952E-02   -0.18601E-02  3296   0.328E-01    0.537E-01
DAV:   8    -0.100530806471E+04   -0.47645E-03   -0.43128E-03  2320   0.137E-01    0.383E-01
DAV:   9    -0.100530756687E+04    0.49783E-03   -0.22787E-03  2424   0.176E-01    0.213E-01
DAV:  10    -0.100530744021E+04    0.12666E-03   -0.12704E-03  1944   0.106E-01
   1 F= -.10053074E+04 E0= -.10053070E+04  d E =-.952447E-03  mag=    44.0000

  free  energy   TOTEN  =     -1005.30744021 eV
  energy  without entropy=    -1005.30648777  energy(sigma->0) =    -1005.30696399
```

It started from PET-MAD's structure, with the bonds round one or two ions bent to hold the extra charge, slightly shaken. In 11 steps F fell by 1.36 eV, E0 ended at −1005.3070 eV, and the largest force ended at 0.027 eV/Å. The cell's moment is 44.00 μB, against 48.00 without the defect. The relaxation and the second sampling of k took 80 min of wall time on 16 CPU cores.

Its atoms are Mg 1, Cl 2 to 81, Cr 82 to 96 and Sn 97 to 104. These are the relaxed atoms nearest to the defect, and any others that moved far, with the moments that VASP found in their spheres.

| Atom | From the defect (Å) | Offset x, y, z (Å) | Moved (Å) | Moment (μB) |
|---|---|---|---|---|
| Mg1 (the defect's) | 0.00 | 0.00 0.00 0.00 | 0.01 | 0.01 |
| Cl62 | 2.44 | −1.17 1.78 −1.18 | 0.09 | −0.08 |
| Cl4 | 2.44 | 1.18 1.78 1.18 | 0.10 | −0.08 |
| Cl60 | 2.44 | 1.06 −1.69 1.41 | 0.09 | −0.09 |
| Cl81 | 2.45 | −1.07 −1.69 −1.41 | 0.10 | −0.09 |
| Cl55 | 2.46 | 1.85 −0.13 −1.61 | 0.11 | −0.07 |
| Cl74 | 2.46 | −1.86 −0.14 1.60 | 0.09 | −0.07 |
| Cr89 | 3.40 | 0.01 3.40 0.00 | 0.02 | 2.76 |
| Cr93 | 3.43 | −0.73 −1.70 2.88 | 0.02 | 2.76 |
| Cr90 | 3.43 | 0.72 −1.71 −2.88 | 0.01 | 2.76 |
| Cl37 | 4.20 | −1.74 3.49 1.57 | 0.01 | −0.06 |
| Cl16 | 4.21 | 1.75 3.50 −1.56 | 0.01 | −0.06 |
| Cl75 | 4.21 | 0.32 −0.07 4.20 | 0.01 | −0.06 |
| Cl54 | 4.22 | −0.33 −0.07 −4.20 | 0.02 | −0.06 |

VASP's levels round the last filled one were these, in eV.

```
 spin component 1
 k-point     1 :       0.2300   -0.1050   -0.2500
  band No.  band energies     occupation
    459      -0.4354      1.00000
    460      -0.4241      1.00000
    461      -0.4193      1.00000
    462      -0.4070      1.00000
    463      -0.3481      0.99802
    464      -0.3398      0.98929
    465      -0.2757      0.01269
    466       2.8183      0.00000
    467       2.8242      0.00000
    468       2.8314      0.00000
    469       2.8408      0.00000
    470       2.8522      0.00000
 spin component 2
 k-point     1 :       0.2300   -0.1050   -0.2500
  band No.  band energies     occupation
    415      -0.7234      1.00000
    416      -0.7075      1.00000
    417      -0.6995      1.00000
    418      -0.6675      1.00000
    419      -0.6476      1.00000
    420      -0.6300      1.00000
    421       3.4015      0.00000
    422       3.5270      0.00000
    423       3.5443      0.00000
    424       3.5735      0.00000
    425       3.5963      0.00000
    426       3.6343      0.00000
```

The mean potential at the atoms differs from the perfect cell's so that +0.042 eV is added to each, and the perfect cell's highest filled level, −0.348 eV, is taken away. The shares are from VASP's projections on the atoms.

| Spin | Band | Level (eV) | Filling | Atoms spanned | Largest shares |
|---|---|---|---|---|---|
| up | 464 | 0.05 | 0.99 | 25.5 | Cl62 8%, Cl60 8%, Cl4 8% |
| up | 465 | 0.11 | 0.01 | 18.3 | Cl81 9%, Cl60 8%, Cr89 8% |
| down | 420 | −0.24 | 1.00 | 25.8 | Cl55 9%, Cl4 8%, Cl62 7% |
| down | 421 | 3.79 | 0.00 | 34.4 | Sn97 5%, Sn104 5%, Sn102 5% |

The orbital that holds the hole, or part of it, spans 18.3 atoms and lies near the valence band's edge, so the hole has gone to the band. From this start the defect doesn't localise that carrier, so this isn't counted as a charge state of its own. The carrier is taken as free, which leaves out any weaker binding.

##### Charge −1

VASP printed this energy after each step of the relaxation, in eV, and then these last iterations.

```
   1 F= -.10050181E+04 E0= -.10050181E+04  d E =-.432488E-25  mag=    45.0007
   1 F= -.10053976E+04 E0= -.10053976E+04  d E =-.100540E+04  mag=    45.0000
   2 F= -.10054253E+04 E0= -.10054253E+04  d E =-.100543E+04  mag=    45.0000
   3 F= -.10054298E+04 E0= -.10054298E+04  d E =-.100543E+04  mag=    45.0000
   4 F= -.10054307E+04 E0= -.10054307E+04  d E =-.100543E+04  mag=    45.0000
   5 F= -.10054311E+04 E0= -.10054311E+04  d E =-.100543E+04  mag=    45.0000
   6 F= -.10054311E+04 E0= -.10054311E+04  d E =-.100543E+04  mag=    45.0000
   1 F= -.10054275E+04 E0= -.10054275E+04  d E =-.301997E-75  mag=    45.0000
   1 F= -.10054318E+04 E0= -.10054318E+04  d E =-.289869E-79  mag=    45.0000

       N       E                     dE             d eps       ncg     rms          rms(c)
...
DAV:   6    -0.100543700707E+04   -0.16404E-02   -0.21673E-02  3272   0.411E-01    0.748E-01
DAV:   7    -0.100543244553E+04    0.45615E-02   -0.14957E-02  3008   0.376E-01    0.319E-01
DAV:   8    -0.100543232367E+04    0.12186E-03   -0.55054E-03  2496   0.168E-01    0.194E-01
DAV:   9    -0.100543210087E+04    0.22280E-03   -0.84656E-04  1608   0.837E-02    0.161E-01
DAV:  10    -0.100543181074E+04    0.29013E-03   -0.38598E-04  1256   0.810E-02    0.110E-01
DAV:  11    -0.100543176045E+04    0.50290E-04   -0.20488E-03  2264   0.985E-02
   1 F= -.10054318E+04 E0= -.10054318E+04  d E =-.289869E-79  mag=    45.0000

  free  energy   TOTEN  =     -1005.43176045 eV
  energy  without entropy=    -1005.43176045  energy(sigma->0) =    -1005.43176045
```

At this charge every ion could keep its nominal one. It started from the perfect crystal's positions, slightly shaken. In 9 steps F fell by 0.41 eV, E0 ended at −1005.4318 eV, and the largest force ended at 0.022 eV/Å. The cell's moment is 45.00 μB, against 48.00 without the defect. The relaxation and the second sampling of k took 45 min of wall time on 16 CPU cores.

Its atoms are Mg 1, Cl 2 to 81, Cr 82 to 96 and Sn 97 to 104. These are the relaxed atoms nearest to the defect, and any others that moved far, with the moments that VASP found in their spheres.

| Atom | From the defect (Å) | Offset x, y, z (Å) | Moved (Å) | Moment (μB) |
|---|---|---|---|---|
| Mg1 (the defect's) | 0.00 | 0.00 0.00 0.00 | 0.01 | 0.01 |
| Cl60 | 2.45 | 1.07 −1.67 1.44 | 0.11 | −0.01 |
| Cl62 | 2.45 | −1.17 1.81 −1.18 | 0.11 | −0.01 |
| Cl81 | 2.46 | −1.07 −1.67 −1.44 | 0.11 | −0.01 |
| Cl4 | 2.46 | 1.18 1.80 1.18 | 0.12 | −0.01 |
| Cl55 | 2.47 | 1.87 −0.14 −1.61 | 0.13 | −0.01 |
| Cl74 | 2.47 | −1.88 −0.15 1.61 | 0.11 | −0.01 |
| Cr89 | 3.42 | 0.01 3.42 0.00 | 0.00 | 2.81 |
| Cr93 | 3.43 | −0.73 −1.70 2.89 | 0.01 | 2.80 |
| Cr90 | 3.43 | 0.73 −1.70 −2.89 | 0.01 | 2.80 |
| Cl37 | 4.22 | −1.74 3.50 1.59 | 0.02 | −0.03 |
| Cl75 | 4.23 | 0.31 −0.05 4.21 | 0.01 | −0.03 |
| Cl54 | 4.23 | −0.32 −0.05 −4.22 | 0.02 | −0.03 |
| Cl16 | 4.23 | 1.75 3.51 −1.59 | 0.02 | −0.03 |

VASP's levels round the last filled one were these, in eV.

```
 spin component 1
 k-point     1 :       0.2300   -0.1050   -0.2500
  band No.  band energies     occupation
    460      -0.2577      1.00000
    461      -0.2090      1.00000
    462      -0.1824      1.00000
    463      -0.0302      1.00000
    464      -0.0015      1.00000
    465       0.0505      1.00000
    466       2.8014      0.00000
    467       2.8448      0.00000
    468       2.8746      0.00000
    469       2.8859      0.00000
    470       2.8959      0.00000
    471       2.9016      0.00000
 spin component 2
 k-point     1 :       0.2300   -0.1050   -0.2500
  band No.  band energies     occupation
    415      -0.4322      1.00000
    416      -0.3798      1.00000
    417      -0.3522      1.00000
    418      -0.2683      1.00000
    419      -0.2414      1.00000
    420      -0.2239      1.00000
    421       3.2893      0.00000
    422       3.3985      0.00000
    423       3.4392      0.00000
    424       3.4748      0.00000
    425       3.4938      0.00000
    426       3.5280      0.00000
```

The mean potential at the atoms differs from the perfect cell's so that −0.009 eV is added to each, and the perfect cell's highest filled level, −0.348 eV, is taken away. The shares are from VASP's projections on the atoms.

| Spin | Band | Level (eV) | Filling | Atoms spanned | Largest shares |
|---|---|---|---|---|---|
| up | 461 | 0.13 | 1.00 | 10.4 | Cl55 16%, Cl74 15%, Cl81 12% |
| up | 462 | 0.16 | 1.00 | 7.9 | Cl4 22%, Cl62 21%, Cr89 14% |
| up | 463 | 0.31 | 1.00 | 14.5 | Cl74 12%, Cl55 11%, Cl60 10% |
| up | 464 | 0.34 | 1.00 | 11.9 | Cl62 16%, Cl4 14%, Cl60 10% |
| up | 465 | 0.39 | 1.00 | 11.7 | Cl81 16%, Cl60 14%, Cl62 9% |
| up | 466 | 3.14 | 0.00 | 2.5 | Cr83 62%, Cl15 7%, Cl34 7% |
| down | 420 | 0.11 | 1.00 | 6.4 | Cl81 29%, Cl60 24%, Cl62 7% |
| down | 421 | 3.63 | 0.00 | 27.6 | Sn101 9%, Sn99 7%, Sn100 6% |

VASP's potentials at the atoms were these, in eV.

```
       1 -42.1132       2 -97.3657       3 -97.3970       4 -96.3869       5 -97.3803
       6 -97.4972       7 -97.4262       8 -97.4576       9 -97.3669      10 -97.4685
      11 -97.1888      12 -97.4541      13 -97.3939      14 -97.3806      15 -97.5009
      16 -97.2057      17 -97.3980      18 -97.3461      19 -97.1354      20 -97.4363
      21 -97.3788      22 -97.4317      23 -97.3642      24 -97.3431      25 -97.3835
      26 -97.3945      27 -97.3278      28 -97.5243      29 -97.4048      30 -97.3047
      31 -97.4665      32 -97.4001      33 -97.3597      34 -97.5119      35 -97.3693
      36 -97.3944      37 -97.1897      38 -97.1362      39 -97.3540      40 -97.3783
      41 -97.4462      42 -97.3462      43 -97.2184      44 -97.4310      45 -97.1511
      46 -97.3852      47 -97.2291      48 -97.5036      49 -97.3220      50 -97.4888
      51 -97.3797      52 -97.3155      53 -97.3651      54 -97.2014      55 -96.4665
      56 -97.3763      57 -97.4005      58 -97.3604      59 -97.3437      60 -96.4095
      61 -97.1538      62 -96.3839      63 -97.1598      64 -97.3734      65 -97.2310
      66 -97.4592      67 -97.3652      68 -97.3644      69 -97.2463      70 -97.4623
      71 -97.3838      72 -97.3671      73 -97.2060      74 -96.4848      75 -97.2146
      76 -97.4127      77 -97.3721      78 -97.3372      79 -97.3698      80 -97.1442
      81 -96.3974      82-161.0578      83-161.1276      84-160.9408      85-161.0424
      86-161.0476      87-160.9617      88-160.9469      89-160.6098      90-160.6184
      91-160.9567      92-161.0397      93-160.6304      94-160.9510      95-160.9469
      96-161.0412      97-111.8341      98-111.9444      99-111.9944     100-111.9822
     101-112.0037     102-111.9879     103-111.9425     104-111.8512
```

The point-charge model gives +0.368 eV for the images. Beyond 6.60 Å the 60 far atoms' potentials differ from the model's by +0.003 V, with a scatter of 0.061 V. So E_corr = 0.368 − (−1)(0.003) = +0.371 eV.

E_defect − E_perfect = −1005.4318 − (−1015.3131) = 9.881 eV.

With the second sampling of k the same atoms gave this.

```
   1 F= -.10055714E+04 E0= -.10055714E+04  d E =-.370485E-12  mag=    45.0000
```

There the difference is −1005.5714 − (−1015.4622) = 9.891 eV. The error bar is √(0.009² + 0.061² + 0.001²), which is rounded to 0.06 eV.

Against the pure elements, with E_F = 0, E_f = 9.881 + (0.371) + (−11.849) − (−4.028) + (−1)(−0.346) = 2.78 ± 0.06 eV. It becomes 2.78 + (−7.27) − (−6.27) = 1.78 eV when Cl-rich and 2.78 + (−4.52) − (−4.44) = 2.70 eV when Cl-poor.

##### Its transition levels

Only charge −1 counts as a state of its own, so no level is found.

#### The H interstitial, from void 2

##### Charge +1

VASP printed this energy after each step of the relaxation, in eV, and then these last iterations.

```
   1 F= -.10176022E+04 E0= -.10176022E+04  d E =-.294980E-79  mag=    48.0012
   1 F= -.10175257E+04 E0= -.10175257E+04  d E =-.101753E+04  mag=    44.0002
   2 F= -.10171129E+04 E0= -.10171129E+04  d E =-.101711E+04  mag=    44.0003
   3 F= -.10178235E+04 E0= -.10178235E+04  d E =-.101782E+04  mag=    44.0000
   4 F= -.10179306E+04 E0= -.10179306E+04  d E =-.101793E+04  mag=    43.9998
   5 F= -.10179739E+04 E0= -.10179739E+04  d E =-.101797E+04  mag=    44.0000
   6 F= -.10179872E+04 E0= -.10179872E+04  d E =-.101799E+04  mag=    44.0000
   7 F= -.10179963E+04 E0= -.10179963E+04  d E =-.101800E+04  mag=    43.9998
   8 F= -.10180039E+04 E0= -.10180039E+04  d E =-.101800E+04  mag=    44.0001
   9 F= -.10180132E+04 E0= -.10180132E+04  d E =-.101801E+04  mag=    43.9999
  10 F= -.10180239E+04 E0= -.10180239E+04  d E =-.101802E+04  mag=    44.0000
  11 F= -.10180169E+04 E0= -.10180169E+04  d E =-.101802E+04  mag=    44.0000
  12 F= -.10180368E+04 E0= -.10180368E+04  d E =-.101804E+04  mag=    44.0001
  13 F= -.10180419E+04 E0= -.10180419E+04  d E =-.101804E+04  mag=    44.0001
  14 F= -.10180484E+04 E0= -.10180484E+04  d E =-.101805E+04  mag=    44.0000
  15 F= -.10180461E+04 E0= -.10180461E+04  d E =-.101805E+04  mag=    44.0000
  16 F= -.10180567E+04 E0= -.10180567E+04  d E =-.101806E+04  mag=    44.0000
  17 F= -.10180577E+04 E0= -.10180577E+04  d E =-.101806E+04  mag=    44.0000
  18 F= -.10180601E+04 E0= -.10180601E+04  d E =-.101806E+04  mag=    44.0000
   1 F= -.10192949E+04 E0= -.10192949E+04  d E =-.632533-105  mag=    48.0000
   1 F= -.10192607E+04 E0= -.10192607E+04  d E =-.230068E-61  mag=    48.0000
   1 F= -.10192962E+04 E0= -.10192962E+04  d E =-.792613E-43  mag=    48.0000
   1 F= -.10192987E+04 E0= -.10192987E+04  d E =-.882876E-34  mag=    48.0000

       N       E                     dE             d eps       ncg     rms          rms(c)
...
DAV:  16    -0.101929858292E+04    0.48200E-02   -0.13484E-02  2688   0.445E-01    0.255E-01
DAV:  17    -0.101929901273E+04   -0.42981E-03   -0.18209E-02  2216   0.226E-01    0.307E-01
DAV:  18    -0.101929959917E+04   -0.58644E-03   -0.66006E-03  2720   0.157E-01    0.356E-01
DAV:  19    -0.101929936635E+04    0.23283E-03   -0.22656E-04  1208   0.581E-02    0.316E-01
DAV:  20    -0.101929884472E+04    0.52162E-03   -0.10605E-03  1744   0.634E-02    0.180E-01
DAV:  21    -0.101929874424E+04    0.10048E-03   -0.44969E-04  1296   0.533E-02
   1 F= -.10192987E+04 E0= -.10192987E+04  d E =-.882876E-34  mag=    48.0000

  free  energy   TOTEN  =     -1019.29874424 eV
  energy  without entropy=    -1019.29874424  energy(sigma->0) =    -1019.29874424
```

At this charge every ion could keep its nominal one. It started from PET-MAD's structure, slightly shaken. In 23 steps F fell by 1.70 eV, E0 ended at −1019.2987 eV, and the largest force ended at 0.156 eV/Å. The cell's moment is 48.00 μB, against 48.00 without the defect. The relaxation and the second sampling of k took 198 min of wall time on 16 CPU cores.

Its atoms are H 1, Cl 2 to 81, Cr 82 to 97 and Sn 98 to 105. These are the relaxed atoms nearest to the defect, and any others that moved far, with the moments that VASP found in their spheres.

| Atom | From the defect (Å) | Offset x, y, z (Å) | Moved (Å) | Moment (μB) |
|---|---|---|---|---|
| H1 (the defect's) | 0.00 | 0.00 0.00 0.00 |  | 0.00 |
| Cl64 | 1.39 | −1.30 −0.40 0.32 | 0.20 | −0.03 |
| Cl53 | 1.90 | 1.64 0.93 0.17 | 0.88 | 0.00 |
| Cl36 | 2.97 | −0.74 1.33 −2.55 | 0.03 | −0.03 |
| Cr93 | 3.05 | −2.54 1.34 −1.04 | 0.12 | 2.81 |
| Cl79 | 3.29 | −1.47 2.93 0.29 | 0.09 | −0.03 |
| Cl75 | 3.49 | −0.73 −2.25 −2.57 | 0.05 | −0.02 |
| Cl70 | 3.49 | 0.99 −0.46 3.32 | 0.21 | 0.00 |
| Cr87 | 3.51 | −2.48 −2.26 −1.05 | 0.09 | 2.81 |
| Sn99 | 3.68 | 3.06 1.11 −1.72 | 0.34 | 0.00 |
| Cl26 | 4.02 | 2.59 −0.73 −2.98 | 0.41 | 0.00 |
| Cl40 | 4.07 | −1.41 −3.81 0.31 | 0.05 | −0.03 |
| Cl56 | 4.08 | −2.15 1.34 3.19 | 0.06 | −0.03 |
| Cl42 | 4.18 | −3.56 −0.47 −2.14 | 0.08 | −0.03 |
| Cl10 | 4.91 | 2.61 3.08 −2.79 | 0.43 | 0.00 |

VASP's levels round the last filled one were these, in eV.

```
 spin component 1
 k-point     1 :       0.2300   -0.1050   -0.2500
  band No.  band energies     occupation
    467      -0.3692      1.00000
    468      -0.3520      1.00000
    469      -0.3393      1.00000
    470      -0.3242      1.00000
    471      -0.2942      1.00000
    472      -0.2743      1.00000
    473       2.1727      0.00000
    474       2.2455      0.00000
    475       2.5907      0.00000
    476       2.7097      0.00000
    477       2.7775      0.00000
    478       2.8117      0.00000
 spin component 2
 k-point     1 :       0.2300   -0.1050   -0.2500
  band No.  band energies     occupation
    419      -0.6588      1.00000
    420      -0.6470      1.00000
    421      -0.6332      1.00000
    422      -0.6091      1.00000
    423      -0.5938      1.00000
    424      -0.5749      1.00000
    425       3.1167      0.00000
    426       3.4989      0.00000
    427       3.5493      0.00000
    428       3.5766      0.00000
    429       3.6066      0.00000
    430       3.6684      0.00000
```

The mean potential at the atoms differs from the perfect cell's so that +0.020 eV is added to each, and the perfect cell's highest filled level, −0.348 eV, is taken away. The shares are from VASP's projections on the atoms.

| Spin | Band | Level (eV) | Filling | Atoms spanned | Largest shares |
|---|---|---|---|---|---|
| up | 472 | 0.09 | 1.00 | 26.4 | Cr95 8%, Cl16 7%, Cl35 7% |
| up | 473 | 2.54 | 0.00 | 2.4 | Cr87 61%, Cr93 16%, Cl61 8% |
| up | 474 | 2.61 | 0.00 | 2.4 | Cr93 62%, Cr87 13%, Cl18 9% |
| up | 475 | 2.96 | 0.00 | 2.3 | Cr93 65%, Cr87 7%, Cl57 6% |
| up | 476 | 3.08 | 0.00 | 2.8 | Cr87 58%, Cr93 6%, Cl42 6% |
| down | 424 | −0.21 | 1.00 | 20.5 | Cl72 11%, Cl2 8%, Cl39 8% |
| down | 425 | 3.48 | 0.00 | 4.9 | Sn99 36%, Cl10 15%, Cl49 14% |

VASP's potentials at the atoms were these, in eV.

```
       1 -40.6541       2 -97.2101       3 -97.3400       4 -97.2861       5 -97.3197
       6 -97.2352       7 -97.1196       8 -97.1205       9 -97.0049      10 -97.5846
      11 -97.0192      12 -97.1401      13 -96.9929      14 -97.6355      15 -97.4375
      16 -97.2626      17 -97.2709      18 -97.6987      19 -97.3537      20 -97.2781
      21 -97.2506      22 -97.3132      23 -97.3492      24 -97.2025      25 -97.3800
      26 -97.6233      27 -96.9983      28 -97.2288      29 -97.1093      30 -97.0671
      31 -97.2208      32 -97.1688      33 -97.0744      34 -97.3548      35 -97.2324
      36 -97.7084      37 -97.3358      38 -97.2432      39 -97.2276      40 -97.5741
      41 -97.3431      42 -97.6475      43 -97.3504      44 -97.2793      45 -97.3589
      46 -97.1511      47 -97.0413      48 -97.2514      49 -97.5072      50 -97.1073
      51 -97.1048      52 -97.0877      53 -98.1112      54 -97.2531      55 -97.3168
      56 -97.3922      57 -97.6726      58 -97.2340      59 -97.2543      60 -97.3503
      61 -97.7095      62 -97.2681      63 -97.3225      64 -99.5818      65 -97.3548
      66 -97.0541      67 -97.1619      68 -97.1403      69 -97.0589      70 -97.2409
      71 -97.0486      72 -96.9900      73 -97.0303      74 -97.3887      75 -97.6079
      76 -97.2663      77 -97.2745      78 -97.3458      79 -97.6121      80 -97.2192
      81 -97.2683      82-161.0609      83-161.0024      84-161.1076      85-160.9006
      86-160.9434      87-161.4260      88-160.9105      89-160.9459      90-160.9298
      91-160.9751      92-160.9213      93-161.4927      94-161.0863      95-160.8836
      96-161.0857      97-160.9719      98-111.6073      99-112.2116     100-111.7367
     101-111.6776     102-111.7135     103-111.5816     104-111.5818     105-111.6251
```

The point-charge model gives +0.368 eV for the images. Beyond 6.60 Å the 58 far atoms' potentials differ from the model's by +0.022 V, with a scatter of 0.054 V. So E_corr = 0.368 − (+1)(0.022) = +0.346 eV.

E_defect − E_perfect = −1019.2987 − (−1015.3131) = −3.986 eV.

With the second sampling of k the same atoms gave this.

```
   1 F= -.10194492E+04 E0= -.10194492E+04  d E =-.168337E-68  mag=    48.0000
```

There the difference is −1019.4492 − (−1015.4622) = −3.987 eV. The error bar is √(0.001² + 0.054² + 0.004²), which is rounded to 0.06 eV.

Against the pure elements, with E_F = 0, E_f = −3.986 + (0.346) − (−3.397) + (+1)(−0.346) = −0.59 ± 0.06 eV. It becomes −0.59 − (−1.07) = 0.48 eV when Cl-rich and −0.59 − (−0.16) = −0.43 eV when Cl-poor.

##### Charge 0

VASP printed this energy after each step of the relaxation, in eV, and then these last iterations.

```
   1 F= -.10150388E+04 E0= -.10150388E+04  d E =-.834014E-22  mag=    48.9992
   1 F= -.10162287E+04 E0= -.10162287E+04  d E =-.101623E+04  mag=    48.9999
   2 F= -.10171593E+04 E0= -.10171593E+04  d E =-.101716E+04  mag=    49.0001
   3 F= -.10172494E+04 E0= -.10172494E+04  d E =-.101725E+04  mag=    49.0000
   4 F= -.10172905E+04 E0= -.10172905E+04  d E =-.101729E+04  mag=    49.0000
   5 F= -.10173144E+04 E0= -.10173144E+04  d E =-.101731E+04  mag=    49.0000
   6 F= -.10173549E+04 E0= -.10173549E+04  d E =-.101735E+04  mag=    49.0000
   7 F= -.10173800E+04 E0= -.10173800E+04  d E =-.101738E+04  mag=    49.0000
   8 F= -.10173995E+04 E0= -.10173995E+04  d E =-.101740E+04  mag=    49.0000
   9 F= -.10174080E+04 E0= -.10174080E+04  d E =-.101741E+04  mag=    49.0000
  10 F= -.10174103E+04 E0= -.10174103E+04  d E =-.101741E+04  mag=    49.0000
  11 F= -.10174156E+04 E0= -.10174156E+04  d E =-.101742E+04  mag=    49.0000
  12 F= -.10174170E+04 E0= -.10174170E+04  d E =-.101742E+04  mag=    49.0000
  13 F= -.10174184E+04 E0= -.10174184E+04  d E =-.101742E+04  mag=    49.0000
  14 F= -.10174195E+04 E0= -.10174195E+04  d E =-.101742E+04  mag=    49.0000
  15 F= -.10174213E+04 E0= -.10174213E+04  d E =-.101742E+04  mag=    49.0000
  16 F= -.10174219E+04 E0= -.10174219E+04  d E =-.101742E+04  mag=    49.0000
   1 F= -.10174213E+04 E0= -.10174213E+04  d E =-.177247E-97  mag=    49.0000

       N       E                     dE             d eps       ncg     rms          rms(c)
...
DAV:   5    -0.101742829469E+04   -0.17961E-01   -0.18334E-01  2664   0.924E-01    0.124E+00
DAV:   6    -0.101742898426E+04   -0.68957E-03   -0.23226E-02  3272   0.418E-01    0.786E-01
DAV:   7    -0.101742312794E+04    0.58563E-02   -0.14599E-02  3096   0.385E-01    0.384E-01
DAV:   8    -0.101742171572E+04    0.14122E-02   -0.71706E-03  2712   0.211E-01    0.208E-01
DAV:   9    -0.101742145127E+04    0.26445E-03   -0.25413E-03  2360   0.102E-01    0.204E-01
DAV:  10    -0.101742126468E+04    0.18659E-03   -0.33674E-04  1352   0.523E-02
   1 F= -.10174213E+04 E0= -.10174213E+04  d E =-.177247E-97  mag=    49.0000

  free  energy   TOTEN  =     -1017.42126468 eV
  energy  without entropy=    -1017.42126468  energy(sigma->0) =    -1017.42126468
```

It has 1 electron more than the nominal charges would give. It started from PET-MAD's structure, with the bonds round one or two ions bent to hold the extra charge, slightly shaken. In 18 steps F fell by 2.38 eV, E0 ended at −1017.4213 eV, and the largest force ended at 0.065 eV/Å. The cell's moment is 49.00 μB, against 48.00 without the defect. The relaxation and the second sampling of k took 82 min of wall time on 16 CPU cores.

Its atoms are H 1, Cl 2 to 81, Cr 82 to 97 and Sn 98 to 105. These are the relaxed atoms nearest to the defect, and any others that moved far, with the moments that VASP found in their spheres.

| Atom | From the defect (Å) | Offset x, y, z (Å) | Moved (Å) | Moment (μB) |
|---|---|---|---|---|
| H1 (the defect's) | 0.00 | 0.00 0.00 0.00 |  | 0.00 |
| Cl64 | 1.30 | −1.01 −0.18 0.80 | 0.45 | 0.00 |
| Cl75 | 2.89 | −0.71 −1.76 −2.18 | 0.02 | −0.03 |
| Cl53 | 2.92 | 1.87 2.13 0.68 | 0.16 | 0.00 |
| Cl36 | 2.98 | −0.76 1.89 −2.17 | 0.11 | −0.03 |
| Cr87 | 3.08 | −2.45 −1.75 −0.62 | 0.09 | 2.84 |
| Cr93 | 3.32 | −2.63 1.92 −0.67 | 0.26 | 3.47 |
| Cl26 | 3.33 | 2.46 −0.05 −2.24 | 0.08 | 0.00 |
| Cl40 | 3.77 | −1.41 −3.42 0.70 | 0.14 | −0.03 |
| Cl79 | 3.77 | −1.42 3.41 0.78 | 0.05 | −0.03 |
| Sn99 | 3.88 | 3.16 1.90 −1.22 | 0.05 | 0.00 |
| Cl70 | 3.89 | 1.14 0.11 3.72 | 0.20 | 0.00 |
| Cl67 | 3.90 | 1.83 −3.41 −0.53 | 0.08 | 0.00 |
| Cl42 | 3.96 | −3.57 −0.04 −1.71 | 0.10 | −0.03 |
| Cl18 | 5.61 | −3.73 3.55 −2.22 | 0.41 | 0.01 |

VASP's levels round the last filled one were these, in eV.

```
 spin component 1
 k-point     1 :       0.2300   -0.1050   -0.2500
  band No.  band energies     occupation
    468      -0.2537      1.00000
    469      -0.1398      1.00000
    470       0.2340      1.00000
    471       0.6333      1.00000
    472       0.9335      1.00000
    473       1.8177      1.00000
    474       2.4127      0.00000
    475       2.8100      0.00000
    476       2.8613      0.00000
    477       2.8825      0.00000
    478       2.8849      0.00000
    479       2.8962      0.00000
 spin component 2
 k-point     1 :       0.2300   -0.1050   -0.2500
  band No.  band energies     occupation
    419      -0.5969      1.00000
    420      -0.5706      1.00000
    421      -0.5531      1.00000
    422      -0.5090      1.00000
    423      -0.4392      1.00000
    424      -0.3001      1.00000
    425       3.4143      0.00000
    426       3.5386      0.00000
    427       3.5541      0.00000
    428       3.5955      0.00000
    429       3.6287      0.00000
    430       3.6590      0.00000
```

The mean potential at the atoms differs from the perfect cell's so that −0.049 eV is added to each, and the perfect cell's highest filled level, −0.348 eV, is taken away. The shares are from VASP's projections on the atoms.

| Spin | Band | Level (eV) | Filling | Atoms spanned | Largest shares |
|---|---|---|---|---|---|
| up | 469 | 0.16 | 1.00 | 7 | Cl18 31%, Cr84 17%, Cl79 10% |
| up | 470 | 0.53 | 1.00 | 2 | Cr93 70%, Cl36 10%, Cl42 9% |
| up | 471 | 0.93 | 1.00 | 1.5 | Cr93 81%, Cl57 10%, Cl36 3% |
| up | 472 | 1.23 | 1.00 | 1.7 | Cr93 77%, Cl18 9%, Cl79 7% |
| up | 473 | 2.12 | 1.00 | 1.8 | Cr93 74%, Cl18 13%, Cl64 3% |
| up | 474 | 2.71 | 0.00 | 1.8 | Cr87 75%, Cl61 10%, Cl64 5% |
| up | 475 | 3.11 | 0.00 | 4.2 | Cr87 41%, Cr94 24%, Cl75 6% |
| down | 424 | 0.00 | 1.00 | 2.9 | Cl18 58%, Cl23 9%, Cl37 5% |
| down | 425 | 3.71 | 0.00 | 23.8 | Sn99 11%, Sn102 9%, Sn103 5% |

E_defect − E_perfect = −1017.4213 − (−1015.3131) = −2.108 eV.

With the second sampling of k the same atoms gave this.

```
   1 F= -.10175693E+04 E0= -.10175693E+04  d E =-.247784E-17  mag=    48.9999
```

There the difference is −1017.5693 − (−1015.4622) = −2.107 eV. The error bar is √(0.001² + 0.004²), which is rounded to 0.01 eV.

Against the pure elements, with E_F = 0, E_f = −2.108 − (−3.397) = 1.29 ± 0.01 eV. It becomes 1.29 − (−1.07) = 2.36 eV when Cl-rich and 1.29 − (−0.16) = 1.44 eV when Cl-poor.

##### Charge −1

VASP printed this energy after each step of the relaxation, in eV, and then these last iterations.

```
   1 F= -.10125150E+04 E0= -.10125132E+04  d E =-.359111E-02  mag=    50.0001
   1 F= -.10137748E+04 E0= -.10137747E+04  d E =-.101377E+04  mag=    49.9995
   2 F= -.10148251E+04 E0= -.10148251E+04  d E =-.101483E+04  mag=    49.9997
   3 F= -.10150906E+04 E0= -.10150906E+04  d E =-.101509E+04  mag=    49.9999
   4 F= -.10151299E+04 E0= -.10151299E+04  d E =-.101513E+04  mag=    49.9995
   5 F= -.10151890E+04 E0= -.10151890E+04  d E =-.101519E+04  mag=    49.9997
   6 F= -.10152163E+04 E0= -.10152163E+04  d E =-.101522E+04  mag=    49.9999
   7 F= -.10152332E+04 E0= -.10152332E+04  d E =-.101523E+04  mag=    50.0004
   8 F= -.10152499E+04 E0= -.10152499E+04  d E =-.101525E+04  mag=    49.9999
   9 F= -.10152606E+04 E0= -.10152606E+04  d E =-.101526E+04  mag=    49.9998
  10 F= -.10152701E+04 E0= -.10152701E+04  d E =-.101527E+04  mag=    50.0004
  11 F= -.10152745E+04 E0= -.10152745E+04  d E =-.101527E+04  mag=    49.9998
  12 F= -.10152845E+04 E0= -.10152845E+04  d E =-.101528E+04  mag=    49.9998
  13 F= -.10152903E+04 E0= -.10152903E+04  d E =-.101529E+04  mag=    50.0001
  14 F= -.10152943E+04 E0= -.10152943E+04  d E =-.101529E+04  mag=    50.0001
  15 F= -.10152961E+04 E0= -.10152961E+04  d E =-.101530E+04  mag=    50.0001
  16 F= -.10152960E+04 E0= -.10152960E+04  d E =-.101530E+04  mag=    50.0001
  17 F= -.10152990E+04 E0= -.10152990E+04  d E =-.101530E+04  mag=    50.0001
  18 F= -.10152995E+04 E0= -.10152995E+04  d E =-.101530E+04  mag=    50.0001
   1 F= -.10153013E+04 E0= -.10153013E+04  d E =-.160784E-14  mag=    50.0000
   1 F= -.10152730E+04 E0= -.10152730E+04  d E =-.193119E-18  mag=    50.0000
   1 F= -.10153025E+04 E0= -.10153025E+04  d E =-.190394E-15  mag=    50.0000

       N       E                     dE             d eps       ncg     rms          rms(c)
...
DAV:  12    -0.101530669070E+04    0.86873E-02   -0.28123E-02  2784   0.450E-01    0.356E-01
DAV:  13    -0.101530589024E+04    0.80047E-03   -0.21155E-02  3000   0.267E-01    0.325E-01
DAV:  14    -0.101530434299E+04    0.15473E-02   -0.16111E-03  2128   0.150E-01    0.230E-01
DAV:  15    -0.101530200500E+04    0.23380E-02   -0.65059E-03  2440   0.339E-01    0.189E-01
DAV:  16    -0.101530240720E+04   -0.40220E-03   -0.67951E-03  2384   0.134E-01    0.109E-01
DAV:  17    -0.101530245877E+04   -0.51569E-04   -0.80025E-04  1632   0.706E-02
   1 F= -.10153025E+04 E0= -.10153025E+04  d E =-.190394E-15  mag=    50.0000

  free  energy   TOTEN  =     -1015.30245877 eV
  energy  without entropy=    -1015.30245877  energy(sigma->0) =    -1015.30245877
```

It has 2 electrons more than the nominal charges would give. It started from PET-MAD's structure, with the bonds round one or two ions bent to hold the extra charge, slightly shaken. In 22 steps F fell by 2.79 eV, E0 ended at −1015.3025 eV, and the largest force ended at 0.047 eV/Å. The cell's moment is 50.00 μB, against 48.00 without the defect. The relaxation and the second sampling of k took 189 min of wall time on 16 CPU cores.

Its atoms are H 1, Cl 2 to 81, Cr 82 to 97 and Sn 98 to 105. These are the relaxed atoms nearest to the defect, and any others that moved far, with the moments that VASP found in their spheres.

| Atom | From the defect (Å) | Offset x, y, z (Å) | Moved (Å) | Moment (μB) |
|---|---|---|---|---|
| H1 (the defect's) | 0.00 | 0.00 0.00 0.00 |  | 0.00 |
| Cl64 | 1.29 | −0.79 0.15 1.01 | 0.91 | 0.03 |
| Cl26 | 2.66 | 1.98 0.23 −1.76 | 0.38 | 0.00 |
| Cl75 | 2.85 | −1.12 −1.60 −2.07 | 0.11 | −0.03 |
| Cl36 | 3.06 | −1.08 2.06 −2.00 | 0.10 | −0.03 |
| Cr87 | 3.31 | −2.89 −1.55 −0.44 | 0.13 | 3.49 |
| Cl53 | 3.41 | 1.67 2.82 0.92 | 0.36 | 0.00 |
| Cl67 | 3.48 | 1.47 −3.13 −0.35 | 0.14 | 0.00 |
| Cr93 | 3.56 | −2.92 1.99 −0.44 | 0.15 | 3.49 |
| Sn99 | 3.73 | 2.82 2.23 −0.97 | 0.12 | 0.00 |
| Cl40 | 3.76 | −1.76 −3.19 0.92 | 0.09 | −0.03 |
| Cl79 | 4.11 | −1.77 3.59 0.96 | 0.05 | −0.03 |
| Cl70 | 4.22 | 0.83 0.41 4.12 | 0.45 | 0.00 |
| Cl42 | 4.30 | −4.01 0.21 −1.55 | 0.10 | −0.03 |
| Cl61 | 5.57 | −4.02 −3.32 −1.96 | 0.34 | 0.02 |
| Cl18 | 5.83 | −4.01 3.73 −1.99 | 0.35 | 0.01 |

VASP's levels round the last filled one were these, in eV.

```
 spin component 1
 k-point     1 :       0.2300   -0.1050   -0.2500
  band No.  band energies     occupation
    469       0.9119      1.00000
    470       0.9852      1.00000
    471       1.0091      1.00000
    472       1.0280      1.00000
    473       1.9257      1.00000
    474       2.1192      1.00000
    475       2.9252      0.00000
    476       2.9587      0.00000
    477       2.9640      0.00000
    478       2.9803      0.00000
    479       2.9903      0.00000
    480       3.0015      0.00000
 spin component 2
 k-point     1 :       0.2300   -0.1050   -0.2500
  band No.  band energies     occupation
    419      -0.4297      1.00000
    420      -0.3714      1.00000
    421      -0.3424      1.00000
    422      -0.2234      1.00000
    423      -0.1600      1.00000
    424      -0.1274      1.00000
    425       3.3101      0.00000
    426       3.4102      0.00000
    427       3.4552      0.00000
    428       3.4869      0.00000
    429       3.5174      0.00000
    430       3.5657      0.00000
```

The mean potential at the atoms differs from the perfect cell's so that −0.118 eV is added to each, and the perfect cell's highest filled level, −0.348 eV, is taken away. The shares are from VASP's projections on the atoms.

| Spin | Band | Level (eV) | Filling | Atoms spanned | Largest shares |
|---|---|---|---|---|---|
| up | 469 | 1.14 | 1.00 | 1.8 | Cr93 72%, Cr87 13%, Cl57 7% |
| up | 470 | 1.22 | 1.00 | 1.9 | Cr93 72%, Cr87 6%, Cl79 6% |
| up | 471 | 1.24 | 1.00 | 1.7 | Cr87 77%, Cr93 8%, Cl40 3% |
| up | 472 | 1.26 | 1.00 | 2 | Cr87 69%, Cr93 15%, Cl14 5% |
| up | 473 | 2.16 | 1.00 | 3 | Cr93 50%, Cr87 27%, Cl18 8% |
| up | 474 | 2.35 | 1.00 | 2.9 | Cr87 51%, Cr93 26%, Cl61 9% |
| up | 475 | 3.16 | 0.00 | 4.2 | Cr85 44%, Cr83 17%, Cr91 6% |
| down | 424 | 0.10 | 1.00 | 5.5 | Cl61 29%, Cl18 27%, Cl42 14% |
| down | 425 | 3.54 | 0.00 | 20.5 | Sn99 14%, Sn104 6%, Sn101 6% |

VASP's potentials at the atoms were these, in eV.

```
       1 -39.8687       2 -97.3727       3 -97.2141       4 -97.2397       5 -97.2221
       6 -97.4863       7 -97.3331       8 -97.5052       9 -97.2393      10 -97.5475
      11 -97.2970      12 -97.4115      13 -97.3053      14 -96.7999      15 -97.3210
      16 -97.2665      17 -97.3965      18 -96.2179      19 -97.0797      20 -97.3064
      21 -97.2896      22 -97.2961      23 -97.1969      24 -97.3477      25 -97.1154
      26 -97.6014      27 -97.3679      28 -97.4129      29 -97.3715      30 -97.4075
      31 -97.3188      32 -97.2422      33 -97.3464      34 -97.3612      35 -97.3188
      36 -96.7792      37 -97.1371      38 -97.2796      39 -97.3194      40 -96.7175
      41 -97.2037      42 -96.2448      43 -97.2178      44 -97.3154      45 -97.2403
      46 -97.3590      47 -97.3456      48 -97.4001      49 -97.4132      50 -97.3941
      51 -97.3078      52 -97.2679      53 -97.4288      54 -97.3406      55 -97.3226
      56 -97.2813      57 -96.8540      58 -97.2947      59 -97.2975      60 -97.0919
      61 -96.1968      62 -97.2474      63 -97.1851      64 -97.6965      65 -97.1353
      66 -97.3703      67 -97.2531      68 -97.4420      69 -97.2812      70 -97.3979
      71 -97.4388      72 -97.3876      73 -97.2342      74 -97.2062      75 -96.7422
      76 -97.3808      77 -97.3057      78 -97.1924      79 -96.7677      80 -97.3081
      81 -97.2996      82-160.7180      83-160.9653      84-160.6109      85-160.9975
      86-160.9034      87-157.7410      88-160.9256      89-160.8647      90-160.9375
      91-160.9078      92-160.8995      93-157.8007      94-160.5983      95-160.9753
      96-160.7324      97-160.9336      98-111.9347      99-112.0509     100-111.8577
     101-111.9653     102-111.9125     103-111.8756     104-111.9862     105-111.8466
```

The point-charge model gives +0.368 eV for the images. Beyond 6.60 Å the 64 far atoms' potentials differ from the model's by −0.098 V, with a scatter of 0.108 V. So E_corr = 0.368 − (−1)(−0.098) = +0.270 eV.

E_defect − E_perfect = −1015.3025 − (−1015.3131) = 0.011 eV.

With the second sampling of k the same atoms gave this.

```
   1 F= -.10154509E+04 E0= -.10154509E+04  d E =-.118970E-31  mag=    50.0001
```

There the difference is −1015.4509 − (−1015.4622) = 0.011 eV. The error bar is √(0.001² + 0.108² + 0.002²), which is rounded to 0.11 eV.

Against the pure elements, with E_F = 0, E_f = 0.011 + (0.270) − (−3.397) + (−1)(−0.346) = 4.02 ± 0.11 eV. It becomes 4.02 − (−1.07) = 5.10 eV when Cl-rich and 4.02 − (−0.16) = 4.18 eV when Cl-poor.

##### Its transition levels

Its lowest states cross where E_F = (1.29 − (−0.59))/1 = 1.88 eV, from +1 to 0 and E_F = (4.02 − (1.29))/1 = 2.74 eV, from 0 to −1.

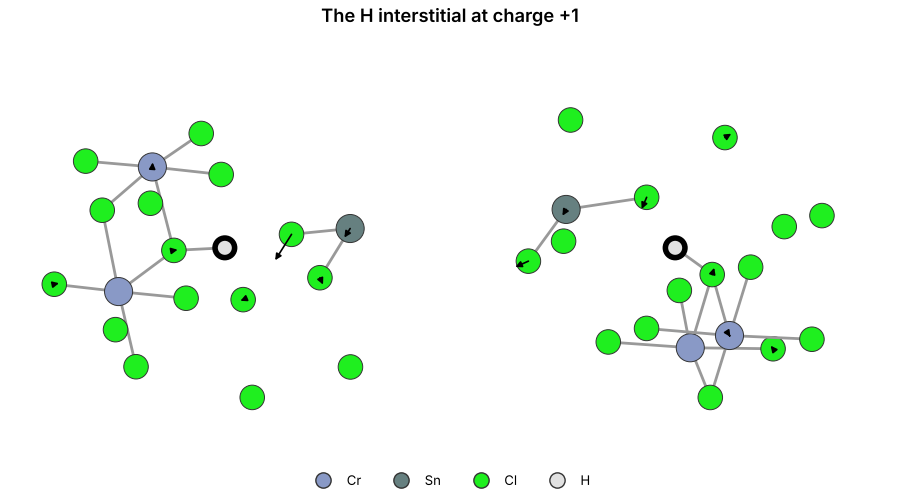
The relaxed atoms within 4.8 Å of the H interstitial at charge +1, in two views. The defect's own atom has a thick black ring. An arrow starts at an atom's new place and shows the move that brought it there, at true scale, where that is over 0.1 Å.

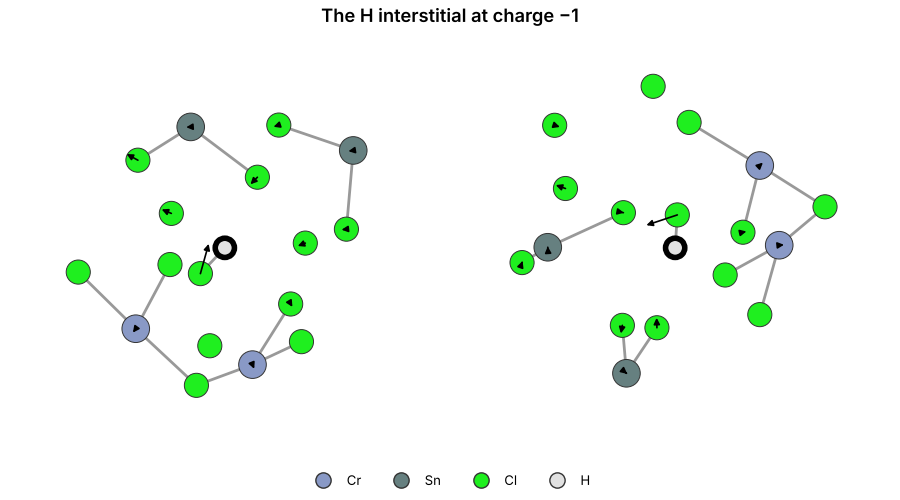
The relaxed atoms within 4.9 Å of the H interstitial at charge −1, in two views. The defect's own atom has a thick black ring. An arrow starts at an atom's new place and shows the move that brought it there, at true scale, where that is over 0.1 Å.

### All the dopants' energies

| Dopant | Charge | Cl-rich (eV) | Cl-poor (eV) | Error bar (eV) |
|---|---|---|---|---|
| Ti-on-Cr substitute | +1 | −0.12 | −1.03 | 0.06 |
| Ti-on-Cr substitute | 0 | 1.46 | 0.54 | 0.01 |
| Ti-on-Cr substitute | −1 | 4.72 | 3.80 | 0.11 |
| S-on-Cl substitute | +1 | 2.24 | 1.40 | 0.09 |
| S-on-Cl substitute | 0 | 2.03 | 1.20 | 0.01 |
| S-on-Cl substitute | −1 | 4.52 | 3.69 | 0.08 |
| Nb-on-Sn substitute | +1 | 0.27 | −0.65 | 0.05 |
| Nb-on-Sn substitute | 0 | 2.07 | 1.15 | 0.01 |
| Nb-on-Sn substitute | −1 | 5.24 | 4.33 | 0.11 |
| Sc-on-Sn substitute | +1 | 1.58 | 2.49 | 0.07 |
| Sc-on-Sn substitute | 0 | 1.89 | 2.81 | 0.01 |
| Sc-on-Sn substitute | −1 | 3.02 | 3.93 | 0.06 |
| Mg-on-Cr substitute | −1 | 1.78 | 2.70 | 0.06 |
| H interstitial | +1 | 0.48 | −0.43 | 0.06 |
| H interstitial | 0 | 2.36 | 1.44 | 0.01 |
| H interstitial | −1 | 5.10 | 4.18 | 0.11 |

These are for a Fermi level at the valence band's top. A value that stays negative at the crystal's own Fermi level means that the dopant would alloy with it, or form a compound that wasn't counted.

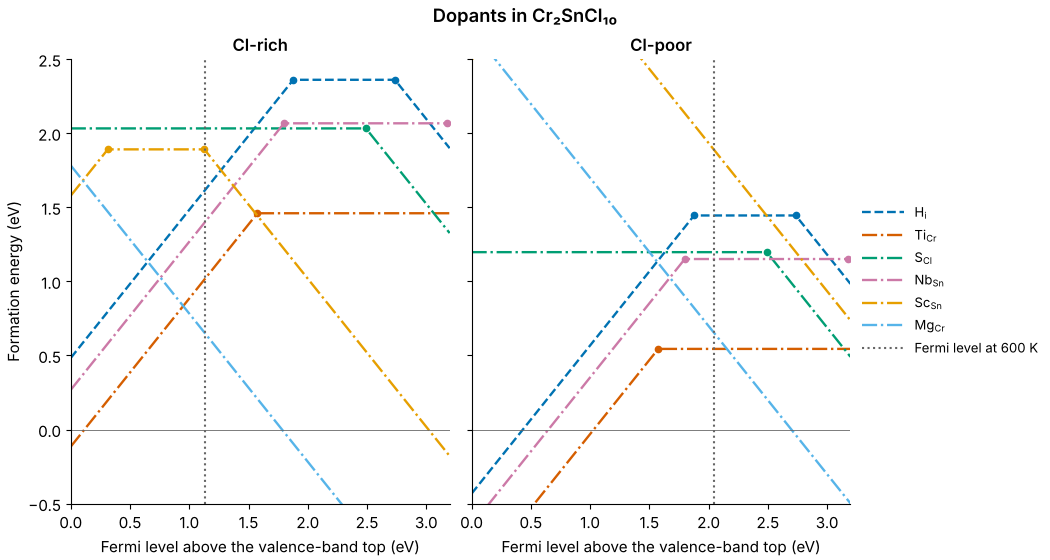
Each dopant's formation energy against the Fermi level, in the lowest of the charge states that gave an energy, under Cl-rich and Cl-poor conditions. A line's slope is the charge, and a dot is a transition level. Each dopant is as rich as its element and the binaries that were calculated allow, and its subscript is the site that it takes, or i between the sites. The dotted line is the Fermi level at which the undoped crystal is neutral at 600 K. Lines above 2.5 eV or below −0.5 eV are cut off.

| Dopant | Transition levels (eV above the valence band's top) |
|---|---|
| Ti-on-Cr substitute | (+1/0) at 1.58 ± 0.06 |
| S-on-Cl substitute | (0/−1) at 2.49 ± 0.08 |
| Nb-on-Sn substitute | (+1/0) at 1.80 ± 0.05; (0/−1) at 3.18 ± 0.11 |
| Sc-on-Sn substitute | (+1/0) at 0.31 ± 0.07; (0/−1) at 1.13 ± 0.06; at +1 a hole is mainly on a host Cl |
| Mg-on-Cr substitute | −1 throughout, of the charges tried |
| H interstitial | (+1/0) at 1.88 ± 0.05; (0/−1) at 2.74 ± 0.11; at 0 the electron is mainly on a host Cr |

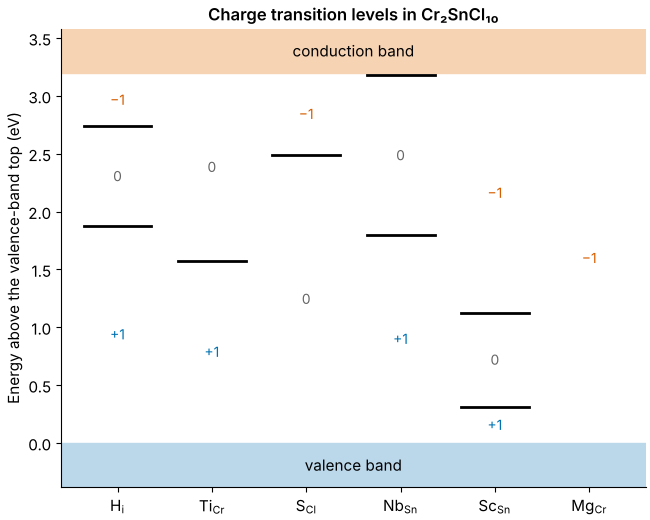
Each dopant's transition levels in the gap, as black bars, with the charge that it takes for a Fermi level between them. Only some charges were tried, so a level can be missing, most of all for a dear defect. One without a bar keeps one of those charges across the gap, and a range too narrow for a label has none.

### What doping would give

For each dopant the neutrality of the crystal was solved again, with 1.0×10¹⁸ of its atoms per cm³ put in whether or not they would dissolve. The native defects reach equilibrium with them at 600 K, and all are then frozen and cooled to 300 K. Where native defects are cheap they take up a dopant's charge, and the carriers stay near the undoped crystal's, which has 1.0×10² holes and under 1 electrons per cm³ when Cl-rich and under 1 holes and 4.6×10⁶ electrons per cm³ when Cl-poor.

| Dopant | Condition | Fermi level at 600 K (eV) | Commonest native defect (cm⁻³) | Fermi level at 300 K (eV) | Free holes (cm⁻³) | Free electrons (cm⁻³) | Self-trapped carriers (cm⁻³) | The sought free carrier, middle 68% of 150 draws from the error bars |
|---|---|---|---|---|---|---|---|---|
| Ti-on-Cr substitute | Cl-rich | 1.54 | Cl interstitial, 6.7×10¹⁷ | 1.56 | under 1 | under 1 | under 1 | electrons, under 1 |
| Ti-on-Cr substitute | Cl-poor | 2.05 | Cl interstitial, 3.0×10¹⁴ | 1.81 | under 1 | under 1 | under 1 | electrons, under 1 |
| S-on-Cl substitute | Cl-rich | 1.13 | Cl interstitial, 3.1×10¹⁴ | 1.09 | 1.0×10² | under 1 | under 1 | holes, 1.3×10¹ to 9.4×10² |
| S-on-Cl substitute | Cl-poor | 2.03 | Sn-on-Cr antisite, 3.2×10¹⁴ | 2.26 | under 1 | 9.4×10⁴ | under 1 | holes, under 1 |
| Nb-on-Sn substitute | Cl-rich | 1.56 | Cl interstitial, 9.9×10¹⁷ | 1.68 | under 1 | under 1 | under 1 | electrons, under 1 |
| Nb-on-Sn substitute | Cl-poor | 2.14 | Cl interstitial, 1.5×10¹⁵ | 1.97 | under 1 | 1.2×10⁰ | under 1 | electrons, under 1 to 6.6×10⁰ |
| Sc-on-Sn substitute | Cl-rich | 0.91 | Sn-on-Cr antisite, 1.6×10¹⁶ | 1.02 | 1.6×10³ | under 1 | under 1 | holes, 2.7×10² to 1.2×10⁴ |
| Sc-on-Sn substitute | Cl-poor | 1.61 | Sn-on-Cr antisite, 1.0×10¹⁸ | 1.37 | under 1 | under 1 | under 1 | holes, under 1 |
| Mg-on-Cr substitute | Cl-rich | 0.70 | Sn-on-Cr antisite, 1.0×10¹⁸ | 0.32 | 8.6×10¹⁴ | under 1 | under 1 | holes, 2.8×10¹⁴ to 3.4×10¹⁵ |
| Mg-on-Cr substitute | Cl-poor | 1.61 | Sn-on-Cr antisite, 1.0×10¹⁸ | 2.14 | under 1 | 9.7×10² | under 1 | holes, under 1 to 1.3×10⁰ |
| H interstitial | Cl-rich | 1.56 | Cl interstitial, 1.0×10¹⁸ | 1.72 | under 1 | under 1 | under 1 | electrons, under 1 |
| H interstitial | Cl-poor | 2.18 | Cl interstitial, 3.1×10¹⁵ | 2.03 | under 1 | 1.1×10¹ | under 1 | electrons, 1.9×10⁰ to 8.8×10¹ |

### Limits

Each dopant was tried on one site, from one start for each charge, and all of hydrogen's charges started from its neutral structure, and −1 was also started in the void furthest from the anions, where it may have bonded to a cation. One that would rather sit elsewhere, or pair with a native defect, could compensate itself, and that wasn't tested. The error bars leave out the cell's size and the functional.

